# Simulated properties of Sr6Eu3Mn2CoCl24, polymorph F1 (part 2 of 3)

The nominal charges in Sr6Eu3Mn2CoCl24 are Sr +2, Eu +2, Mn +2, Co +2 and Cl -1. A structure search gave the polymorphs and their orderings their names. “The learned potential” is the interatomic potential of that search. PET-MAD and PET-OMat are open learned potentials, and are named wherever they're used. Our DFT code, like VASP, is a plane-wave DFT code. These logs supplement a report on the compound, whose other calculations supply the inputs that aren't derived here.

F1-161, an ordering of polymorph F1, as partly relaxed in r²SCAN+rVV10 with no U, in fractional coordinates:
P1; a 6.855, b 8.510, c 18.032, α 82.2, β 79.1, γ 66.3
Sr 0.012 0.132 0.879
Sr 0.674 0.716 0.966
Sr 0.983 0.905 0.147
Sr 0.341 0.297 0.061
Sr 0.366 0.781 0.524
Sr 0.705 0.170 0.438
Eu 0.024 0.367 0.618
Eu 0.352 0.543 0.791
Eu 0.689 0.953 0.703
Mn 0.594 0.532 0.204
Mn 0.998 0.544 0.381
Co 0.348 0.039 0.293
Cl 0.248 0.027 0.007
Cl 0.147 0.138 0.195
Cl 0.275 0.239 0.747
Cl 0.095 0.435 0.917
Cl 0.776 0.427 0.319
Cl 0.757 0.449 0.501
Cl 0.899 0.547 0.102
Cl 0.612 0.821 0.226
Cl 0.608 0.671 0.659
Cl 0.433 0.829 0.834
Cl 0.708 0.833 0.409
Cl 0.435 0.088 0.571
Cl 0.210 0.532 0.485
Cl 0.113 0.648 0.665
Cl 0.191 0.649 0.268
Cl 0.148 0.939 0.391
Cl 0.928 0.846 0.831
Cl 0.761 0.996 0.014
Cl 0.951 0.053 0.578
Cl 0.762 0.257 0.744
Cl 0.617 0.243 0.179
Cl 0.326 0.255 0.362
Cl 0.598 0.414 0.923
Cl 0.380 0.627 0.087
Sr has 7 or 8 Cl at 2.90–3.18 Å; Eu has 8 Cl at 2.86–3.11 Å; Mn has 6 Cl at 2.48–2.71 Å; Co has 4 Cl at 2.29–2.31 Å.
By those neighbours, the Sr polyhedra share corners and edges with one another and form sheets; the Eu polyhedra share edges with one another and form sheets; the Mn polyhedra share corners with one another and form chains; no two Co share an anion. All the bonds between cations and anions together form a three-dimensional network.

F1-1, one ordering of polymorph F1, as partly relaxed in r²SCAN+rVV10 with no U, in fractional coordinates:
P1; a 6.844, b 8.472, c 18.026, α 82.2, β 79.3, γ 66.8
Sr 0.020 0.096 0.854
Sr 0.661 0.703 0.940
Sr 0.650 0.454 0.209
Sr 0.315 0.040 0.298
Sr 0.988 0.867 0.120
Sr 0.324 0.285 0.034
Eu 0.289 0.833 0.564
Eu 0.983 0.623 0.385
Eu 0.643 0.211 0.477
Mn 0.012 0.452 0.621
Mn 0.410 0.467 0.797
Co 0.649 0.954 0.709
Cl 0.244 0.002 0.986
Cl 0.072 0.154 0.168
Cl 0.392 0.180 0.773
Cl 0.101 0.450 0.897
Cl 0.886 0.344 0.340
Cl 0.812 0.449 0.517
Cl 0.904 0.567 0.080
Cl 0.733 0.754 0.255
Cl 0.673 0.741 0.636
Cl 0.388 0.760 0.819
Cl 0.572 0.901 0.435
Cl 0.304 0.162 0.591
Cl 0.263 0.545 0.501
Cl 0.224 0.577 0.681
Cl 0.237 0.738 0.257
Cl 0.050 0.942 0.428
Cl 0.856 0.861 0.805
Cl 0.754 0.977 0.992
Cl 0.856 0.056 0.611
Cl 0.815 0.350 0.733
Cl 0.567 0.166 0.165
Cl 0.396 0.321 0.347
Cl 0.619 0.375 0.912
Cl 0.401 0.587 0.076
Sr has 8 Cl at 2.90–3.47 Å; Eu has 7 or 8 Cl at 2.85–3.13 Å; Mn has 6 Cl at 2.46–2.74 Å; Co has 4 Cl at 2.30–2.34 Å.
By those neighbours, the Sr polyhedra share edges with one another and form sheets; the Eu polyhedra share corners and edges with one another and form sheets; the Mn polyhedra share corners with one another and form chains; no two Co share an anion. All the bonds between cations and anions together form a three-dimensional network.

F1-895, an ordering of polymorph F1, as partly relaxed in r²SCAN+rVV10 with no U, in fractional coordinates:
P1; a 6.874, b 8.395, c 18.136, α 83.5, β 80.0, γ 68.1
Sr 0.362 0.024 0.283
Sr 0.283 0.328 0.014
Sr 0.615 0.717 0.960
Sr 0.678 0.215 0.460
Sr 0.021 0.381 0.638
Sr 0.353 0.796 0.540
Eu 0.011 0.619 0.368
Eu 0.726 0.405 0.198
Eu 0.680 0.990 0.720
Mn 0.294 0.610 0.774
Mn 0.993 0.072 0.898
Co 0.003 0.841 0.128
Cl 0.173 0.944 0.019
Cl 0.368 0.938 0.838
Cl 0.183 0.779 0.231
Cl 0.469 0.515 0.083
Cl 0.586 0.661 0.690
Cl 0.762 0.523 0.504
Cl 0.443 0.511 0.889
Cl 0.879 0.191 0.773
Cl 0.953 0.300 0.337
Cl 0.154 0.210 0.158
Cl 0.920 0.109 0.585
Cl 0.112 0.894 0.416
Cl 0.269 0.485 0.502
Cl 0.428 0.351 0.320
Cl 0.339 0.328 0.739
Cl 0.433 0.074 0.597
Cl 0.704 0.079 0.167
Cl 0.665 0.052 0.970
Cl 0.603 0.929 0.413
Cl 0.706 0.694 0.267
Cl 0.944 0.778 0.841
Cl 0.068 0.712 0.663
Cl 0.908 0.639 0.077
Cl 0.957 0.360 0.929
Sr has 6 or 8 Cl at 2.80–3.27 Å; Eu has 7 or 8 Cl at 2.79–3.18 Å; Mn has 5 or 6 Cl at 2.40–2.93 Å; Co has 4 Cl at 2.33–2.36 Å.
By those neighbours, the Sr polyhedra share corners and edges with one another and form sheets; the Eu polyhedra share corners and edges with one another and form isolated groups and chains; the Mn polyhedra share corners with one another and form isolated groups; no two Co share an anion. All the bonds between cations and anions together form a three-dimensional network.

A calculation below may use another cell or other axes, or relax the structure again.

## Raman spectra of a single crystal: polymorph F1 of Sr6Eu3Mn2CoCl24

### Ordering F1-161 (P1)

It stands for 64% of the polymorph at 300 K. Its modes are its own, so what follows isn't averaged with other orderings.

The modes are from r²SCAN+rVV10 with a Hubbard U of 4.14 eV on Co, 2.6 eV on Eu and 2.65 eV on Mn, and the response to a field from HSE06, in our DFT code. The log of the vibrations tells of the spins and the U.

A single crystal shows a mode's Raman tensor entry by entry. With the laser polarised along i and the analyser along j, a line's area goes as the square of the entry ij, summed over a degenerate mode's partners, times (ν₀ − ν)⁴ (n + 1)/ν, as in a powder. The tensors are those calculated for the Raman spectrum, in the Cartesian axes of the relaxed cell, and are printed in its log.

The largest area is that of the mode at 178 cm⁻¹ (A) in the geometry xz, where the squared entry is 0.2989 Å⁴/amu. With that as 100, at 532 nm and 300 K, the areas are:

| cm⁻¹ | Symmetry | xx | yy | zz | yz | xz | xy |
| --- | --- | --- | --- | --- | --- | --- | --- |
| 31.0 | A | 0.0 | 23.1 | 10.3 | 13.2 | 0.4 | 0.4 |
| 33.8 | A | 0.1 | 2.3 | 0.8 | 1.0 | 0.3 | 6.1 |
| 37.6 | A | 3.7 | 4.6 | 0.8 | 0.3 | 0.0 | 0.4 |
| 39.9 | A | 5.6 | 18.9 | 3.0 | 1.7 | 0.0 | 0.1 |
| 50.1 | A | 3.5 | 7.1 | 22.4 | 12.6 | 0.3 | 0.0 |
| 56.4 | A | 6.9 | 20.5 | 6.4 | 2.3 | 0.1 | 0.1 |
| 57.3 | A | 0.0 | 0.1 | 0.0 | 0.1 | 4.7 | 19.0 |
| 59.6 | A | 0.3 | 0.6 | 0.1 | 0.2 | 2.6 | 2.3 |
| 61.4 | A | 0.3 | 8.7 | 5.8 | 0.1 | 1.2 | 3.7 |
| 65.0 | A | 0.7 | 0.8 | 0.4 | 0.1 | 0.8 | 2.8 |
| 65.9 | A | 0.8 | 1.0 | 0.1 | 0.3 | 3.1 | 2.9 |
| 68.2 | A | 0.0 | 0.0 | 3.6 | 0.0 | 0.2 | 1.8 |
| 69.6 | A | 4.3 | 0.2 | 1.9 | 1.8 | 0.1 | 0.3 |
| 71.8 | A | 1.8 | 4.7 | 4.6 | 0.3 | 2.2 | 0.0 |
| 73.5 | A | 2.1 | 0.2 | 0.3 | 0.0 | 0.2 | 0.6 |
| 76.0 | A | 0.1 | 1.6 | 0.1 | 0.6 | 2.1 | 0.4 |
| 77.6 | A | 1.8 | 2.7 | 4.1 | 0.8 | 0.9 | 0.3 |
| 78.9 | A | 1.4 | 0.4 | 8.1 | 0.2 | 0.8 | 1.3 |
| 81.4 | A | 0.8 | 5.1 | 0.0 | 2.0 | 0.4 | 0.0 |
| 83.8 | A | 0.1 | 2.7 | 0.0 | 0.1 | 11.7 | 1.1 |
| 85.7 | A | 0.2 | 9.4 | 2.6 | 1.1 | 0.0 | 3.1 |
| 87.5 | A | 3.0 | 8.6 | 4.4 | 1.6 | 0.0 | 0.3 |
| 88.0 | A | 0.7 | 11.3 | 1.3 | 1.6 | 2.1 | 8.0 |
| 90.3 | A | 0.8 | 1.5 | 0.1 | 0.1 | 12.6 | 1.0 |
| 91.9 | A | 0.0 | 18.2 | 0.8 | 0.6 | 0.0 | 0.2 |
| 93.2 | A | 8.7 | 4.7 | 0.0 | 0.0 | 0.8 | 0.1 |
| 95.2 | A | 1.4 | 0.4 | 9.0 | 7.1 | 6.6 | 0.0 |
| 96.4 | A | 3.0 | 0.2 | 6.3 | 8.1 | 17.9 | 0.1 |
| 98.3 | A | 2.4 | 0.1 | 14.1 | 6.9 | 3.3 | 0.0 |
| 100.4 | A | 1.9 | 0.0 | 0.9 | 0.6 | 3.0 | 10.5 |
| 101.2 | A | 4.6 | 0.2 | 8.2 | 8.7 | 0.6 | 0.3 |
| 103.3 | A | 6.7 | 0.0 | 4.8 | 12.2 | 0.6 | 1.1 |
| 105.5 | A | 0.1 | 0.0 | 0.1 | 1.9 | 2.7 | 7.6 |
| 106.0 | A | 0.5 | 0.3 | 7.2 | 1.2 | 0.1 | 4.4 |
| 107.3 | A | 0.4 | 0.3 | 0.0 | 0.7 | 0.0 | 0.0 |
| 108.9 | A | 6.2 | 1.1 | 1.1 | 0.1 | 0.0 | 2.8 |
| 109.7 | A | 12.6 | 1.1 | 0.0 | 1.5 | 0.0 | 1.3 |
| 110.4 | A | 18.9 | 0.1 | 0.9 | 1.5 | 0.8 | 0.1 |
| 113.4 | A | 0.0 | 1.0 | 3.1 | 0.5 | 2.3 | 2.8 |
| 113.8 | A | 0.0 | 3.2 | 0.6 | 2.2 | 0.3 | 0.7 |
| 115.9 | A | 0.4 | 2.1 | 8.5 | 1.9 | 0.3 | 2.0 |
| 118.5 | A | 2.2 | 16.8 | 1.6 | 2.2 | 1.2 | 4.8 |
| 119.5 | A | 25.2 | 34.5 | 3.0 | 0.2 | 0.8 | 0.8 |
| 120.7 | A | 0.2 | 20.4 | 0.9 | 0.0 | 0.0 | 0.0 |
| 121.3 | A | 7.5 | 9.6 | 2.0 | 0.0 | 10.8 | 1.6 |
| 122.9 | A | 5.4 | 11.4 | 5.6 | 0.1 | 0.2 | 1.0 |
| 124.2 | A | 14.8 | 8.2 | 6.2 | 8.6 | 1.1 | 1.4 |
| 126.6 | A | 0.4 | 2.5 | 0.0 | 1.7 | 0.0 | 0.1 |
| 129.1 | A | 0.1 | 0.5 | 0.1 | 0.8 | 7.2 | 2.0 |
| 135.4 | A | 2.6 | 1.4 | 0.0 | 1.4 | 19.0 | 6.3 |
| 137.7 | A | 4.7 | 0.1 | 0.5 | 0.0 | 2.0 | 4.5 |
| 139.8 | A | 24.0 | 7.7 | 3.3 | 0.8 | 0.2 | 0.6 |
| 141.2 | A | 4.7 | 0.0 | 0.3 | 0.3 | 2.7 | 0.3 |
| 142.8 | A | 3.2 | 16.7 | 18.0 | 0.0 | 1.0 | 0.1 |
| 144.5 | A | 16.7 | 14.9 | 6.1 | 7.4 | 0.9 | 2.3 |
| 145.9 | A | 0.1 | 0.0 | 2.6 | 2.0 | 10.6 | 22.7 |
| 148.4 | A | 0.1 | 0.4 | 0.3 | 0.0 | 1.5 | 2.4 |
| 150.7 | A | 0.8 | 28.2 | 2.7 | 6.2 | 0.0 | 0.2 |
| 151.9 | A | 0.2 | 1.4 | 2.5 | 1.7 | 1.2 | 1.5 |
| 153.9 | A | 1.7 | 0.3 | 2.0 | 0.8 | 11.4 | 2.6 |
| 155.0 | A | 2.9 | 6.5 | 10.9 | 3.2 | 3.4 | 1.0 |
| 156.6 | A | 0.0 | 1.9 | 0.9 | 1.7 | 2.4 | 0.3 |
| 156.8 | A | 0.0 | 1.9 | 0.1 | 0.5 | 5.9 | 0.2 |
| 160.8 | A | 0.3 | 17.8 | 2.5 | 4.4 | 0.0 | 0.5 |
| 161.4 | A | 0.0 | 3.5 | 1.3 | 1.1 | 5.6 | 8.1 |
| 162.3 | A | 0.0 | 0.8 | 0.2 | 0.3 | 2.3 | 0.8 |
| 168.6 | A | 0.1 | 1.2 | 0.0 | 0.8 | 2.3 | 3.6 |
| 169.6 | A | 12.0 | 1.2 | 2.1 | 0.0 | 0.4 | 7.6 |
| 170.6 | A | 0.5 | 0.0 | 0.3 | 2.2 | 4.4 | 70.2 |
| 171.7 | A | 3.6 | 0.8 | 15.6 | 43.0 | 0.0 | 3.8 |
| 174.0 | A | 0.4 | 0.9 | 2.2 | 2.8 | 0.8 | 13.9 |
| 174.9 | A | 0.0 | 0.9 | 0.8 | 1.8 | 20.9 | 73.7 |
| 175.8 | A | 2.3 | 50.8 | 31.3 | 28.5 | 3.2 | 0.6 |
| 177.9 | A | 0.0 | 2.3 | 0.3 | 0.7 | 100.0 | 84.4 |
| 179.9 | A | 2.8 | 2.4 | 22.4 | 0.0 | 1.6 | 1.8 |
| 180.2 | A | 0.9 | 80.0 | 64.8 | 38.9 | 2.6 | 0.2 |
| 182.6 | A | 0.0 | 1.5 | 0.8 | 0.4 | 9.1 | 69.4 |
| 184.8 | A | 0.3 | 0.0 | 0.0 | 0.0 | 40.1 | 17.2 |
| 187.9 | A | 8.4 | 0.4 | 6.3 | 0.1 | 41.9 | 32.9 |
| 188.6 | A | 13.1 | 0.2 | 7.3 | 0.6 | 49.7 | 27.8 |
| 191.5 | A | 0.2 | 35.6 | 11.0 | 6.3 | 2.6 | 0.0 |
| 192.6 | A | 0.0 | 0.0 | 0.1 | 0.0 | 92.1 | 10.0 |
| 201.2 | A | 0.8 | 0.0 | 0.3 | 0.0 | 0.0 | 1.2 |
| 203.2 | A | 1.2 | 61.6 | 51.7 | 50.6 | 0.0 | 0.0 |
| 205.2 | A | 4.1 | 1.3 | 0.1 | 3.1 | 0.0 | 0.1 |
| 207.6 | A | 0.0 | 1.3 | 0.1 | 0.0 | 3.1 | 4.4 |
| 210.4 | A | 0.2 | 71.6 | 59.3 | 8.3 | 1.2 | 0.0 |
| 210.7 | A | 0.0 | 0.3 | 0.6 | 0.1 | 7.2 | 31.0 |
| 212.4 | A | 0.0 | 0.0 | 6.2 | 0.4 | 8.5 | 5.1 |
| 212.8 | A | 2.6 | 8.0 | 5.0 | 2.2 | 5.7 | 0.7 |
| 214.8 | A | 2.7 | 0.8 | 1.6 | 2.7 | 0.7 | 0.2 |
| 215.9 | A | 0.4 | 3.7 | 0.7 | 0.1 | 1.5 | 0.4 |
| 217.7 | A | 0.7 | 2.9 | 0.9 | 0.5 | 0.0 | 0.0 |
| 219.9 | A | 0.0 | 3.8 | 9.4 | 4.5 | 1.1 | 0.0 |
| 221.4 | A | 0.1 | 0.0 | 0.0 | 0.4 | 23.7 | 3.8 |
| 223.5 | A | 1.6 | 0.4 | 1.0 | 0.6 | 0.5 | 15.4 |
| 226.8 | A | 0.3 | 7.7 | 3.3 | 5.0 | 0.2 | 1.2 |
| 237.4 | A | 19.1 | 0.5 | 3.4 | 0.0 | 0.0 | 2.4 |
| 238.5 | A | 0.2 | 0.0 | 0.0 | 0.0 | 1.9 | 25.2 |
| 245.6 | A | 4.6 | 5.7 | 10.1 | 0.0 | 0.3 | 0.0 |
| 253.6 | A | 0.0 | 0.0 | 0.0 | 0.0 | 15.8 | 15.4 |
| 295.9 | A | 27.0 | 27.7 | 8.3 | 0.4 | 0.0 | 0.0 |
| 299.0 | A | 0.6 | 4.8 | 0.4 | 0.4 | 0.0 | 0.0 |
| 305.5 | A | 0.0 | 0.0 | 0.0 | 0.0 | 0.2 | 3.1 |
| 342.6 | A | 0.0 | 0.0 | 0.0 | 0.0 | 1.3 | 10.1 |

The polar modes' values are for transverse waves, and a geometry that makes a longitudinal or an oblique wave would shift them.

The Raman tensors are static ones, which hold for a laser well below the crystal's electronic transitions. On its k-mesh, r²SCAN+rVV10+U gives 1.62 eV for both the gap and the smallest direct gap. The HSE06 run for the field gives a gap of 2.25 eV on its own mesh. The laser's 2.33 eV is above every gap calculated here, so the crystal is likely to absorb the light and scatter it resonantly.

These gaps are only a guide to where absorption starts, since semilocal functionals tend to make gaps too small, a k-mesh can miss the band edges, and excitons are left out. The modes' frequencies and symmetries don't depend on the laser, but the strengths are those of scattering far from resonance, and a spectrum measured with this laser may have different ones.

A band gap doesn't give the energies of any transitions within the d shell of Co, the f shell of Eu and the d shell of Mn, which can lie below it. One near the laser's energy could change the lines' strengths.

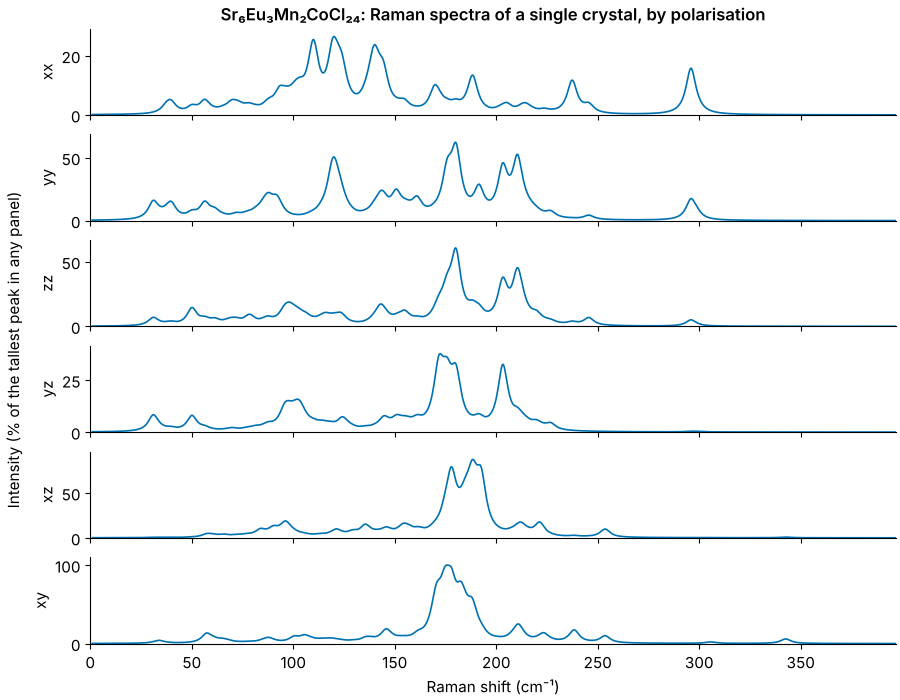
The Raman spectra of a single crystal of ordering F1-161 (P1) at 532 nm and 300 K, with resonance left out. Each panel's two letters are the Cartesian axes along which the incoming and the scattered light are polarised, and each has its own scale. Lines are drawn 6 cm⁻¹ wide.

### Ordering F1-1 (P1)

It stands for 22% of the polymorph at 300 K. Its modes are its own, so what follows isn't averaged with other orderings.

The modes are from r²SCAN+rVV10 with a Hubbard U of 4.14 eV on Co, 2.6 eV on Eu and 2.65 eV on Mn, and the response to a field from HSE06, in our DFT code. The log of the vibrations tells of the spins and the U.

A single crystal shows a mode's Raman tensor entry by entry. With the laser polarised along i and the analyser along j, a line's area goes as the square of the entry ij, summed over a degenerate mode's partners, times (ν₀ − ν)⁴ (n + 1)/ν, as in a powder. The tensors are those calculated for the Raman spectrum, in the Cartesian axes of the relaxed cell, and are printed in its log.

The largest area is that of the mode at 177 cm⁻¹ (A) in the geometry xz, where the squared entry is 0.3320 Å⁴/amu. With that as 100, at 532 nm and 300 K, the areas are:

| cm⁻¹ | Symmetry | xx | yy | zz | yz | xz | xy |
| --- | --- | --- | --- | --- | --- | --- | --- |
| 32.3 | A | 0.1 | 4.6 | 1.4 | 4.8 | 3.7 | 3.9 |
| 32.5 | A | 0.3 | 10.8 | 3.7 | 8.5 | 1.8 | 0.6 |
| 37.6 | A | 10.5 | 9.8 | 2.9 | 0.4 | 0.0 | 0.2 |
| 38.7 | A | 3.0 | 0.6 | 5.7 | 0.0 | 0.1 | 1.2 |
| 46.7 | A | 1.6 | 0.1 | 9.6 | 6.0 | 0.0 | 2.6 |
| 54.2 | A | 4.0 | 5.7 | 0.1 | 3.5 | 0.1 | 1.3 |
| 56.0 | A | 2.0 | 1.9 | 0.9 | 0.3 | 1.6 | 9.0 |
| 59.0 | A | 1.2 | 12.3 | 8.1 | 0.1 | 0.0 | 12.1 |
| 63.2 | A | 0.0 | 0.0 | 0.1 | 1.2 | 0.1 | 0.2 |
| 65.4 | A | 2.9 | 3.9 | 0.3 | 0.1 | 1.0 | 1.0 |
| 69.1 | A | 2.0 | 0.7 | 0.2 | 0.1 | 1.6 | 3.5 |
| 70.3 | A | 3.8 | 0.1 | 10.5 | 0.7 | 1.3 | 1.0 |
| 71.4 | A | 2.5 | 0.9 | 2.1 | 0.6 | 1.3 | 0.0 |
| 71.7 | A | 0.1 | 11.7 | 0.0 | 1.1 | 2.3 | 1.1 |
| 73.8 | A | 2.4 | 1.0 | 2.4 | 0.1 | 1.2 | 0.0 |
| 74.5 | A | 7.0 | 1.5 | 2.9 | 0.2 | 2.2 | 8.4 |
| 77.0 | A | 0.4 | 0.4 | 0.0 | 0.0 | 0.9 | 0.0 |
| 81.7 | A | 0.3 | 0.1 | 0.6 | 1.0 | 4.9 | 0.6 |
| 83.5 | A | 6.5 | 4.0 | 0.1 | 0.1 | 4.8 | 0.0 |
| 83.9 | A | 0.0 | 0.3 | 5.7 | 2.9 | 1.6 | 0.3 |
| 84.2 | A | 0.0 | 0.8 | 0.1 | 6.9 | 0.0 | 0.2 |
| 86.4 | A | 0.5 | 3.8 | 0.1 | 0.8 | 4.6 | 1.9 |
| 89.1 | A | 2.1 | 28.4 | 0.1 | 1.6 | 3.8 | 0.1 |
| 89.9 | A | 0.1 | 5.5 | 0.1 | 0.0 | 2.6 | 6.2 |
| 91.3 | A | 0.3 | 0.5 | 2.9 | 1.5 | 3.0 | 0.7 |
| 92.6 | A | 4.7 | 7.6 | 0.7 | 0.5 | 0.0 | 0.4 |
| 94.6 | A | 4.1 | 7.6 | 0.0 | 0.5 | 8.8 | 0.1 |
| 96.4 | A | 8.0 | 0.7 | 4.4 | 11.8 | 1.4 | 0.3 |
| 97.6 | A | 0.8 | 0.3 | 5.7 | 4.1 | 0.5 | 0.1 |
| 99.6 | A | 0.5 | 1.8 | 0.2 | 2.9 | 10.5 | 5.8 |
| 101.3 | A | 6.1 | 0.0 | 6.7 | 15.5 | 0.1 | 7.6 |
| 103.2 | A | 4.9 | 0.8 | 3.8 | 8.3 | 0.9 | 2.6 |
| 106.1 | A | 0.4 | 0.1 | 2.3 | 0.5 | 0.7 | 3.7 |
| 107.4 | A | 25.3 | 1.0 | 0.7 | 1.2 | 0.9 | 2.1 |
| 108.5 | A | 0.1 | 0.2 | 4.9 | 0.0 | 0.2 | 6.2 |
| 111.3 | A | 1.8 | 0.9 | 0.5 | 1.5 | 1.1 | 1.7 |
| 112.3 | A | 6.5 | 0.8 | 0.1 | 1.8 | 1.6 | 1.6 |
| 112.7 | A | 19.7 | 2.8 | 0.3 | 0.3 | 2.7 | 0.1 |
| 114.2 | A | 5.3 | 21.0 | 2.3 | 2.0 | 0.0 | 0.5 |
| 116.0 | A | 4.1 | 1.1 | 0.1 | 1.7 | 0.3 | 0.4 |
| 118.0 | A | 1.7 | 0.5 | 1.0 | 0.0 | 0.2 | 3.8 |
| 118.9 | A | 1.9 | 8.0 | 4.5 | 0.8 | 3.4 | 0.7 |
| 120.0 | A | 1.0 | 4.5 | 2.3 | 0.1 | 2.2 | 2.1 |
| 120.8 | A | 0.0 | 0.0 | 1.7 | 0.3 | 0.5 | 2.6 |
| 121.6 | A | 60.9 | 57.3 | 6.6 | 6.3 | 1.7 | 0.1 |
| 123.4 | A | 3.3 | 5.9 | 0.1 | 0.4 | 1.8 | 1.2 |
| 124.5 | A | 13.1 | 9.1 | 2.9 | 0.2 | 1.3 | 0.5 |
| 126.5 | A | 0.0 | 7.3 | 0.2 | 0.0 | 0.3 | 0.1 |
| 128.4 | A | 0.8 | 0.1 | 0.4 | 2.5 | 17.2 | 6.0 |
| 136.3 | A | 13.4 | 14.2 | 2.5 | 0.5 | 5.9 | 0.6 |
| 136.9 | A | 3.2 | 0.2 | 0.6 | 0.6 | 0.3 | 0.1 |
| 138.9 | A | 10.1 | 3.7 | 0.1 | 1.0 | 3.1 | 2.2 |
| 141.6 | A | 0.3 | 14.0 | 10.3 | 1.3 | 5.0 | 0.0 |
| 142.3 | A | 33.0 | 0.7 | 24.1 | 22.7 | 1.9 | 7.0 |
| 143.9 | A | 0.1 | 0.2 | 1.0 | 3.4 | 0.0 | 5.9 |
| 146.9 | A | 4.1 | 0.2 | 2.2 | 2.3 | 16.4 | 18.7 |
| 149.5 | A | 2.3 | 8.5 | 1.8 | 0.1 | 3.8 | 0.9 |
| 150.7 | A | 3.3 | 25.4 | 0.4 | 0.3 | 8.6 | 2.5 |
| 151.9 | A | 0.6 | 0.7 | 1.7 | 0.2 | 1.6 | 9.1 |
| 154.4 | A | 5.3 | 0.9 | 7.5 | 3.3 | 2.3 | 1.4 |
| 155.1 | A | 0.4 | 6.9 | 2.4 | 0.3 | 1.4 | 2.7 |
| 156.8 | A | 1.7 | 0.6 | 0.0 | 5.6 | 0.0 | 0.9 |
| 157.5 | A | 0.1 | 0.2 | 0.0 | 0.3 | 13.6 | 1.0 |
| 160.0 | A | 0.3 | 15.0 | 7.6 | 8.3 | 1.2 | 7.1 |
| 160.4 | A | 0.0 | 12.2 | 1.5 | 0.1 | 0.2 | 7.0 |
| 162.1 | A | 1.0 | 6.1 | 1.1 | 0.7 | 3.4 | 0.7 |
| 166.5 | A | 0.3 | 0.3 | 0.2 | 1.7 | 3.2 | 10.6 |
| 169.6 | A | 0.5 | 1.0 | 1.4 | 0.0 | 0.1 | 52.8 |
| 170.4 | A | 9.9 | 5.0 | 2.0 | 2.6 | 2.4 | 32.6 |
| 171.1 | A | 5.2 | 1.2 | 11.9 | 45.1 | 1.4 | 11.4 |
| 173.2 | A | 0.0 | 3.4 | 12.1 | 9.9 | 0.0 | 6.5 |
| 174.2 | A | 3.0 | 5.7 | 0.2 | 0.0 | 8.5 | 47.2 |
| 175.3 | A | 0.1 | 35.6 | 25.8 | 15.0 | 17.9 | 27.9 |
| 177.0 | A | 0.0 | 2.9 | 1.5 | 2.2 | 100.0 | 35.5 |
| 179.9 | A | 2.5 | 40.0 | 24.2 | 25.6 | 1.5 | 0.1 |
| 180.4 | A | 2.0 | 28.6 | 51.8 | 9.6 | 1.0 | 1.9 |
| 182.8 | A | 0.1 | 2.5 | 0.9 | 0.1 | 40.0 | 59.8 |
| 185.2 | A | 1.1 | 2.0 | 3.1 | 0.7 | 51.1 | 10.2 |
| 187.2 | A | 0.1 | 0.7 | 0.0 | 0.5 | 47.0 | 26.0 |
| 188.0 | A | 16.6 | 0.1 | 11.4 | 2.8 | 4.7 | 5.0 |
| 191.5 | A | 0.1 | 23.0 | 11.6 | 4.6 | 12.6 | 2.1 |
| 193.1 | A | 1.6 | 11.3 | 12.2 | 2.6 | 36.1 | 3.0 |
| 200.9 | A | 2.1 | 0.0 | 0.0 | 0.6 | 0.1 | 0.1 |
| 203.2 | A | 0.3 | 23.4 | 36.9 | 18.3 | 0.1 | 0.1 |
| 205.9 | A | 0.4 | 0.0 | 0.0 | 0.0 | 0.4 | 0.2 |
| 207.8 | A | 0.0 | 0.0 | 1.1 | 0.3 | 0.4 | 0.0 |
| 210.2 | A | 2.6 | 40.0 | 45.0 | 9.2 | 0.2 | 0.0 |
| 212.0 | A | 0.7 | 0.3 | 1.7 | 0.1 | 6.9 | 9.2 |
| 212.4 | A | 0.2 | 0.9 | 6.7 | 1.9 | 3.3 | 7.7 |
| 212.5 | A | 0.2 | 1.4 | 4.9 | 3.9 | 6.8 | 12.0 |
| 215.1 | A | 3.6 | 5.2 | 8.9 | 6.6 | 0.0 | 0.2 |
| 216.5 | A | 0.5 | 2.4 | 0.0 | 1.8 | 2.9 | 0.5 |
| 217.0 | A | 0.0 | 0.0 | 0.1 | 0.3 | 0.1 | 0.4 |
| 220.5 | A | 0.7 | 13.4 | 2.0 | 2.7 | 0.3 | 0.3 |
| 221.6 | A | 0.2 | 0.0 | 0.0 | 0.3 | 19.0 | 4.6 |
| 224.9 | A | 3.1 | 16.2 | 0.0 | 3.3 | 0.8 | 6.4 |
| 226.2 | A | 0.8 | 0.3 | 2.3 | 2.6 | 0.6 | 11.6 |
| 238.0 | A | 24.8 | 5.4 | 0.9 | 0.0 | 0.6 | 0.0 |
| 239.4 | A | 17.6 | 9.8 | 1.1 | 0.1 | 1.4 | 42.1 |
| 245.0 | A | 7.5 | 9.3 | 13.3 | 0.1 | 1.5 | 0.2 |
| 254.6 | A | 0.0 | 0.0 | 0.3 | 0.0 | 21.5 | 15.0 |
| 295.8 | A | 43.2 | 27.8 | 13.4 | 0.1 | 0.1 | 0.8 |
| 299.2 | A | 3.3 | 9.9 | 0.2 | 0.6 | 0.0 | 0.0 |
| 305.0 | A | 0.8 | 1.4 | 0.1 | 0.0 | 1.1 | 3.5 |
| 342.4 | A | 1.0 | 0.6 | 0.6 | 0.0 | 1.5 | 12.6 |

The polar modes' values are for transverse waves, and a geometry that makes a longitudinal or an oblique wave would shift them.

The Raman tensors are static ones, which hold for a laser well below the crystal's electronic transitions. On its k-mesh, r²SCAN+rVV10+U gives 1.64 eV for both the gap and the smallest direct gap. The HSE06 run for the field gives a gap of 2.26 eV on its own mesh. The laser's 2.33 eV is above every gap calculated here, so the crystal is likely to absorb the light and scatter it resonantly.

These gaps are only a guide to where absorption starts, since semilocal functionals tend to make gaps too small, a k-mesh can miss the band edges, and excitons are left out. The modes' frequencies and symmetries don't depend on the laser, but the strengths are those of scattering far from resonance, and a spectrum measured with this laser may have different ones.

A band gap doesn't give the energies of any transitions within the d shell of Co, the f shell of Eu and the d shell of Mn, which can lie below it. One near the laser's energy could change the lines' strengths.

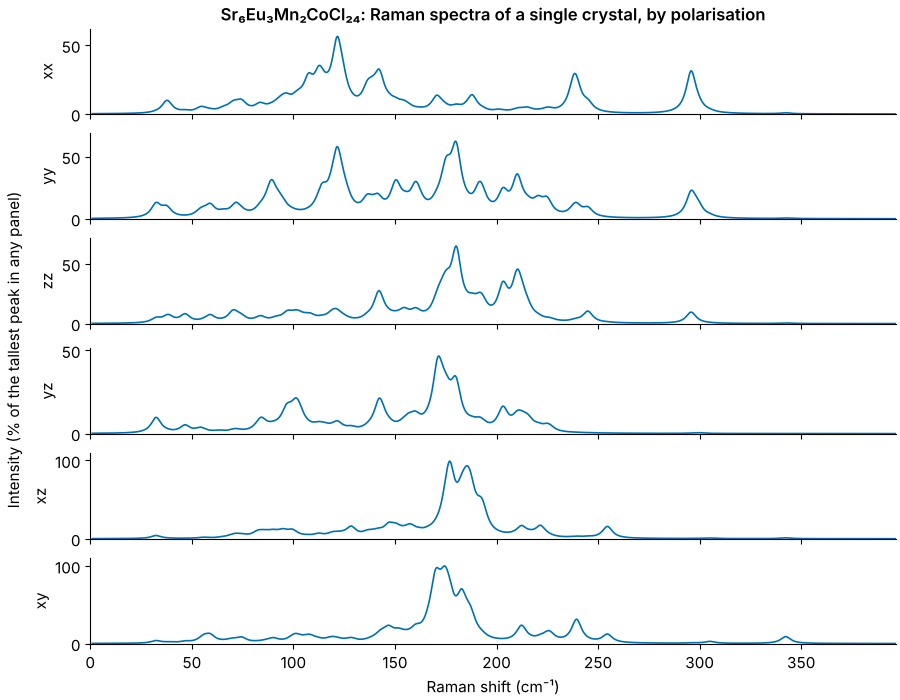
The Raman spectra of a single crystal of ordering F1-1 (P1) at 532 nm and 300 K, with resonance left out. Each panel's two letters are the Cartesian axes along which the incoming and the scattered light are polarised, and each has its own scale. Lines are drawn 6 cm⁻¹ wide.

### Ordering F1-895 (P1)

It stands for 13% of the polymorph at 300 K. Its modes are its own, so what follows isn't averaged with other orderings.

The modes are from r²SCAN+rVV10 with a Hubbard U of 4.14 eV on Co, 2.6 eV on Eu and 2.65 eV on Mn, and the response to a field from HSE06, in our DFT code. The log of the vibrations tells of the spins and the U.

A single crystal shows a mode's Raman tensor entry by entry. With the laser polarised along i and the analyser along j, a line's area goes as the square of the entry ij, summed over a degenerate mode's partners, times (ν₀ − ν)⁴ (n + 1)/ν, as in a powder. The tensors are those calculated for the Raman spectrum, in the Cartesian axes of the relaxed cell, and are printed in its log.

The largest area is that of the mode at 151 cm⁻¹ (A) in the geometry xy, where the squared entry is 0.2033 Å⁴/amu. With that as 100, at 532 nm and 300 K, the areas are:

| cm⁻¹ | Symmetry | xx | yy | zz | yz | xz | xy |
| --- | --- | --- | --- | --- | --- | --- | --- |
| 26.8 | A | 1.6 | 0.3 | 1.2 | 9.5 | 0.4 | 0.9 |
| 28.6 | A | 0.2 | 11.6 | 48.3 | 2.3 | 0.4 | 5.2 |
| 34.9 | A | 13.0 | 2.4 | 28.2 | 12.6 | 2.8 | 0.5 |
| 36.1 | A | 1.5 | 1.1 | 0.0 | 0.0 | 0.0 | 11.7 |
| 41.0 | A | 34.5 | 8.9 | 17.8 | 0.1 | 0.3 | 12.5 |
| 49.1 | A | 2.6 | 6.0 | 6.2 | 0.0 | 0.2 | 0.1 |
| 53.4 | A | 0.8 | 0.3 | 5.7 | 0.3 | 0.1 | 0.0 |
| 54.1 | A | 8.0 | 4.3 | 13.0 | 4.8 | 0.1 | 1.3 |
| 56.0 | A | 20.2 | 0.0 | 15.6 | 2.7 | 0.6 | 4.5 |
| 59.1 | A | 2.9 | 0.1 | 9.1 | 9.0 | 0.2 | 0.9 |
| 62.4 | A | 1.3 | 3.0 | 7.5 | 1.1 | 3.8 | 8.9 |
| 64.6 | A | 5.1 | 7.8 | 0.7 | 5.8 | 4.1 | 0.9 |
| 65.0 | A | 3.9 | 3.6 | 5.2 | 7.0 | 0.2 | 0.0 |
| 65.9 | A | 1.0 | 0.5 | 0.6 | 17.6 | 0.3 | 2.4 |
| 66.4 | A | 10.6 | 1.8 | 0.1 | 0.5 | 1.2 | 0.1 |
| 68.8 | A | 2.5 | 1.4 | 0.7 | 1.2 | 0.1 | 0.0 |
| 70.5 | A | 0.5 | 52.2 | 0.4 | 0.2 | 4.3 | 12.0 |
| 72.7 | A | 0.3 | 11.8 | 0.0 | 8.9 | 0.3 | 1.4 |
| 74.3 | A | 0.2 | 4.6 | 1.0 | 3.4 | 5.2 | 5.0 |
| 75.7 | A | 0.7 | 1.6 | 1.5 | 0.0 | 0.8 | 8.1 |
| 77.8 | A | 0.3 | 10.3 | 5.2 | 4.8 | 0.0 | 0.2 |
| 78.4 | A | 0.7 | 0.1 | 1.0 | 3.5 | 1.6 | 0.0 |
| 80.7 | A | 10.5 | 0.0 | 1.0 | 3.3 | 4.7 | 7.9 |
| 82.4 | A | 0.3 | 1.8 | 1.7 | 2.1 | 2.4 | 1.4 |
| 84.4 | A | 5.4 | 0.9 | 0.5 | 0.7 | 0.1 | 0.8 |
| 86.7 | A | 0.0 | 18.4 | 0.0 | 21.7 | 2.2 | 17.7 |
| 88.8 | A | 3.1 | 51.4 | 0.0 | 20.4 | 4.7 | 4.1 |
| 91.4 | A | 7.6 | 21.9 | 0.4 | 0.4 | 8.5 | 0.7 |
| 91.9 | A | 1.9 | 0.3 | 36.0 | 8.2 | 1.8 | 9.4 |
| 95.7 | A | 8.9 | 62.9 | 1.2 | 6.4 | 0.4 | 0.7 |
| 97.5 | A | 0.1 | 1.0 | 2.3 | 3.0 | 0.1 | 2.2 |
| 99.5 | A | 34.2 | 3.1 | 18.2 | 6.8 | 0.1 | 2.2 |
| 101.3 | A | 5.1 | 7.2 | 5.5 | 0.7 | 3.0 | 1.6 |
| 101.9 | A | 0.0 | 23.3 | 19.5 | 1.1 | 0.0 | 4.2 |
| 103.5 | A | 4.3 | 12.6 | 3.6 | 0.2 | 0.3 | 5.0 |
| 105.2 | A | 0.8 | 3.2 | 15.1 | 3.2 | 0.0 | 1.3 |
| 107.1 | A | 5.3 | 6.4 | 0.7 | 1.6 | 0.3 | 1.2 |
| 108.5 | A | 2.9 | 0.5 | 1.0 | 0.0 | 2.5 | 0.8 |
| 111.6 | A | 29.3 | 4.5 | 5.5 | 9.3 | 1.6 | 10.6 |
| 112.1 | A | 2.2 | 7.4 | 0.8 | 23.6 | 3.8 | 8.6 |
| 112.5 | A | 1.5 | 2.6 | 0.2 | 0.6 | 1.8 | 0.1 |
| 114.8 | A | 7.0 | 3.3 | 4.8 | 0.0 | 5.1 | 1.7 |
| 115.7 | A | 1.2 | 0.4 | 1.1 | 0.1 | 3.9 | 2.8 |
| 118.1 | A | 4.3 | 1.7 | 1.2 | 6.1 | 0.3 | 3.6 |
| 118.8 | A | 1.7 | 7.5 | 2.1 | 1.7 | 3.2 | 4.8 |
| 120.4 | A | 22.4 | 30.6 | 0.0 | 0.7 | 0.2 | 5.3 |
| 122.2 | A | 0.9 | 0.1 | 5.4 | 1.7 | 0.2 | 16.5 |
| 122.8 | A | 14.6 | 3.7 | 13.6 | 10.7 | 3.8 | 2.2 |
| 127.2 | A | 4.0 | 29.5 | 3.7 | 10.8 | 0.1 | 1.5 |
| 128.5 | A | 14.6 | 34.8 | 11.3 | 8.3 | 3.7 | 2.5 |
| 130.5 | A | 7.9 | 1.8 | 10.6 | 3.4 | 20.9 | 0.1 |
| 131.9 | A | 1.1 | 0.3 | 0.4 | 1.8 | 1.0 | 37.0 |
| 134.9 | A | 0.8 | 0.1 | 0.5 | 7.8 | 8.3 | 25.8 |
| 137.0 | A | 14.4 | 16.5 | 5.4 | 1.9 | 3.0 | 5.2 |
| 138.9 | A | 1.2 | 7.3 | 2.7 | 0.0 | 2.2 | 7.0 |
| 139.3 | A | 38.1 | 14.2 | 26.8 | 16.2 | 0.1 | 1.4 |
| 143.4 | A | 17.3 | 0.2 | 3.9 | 0.0 | 15.3 | 0.2 |
| 147.1 | A | 0.0 | 35.2 | 6.5 | 12.8 | 3.5 | 0.4 |
| 147.7 | A | 9.0 | 0.0 | 4.3 | 0.0 | 0.6 | 27.4 |
| 151.3 | A | 0.5 | 0.8 | 3.4 | 1.3 | 16.6 | 100.0 |
| 152.8 | A | 7.3 | 0.2 | 0.8 | 2.7 | 0.3 | 1.4 |
| 155.8 | A | 0.3 | 0.0 | 0.1 | 0.3 | 14.1 | 32.6 |
| 159.4 | A | 0.5 | 16.9 | 17.0 | 5.8 | 16.6 | 1.2 |
| 161.9 | A | 3.6 | 24.5 | 26.9 | 0.7 | 54.5 | 74.4 |
| 162.6 | A | 0.3 | 5.2 | 12.1 | 4.5 | 0.0 | 0.5 |
| 164.2 | A | 8.6 | 2.2 | 0.0 | 0.7 | 10.5 | 37.8 |
| 164.9 | A | 3.5 | 92.9 | 61.6 | 53.7 | 10.4 | 0.4 |
| 169.4 | A | 2.0 | 23.0 | 24.4 | 12.5 | 0.3 | 3.5 |
| 169.8 | A | 1.2 | 0.2 | 19.5 | 4.9 | 5.2 | 16.6 |
| 172.7 | A | 2.6 | 39.9 | 19.2 | 12.1 | 14.3 | 7.0 |
| 175.5 | A | 0.0 | 2.5 | 6.2 | 0.4 | 40.4 | 48.2 |
| 177.0 | A | 3.2 | 0.5 | 1.1 | 6.6 | 42.5 | 6.2 |
| 183.7 | A | 0.8 | 11.5 | 3.5 | 0.4 | 2.8 | 1.2 |
| 184.9 | A | 2.0 | 20.6 | 28.3 | 31.3 | 58.3 | 0.1 |
| 187.3 | A | 0.2 | 17.2 | 0.3 | 0.1 | 20.6 | 2.9 |
| 189.3 | A | 0.3 | 0.0 | 12.3 | 1.8 | 23.4 | 0.0 |
| 190.6 | A | 1.4 | 0.4 | 1.7 | 0.3 | 21.5 | 2.1 |
| 193.8 | A | 0.0 | 10.0 | 0.6 | 0.3 | 0.2 | 6.3 |
| 196.1 | A | 4.9 | 0.9 | 5.1 | 5.4 | 0.1 | 0.7 |
| 199.4 | A | 1.8 | 7.7 | 8.6 | 3.9 | 0.6 | 7.2 |
| 201.6 | A | 0.2 | 32.8 | 0.3 | 0.3 | 13.0 | 12.7 |
| 205.0 | A | 2.9 | 0.4 | 1.0 | 0.3 | 3.9 | 3.8 |
| 207.0 | A | 0.6 | 14.8 | 21.0 | 17.7 | 0.1 | 2.5 |
| 208.3 | A | 7.8 | 1.9 | 0.2 | 0.8 | 17.6 | 0.0 |
| 213.2 | A | 0.1 | 3.3 | 23.3 | 2.0 | 0.0 | 0.1 |
| 215.0 | A | 4.5 | 0.2 | 2.7 | 0.1 | 8.9 | 6.4 |
| 217.9 | A | 4.8 | 41.0 | 13.1 | 3.5 | 0.0 | 8.1 |
| 218.2 | A | 2.6 | 0.9 | 5.3 | 0.3 | 9.2 | 1.3 |
| 218.5 | A | 2.7 | 2.0 | 25.0 | 2.8 | 14.3 | 1.9 |
| 220.6 | A | 0.9 | 0.2 | 4.2 | 4.5 | 0.6 | 1.9 |
| 222.9 | A | 2.0 | 0.0 | 4.5 | 3.1 | 0.6 | 10.0 |
| 224.5 | A | 0.9 | 10.3 | 1.7 | 5.3 | 21.1 | 0.1 |
| 226.5 | A | 9.0 | 3.7 | 3.7 | 0.1 | 1.7 | 3.1 |
| 239.3 | A | 0.2 | 0.1 | 0.2 | 0.3 | 17.5 | 10.2 |
| 242.6 | A | 4.8 | 2.2 | 2.0 | 0.1 | 0.2 | 7.2 |
| 243.9 | A | 0.5 | 20.1 | 0.1 | 11.6 | 2.7 | 33.0 |
| 247.2 | A | 17.9 | 17.3 | 0.0 | 1.2 | 4.4 | 1.8 |
| 250.9 | A | 0.0 | 0.4 | 0.7 | 0.2 | 9.2 | 15.2 |
| 259.2 | A | 40.8 | 22.2 | 44.0 | 2.0 | 1.7 | 0.6 |
| 266.3 | A | 0.2 | 4.1 | 11.8 | 4.5 | 4.4 | 20.0 |
| 271.6 | A | 12.9 | 28.5 | 0.7 | 3.4 | 0.9 | 2.7 |
| 277.7 | A | 11.9 | 10.7 | 1.1 | 0.0 | 2.0 | 4.8 |
| 281.8 | A | 0.0 | 1.0 | 2.6 | 0.1 | 0.6 | 14.1 |
| 288.2 | A | 3.6 | 0.3 | 2.4 | 1.1 | 0.6 | 0.6 |
| 301.8 | A | 8.7 | 20.2 | 9.9 | 0.4 | 1.3 | 2.4 |

The polar modes' values are for transverse waves, and a geometry that makes a longitudinal or an oblique wave would shift them.

The Raman tensors are static ones, which hold for a laser well below the crystal's electronic transitions. On its k-mesh, r²SCAN+rVV10+U gives a gap of 1.43 eV and a smallest direct gap of 1.44 eV. The HSE06 run for the field gives a gap of 2.08 eV on its own mesh. The laser's 2.33 eV is above every gap calculated here, so the crystal is likely to absorb the light and scatter it resonantly.

These gaps are only a guide to where absorption starts, since semilocal functionals tend to make gaps too small, a k-mesh can miss the band edges, and excitons are left out. The modes' frequencies and symmetries don't depend on the laser, but the strengths are those of scattering far from resonance, and a spectrum measured with this laser may have different ones.

A band gap doesn't give the energies of any transitions within the d shell of Co, the f shell of Eu and the d shell of Mn, which can lie below it. One near the laser's energy could change the lines' strengths.

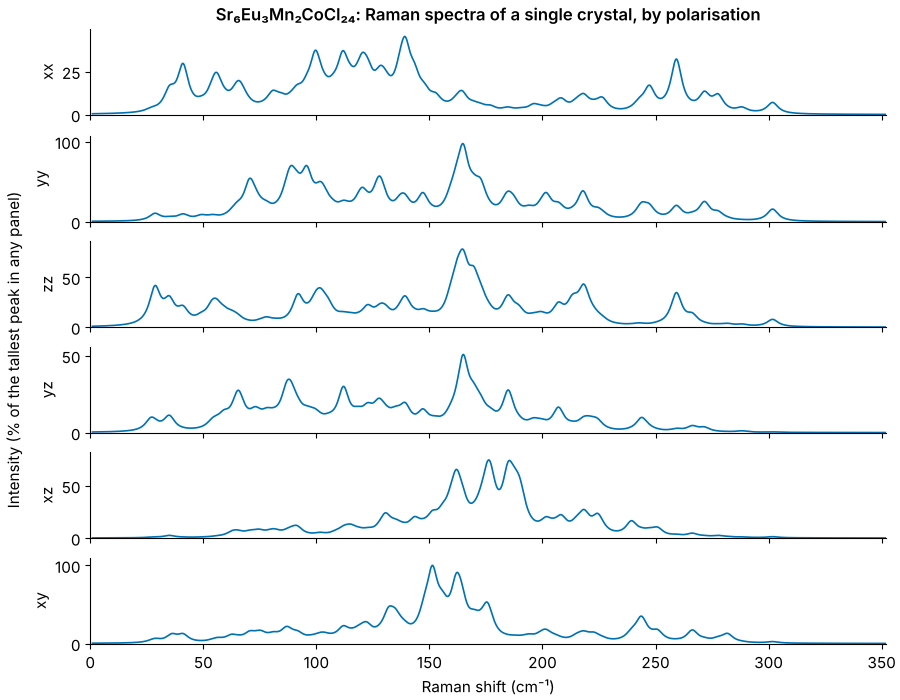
The Raman spectra of a single crystal of ordering F1-895 (P1) at 532 nm and 300 K, with resonance left out. Each panel's two letters are the Cartesian axes along which the incoming and the scattered light are polarised, and each has its own scale. Lines are drawn 6 cm⁻¹ wide.

For ordering F1-161 (P1), the program warns that its third-order run isn't converged in its k-points, as a finer mesh didn't fit in the GPU's memory, and that the Raman and second-harmonic tensors of that run may each be off by about 4%. For ordering F1-1 (P1), the program warns that its third-order run isn't converged in its k-points, as a finer mesh didn't fit in the GPU's memory, and that the Raman and second-harmonic tensors of that run may each be off by about 4%. For ordering F1-895 (P1), the program warns that its third-order run isn't converged in its k-points, as a finer mesh didn't fit in the GPU's memory, and that the Raman and second-harmonic tensors of that run may each be off by about 3%.

## Isotope shifts of the vibrations: polymorph F1 of Sr6Eu3Mn2CoCl24

### Ordering F1-161 (P1)

It stands for 64% of the polymorph at 300 K. Its modes are its own, so what follows isn't averaged with other orderings.

The modes are from r²SCAN+rVV10 with a Hubbard U of 4.14 eV on Co, 2.6 eV on Eu and 2.65 eV on Mn, in our DFT code. The log of the vibrations tells of the spins and the U.

Changing an isotope changes the masses and leaves the force constants alone, so the shifts show which atoms each line belongs to. The dynamical matrix was built again from the force constants that were calculated for the vibrations at Γ, with each of the elements below in turn given another mass, and modes were paired by the overlap of their eigenvectors. A star marks a pair whose squared overlap is under 0.7, where the new mass mixes neighbouring modes and the shift means little. The masses are physical constants.

| Element | Usual mass (amu) | Substituted mass (amu) |
| --- | --- | --- |
| Cl | 35.450 | 36.966 |
| Sr | 87.620 | 85.909 |

| cm⁻¹ | Symmetry | Cl's share (%), and shift with ³⁷Cl (cm⁻¹) | Sr's share (%), and shift with ⁸⁶Sr (cm⁻¹) |
| --- | --- | --- | --- |
| 31.0 | A | 54, -0.35 | 9, 0.03 |
| 33.8 | A | 45, -0.32 | 38, 0.12 |
| 37.6 | A | 39, -0.31 | 18, 0.07 |
| 39.9 | A | 43, -0.36 | 38, 0.15 |
| 50.1 | A | 61, -0.64 | 27, 0.13 |
| 56.4 | A | 38, -0.47 | 26, 0.14 |
| 57.3 | A | 41, -0.50 | 19, 0.11 |
| 59.6 | A | 31, -0.39 | 19, 0.11 |
| 61.4 | A | 32, -0.42 | 18, 0.11 |
| 65.0 | A | 32, -0.46 | 30, 0.18 |
| 65.9 | A | 21, -0.28 | 16, 0.11 |
| 68.2 | A | 41, -0.59 | 20, 0.13 |
| 69.6 | A | 24, -0.37 | 27, 0.18 |
| 71.8 | A | 35, -0.54 | 28, 0.20 |
| 73.5 | A | 46, -0.70 | 24, 0.17 |
| 76.0 | A | 32, -0.53 | 35, 0.26 |
| 77.6 | A | 31, -0.51 | 42, 0.31 |
| 78.9 | A | 52, -0.85 | 40, 0.31 |
| 81.4 | A | 33, -0.57 | 26, 0.21 |
| 83.8 | A | 54, -0.96 | 23, 0.19 |
| 85.7 | A | 47, -0.90 | 26, 0.22 |
| 87.5 | A | 70, -1.29 | 21, 0.18 |
| 88.0 | A | 42, -0.80 | 28, 0.24 |
| 90.3 | A | 59, -1.14 | 34, 0.30 |
| 91.9 | A | 73, -1.39 | 11, 0.10 |
| 93.2 | A | 62, -1.15 | 20, 0.19 |
| 95.2 | A | 65, -1.30 | 15, 0.14 |
| 96.4 | A | 60, -1.18 | 23, 0.22 |
| 98.3 | A | 61, -1.26 | 25, 0.24 |
| 100.4 | A | 78, -1.66 | 11, 0.10 |
| 101.2 | A | 59, -1.34 | 20, 0.19 |
| 103.3 | A | 36, -0.68 | 30, 0.32 |
| 105.5 | A | 54, -1.35 | 30, 0.30 |
| 106.0 | A | 51, -1.04 | 33, 0.36 |
| 107.3 | A | 81, -1.82 | 11, 0.11 |
| 108.9 | A | 60, -1.31 | 28, 0.30 |
| 109.7 | A | 63, -1.41 | 28, 0.30 |
| 110.4 | A | 61, -1.38 | 20, 0.22 |
| 113.4 | A | 42, -1.00 | 41, 0.46 |
| 113.8 | A | 63, -1.50 | 26, 0.30 |
| 115.9 | A | 48, -1.22 | 36, 0.41 |
| 118.5 | A | 62, -1.50 | 20, 0.24 |
| 119.5 | A | 56, -1.45 | 23, 0.28 |
| 120.7 | A | 63, -1.60 | 33, 0.39 |
| 121.3 | A | 72, -1.76 | 21, 0.25 |
| 122.9 | A | 65, -1.70 | 20, 0.24 |
| 124.2 | A | 57, -1.42 | 30, 0.38 |
| 126.6 | A | 78, -1.98 | 11, 0.15 |
| 129.1 | A | 45, -1.22 | 41, 0.52 |
| 135.4 | A | 57, -1.65 | 25, 0.33 |
| 137.7 | A | 78, -2.20 | 15, 0.20 |
| 139.8 | A | 65, -1.85 | 24, 0.34 |
| 141.2 | A | 64, -1.89 | 18, 0.26 |
| 142.8 | A | 58, -1.80 | 17, 0.25 |
| 144.5 | A | 53, -1.56 | 20, 0.28 |
| 145.9 | A | 56, -1.69 | 37, 0.54 |
| 148.4 | A | 56, -1.72 | 14, 0.21 |
| 150.7 | A | 78, -2.43 | 15, 0.22 |
| 151.9 | A | 84, -2.59 | 11, 0.18 |
| 153.9 | A | 68, -2.18 | 12, 0.19 |
| 155.0 | A | 75, -2.41 | 19, 0.30 |
| 156.6 | A | 78, -2.61 | 10, 0.16 |
| 156.8 | A | 71, -2.16 | 10, 0.16 |
| 160.8 | A | 79, -2.59 | 10, 0.16 |
| 161.4 | A | 82, -2.77 | 13, 0.20 |
| 162.3 | A | 84, -2.74 | 13, 0.22 |
| 168.6 | A | 75, -2.68 | 15, 0.26 |
| 169.6 | A | 74, -2.62 | 12, 0.20 |
| 170.6 | A | 80, -2.78 | 11, 0.19 |
| 171.7 | A | 77, -2.68 | 11, 0.19 |
| 174.0 | A | 70, -2.52 | 10, 0.17 |
| 174.9 | A | 85, -3.09 | 8, 0.15 |
| 175.8 | A | 89, -3.23 | 6, 0.11 |
| 177.9 | A | 90, -3.28 | 5, 0.09 |
| 179.9 | A | 92, -3.42 | 5, 0.10 |
| 180.2 | A | 95, -3.52 | 4, 0.07 |
| 182.6 | A | 86, -3.24 | 6, 0.11 |
| 184.8 | A | 81, -3.08 | 7, 0.12 |
| 187.9 | A | 94, -3.66 | 3, 0.06 |
| 188.6 | A | 94, -3.65 | 4, 0.07 |
| 191.5 | A | 81, -3.19 | 5, 0.10 |
| 192.6 | A | 91, -3.61 | 5, 0.11 |
| 201.2 | A | 93, -3.88 | 4, 0.08 |
| 203.2 | A | 96, -4.04 | 3, 0.05 |
| 205.2 | A | 95, -4.03 | 3, 0.07 |
| 207.6 | A | 87, -3.75 | 2, 0.05 |
| 210.4 | A | 94, -4.07 | 4, 0.09 |
| 210.7 | A | 93, -4.02 | 3, 0.06 |
| 212.4 | A | 91, -4.00 | 4, 0.08 |
| 212.8 | A | 91, -4.01 | 4, 0.08 |
| 214.8 | A | 92, -4.13 | 5, 0.11 |
| 215.9 | A | 93, -4.14 | 4, 0.08 |
| 217.7 | A | 93, -4.20 | 5, 0.11 |
| 219.9 | A | 91, -4.11 | 5, 0.11 |
| 221.4 | A | 91, -4.15 | 2, 0.05 |
| 223.5 | A | 86, -3.98 | 7, 0.16 |
| 226.8 | A | 82, -3.82 | 13, 0.29 |
| 237.4 | A | 94, -4.61 | 1, 0.03 |
| 238.5 | A | 87, -4.30 | 2, 0.04 |
| 245.6 | A | 78, -3.94 | 5, 0.12 |
| 253.6 | A | 87, -4.52 | 2, 0.05 |
| 295.9 | A | 97, -6.01 | 1, 0.02 |
| 299.0 | A | 74, -4.55 | 0, 0.00 |
| 305.5 | A | 69, -4.33 | 0, 0.00 |
| 342.6 | A | 60, -4.23 | 0, 0.01 |

For a small change of mass, or a mode that the element dominates, and unless the mode mixes with a near one of its own symmetry, a shift is close to ω[√(1 − s(1 − m/m′)) − 1], where m and m′ are the two masses and s is the element's share of the kinetic energy. That is exact for a diatomic molecule, and for any mode to first order in the change of mass. For the mode at 296 cm⁻¹ (A) with ³⁷Cl that is 295.9 × [√(1 − 0.975 × 0.0410) − 1] = -5.98 cm⁻¹, against -6.01 from the whole matrix. The shifts are harmonic, and leave out the change of volume and the disorder of a mixture of isotopes.

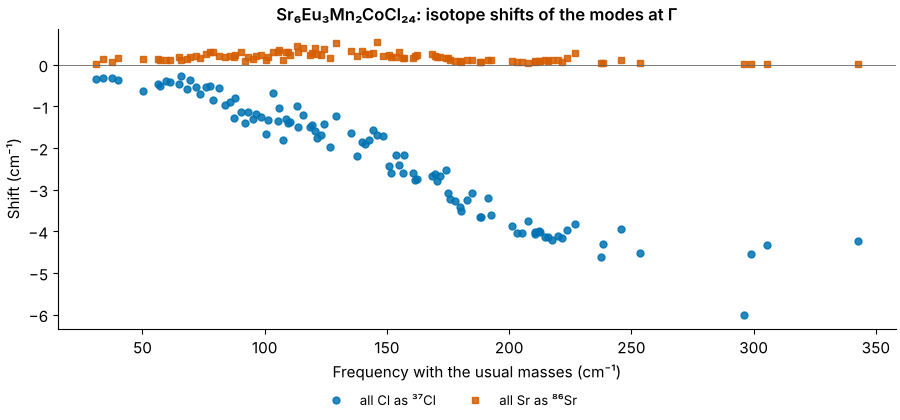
How far each real mode at Γ of ordering F1-161 (P1) moves when all atoms of one element are given another isotope's mass.

### Ordering F1-1 (P1)

It stands for 22% of the polymorph at 300 K. Its modes are its own, so what follows isn't averaged with other orderings.

The modes are from r²SCAN+rVV10 with a Hubbard U of 4.14 eV on Co, 2.6 eV on Eu and 2.65 eV on Mn, in our DFT code. The log of the vibrations tells of the spins and the U.

Changing an isotope changes the masses and leaves the force constants alone, so the shifts show which atoms each line belongs to. The dynamical matrix was built again from the force constants that were calculated for the vibrations at Γ, with each of the elements below in turn given another mass, and modes were paired by the overlap of their eigenvectors. A star marks a pair whose squared overlap is under 0.7, where the new mass mixes neighbouring modes and the shift means little. The masses are physical constants.

| Element | Usual mass (amu) | Substituted mass (amu) |
| --- | --- | --- |
| Cl | 35.450 | 36.966 |
| Sr | 87.620 | 85.909 |

| cm⁻¹ | Symmetry | Cl's share (%), and shift with ³⁷Cl (cm⁻¹) | Sr's share (%), and shift with ⁸⁶Sr (cm⁻¹) |
| --- | --- | --- | --- |
| 32.3 | A | 44, -0.33 | 23, 0.07 |
| 32.5 | A | 56, -0.35 | 25, 0.08 |
| 37.6 | A | 36, -0.29 | 26, 0.10 |
| 38.7 | A | 42, -0.35 | 22, 0.08 |
| 46.7 | A | 48, -0.47 | 16, 0.07 |
| 54.2 | A | 47, -0.54 | 13, 0.07 |
| 56.0 | A | 29, -0.34 | 13, 0.07 |
| 59.0 | A | 35, -0.45 | 21, 0.12 |
| 63.2 | A | 40, -0.53 | 28, 0.17 |
| 65.4 | A | 44, -0.62 | 24, 0.15 |
| 69.1 | A | 36, -0.54 | 31, 0.20 |
| 70.3 | A | 38, -0.56 | 30, 0.20 |
| 71.4 | A | 17, -0.29 | 16, 0.11 |
| 71.7 | A | 37, -0.55 | 19, 0.14 |
| 73.8 | A | 45, -0.71 | 27, 0.19 |
| 74.5 | A | 36, -0.57 | 32, 0.23 |
| 77.0 | A | 33, -0.54 | 45, 0.34 |
| 81.7 | A | 31, -0.56 | 55, 0.43 |
| 83.5 | A | 39, -0.78 | 34, 0.28 |
| 83.9 | A | 46, -0.79 | 24, 0.20 |
| 84.2 | A | 48, -0.81 | 31, 0.26 |
| 86.4 | A | 48, -0.88 | 36, 0.31 |
| 89.1 | A | 65, -1.26 | 23, 0.19 |
| 89.9 | A | 54, -1.05 | 27, 0.24 |
| 91.3 | A | 67, -1.27 | 16, 0.14 |
| 92.6 | A | 68, -1.25 | 15, 0.14 |
| 94.6 | A | 72, -1.39 | 12, 0.11 |
| 96.4 | A | 65, -1.31 | 18, 0.17 |
| 97.6 | A | 62, -1.27 | 19, 0.19 |
| 99.6 | A | 68, -1.43 | 8, 0.07 |
| 101.3 | A | 79, -1.64 | 8, 0.08 |
| 103.2 | A | 49, -1.07 | 31, 0.32 |
| 106.1 | A | 76, -1.70 | 12, 0.13 |
| 107.4 | A | 80, -1.83 | 14, 0.14 |
| 108.5 | A | 55, -1.18 | 27, 0.30 |
| 111.3 | A | 58, -1.38 | 18, 0.17 |
| 112.3 | A | 55, -1.26 | 25, 0.29 |
| 112.7 | A | 50, -1.16 | 33, 0.36 |
| 114.2 | A | 49, -1.20 | 31, 0.34 |
| 116.0 | A | 47, -1.16 | 43, 0.50 |
| 118.0 | A | 39, -1.01 | 54, 0.62 |
| 118.9 | A | 46, -1.26 | 45, 0.51 |
| 120.0 | A | 68, -1.68 | 21, 0.25 |
| 120.8 | A | 48, -1.15 | 37, 0.46 |
| 121.6 | A | 69, -1.78 | 15, 0.17 |
| 123.4 | A | 60, -1.53 | 35, 0.42 |
| 124.5 | A | 57, -1.35 | 35, 0.46 |
| 126.5 | A | 76, -1.90 | 16, 0.22 |
| 128.4 | A | 52, -1.39 | 32, 0.41 |
| 136.3 | A | 72, -2.01 | 17, 0.23 |
| 136.9 | A | 78, -2.21 | 11, 0.16 |
| 138.9 | A | 69, -2.04 | 15, 0.19 |
| 141.6 | A | 52, -1.56 | 11, 0.16 |
| 142.3 | A | 59, -1.77 | 14, 0.20 |
| 143.9 | A | 54, -1.63 | 17, 0.24 |
| 146.9 | A | 47, -1.52 | 48, 0.68 |
| 149.5 | A | 61, -1.80 | 18, 0.28 |
| 150.7 | A | 74, -2.32 | 16, 0.25 |
| 151.9 | A | 76, -2.36 | 15, 0.22 |
| 154.4 | A | 70, -2.26 | 15, 0.22 |
| 155.1 | A | 71, -2.26 | 18, 0.28 |
| 156.8 | A | 82, -2.63 | 13, 0.21 |
| 157.5 | A | 75, -2.44 | 13, 0.21 |
| 160.0 | A | 81, -2.65 | 11, 0.17 |
| 160.4 | A | 84, -2.79 | 6, 0.09 |
| 162.1 | A | 84, -2.76 | 13, 0.21 |
| 166.5 | A | 72, -2.47 | 8, 0.13 |
| 169.6 | A | 77, -2.75 | 12, 0.19 |
| 170.4 | A | 77, -2.76 | 14, 0.26 |
| 171.1 | A | 79, -2.72 | 8, 0.14 |
| 173.2 | A | 79, -2.83 | 8, 0.14 |
| 174.2 | A | 86, -3.09 | 7, 0.12 |
| 175.3 | A | 90, -3.27 | 4, 0.06 |
| 177.0 | A | 87, -3.11 | 5, 0.08 |
| 179.9 | A | 93, -3.46 | 5, 0.10 |
| 180.4 | A | 93, -3.45 | 6, 0.11 |
| 182.8 | A | 82, -3.06 | 5, 0.10 |
| 185.2 | A | 85, -3.27 | 8, 0.16 |
| 187.2 | A | 94, -3.61 | 2, 0.04 |
| 188.0 | A | 93, -3.61 | 3, 0.06 |
| 191.5 | A | 85, -3.37 | 6, 0.12 |
| 193.1 | A | 86, -3.43 | 7, 0.14 |
| 200.9 | A | 94, -3.89 | 3, 0.07 |
| 203.2 | A | 95, -4.01 | 4, 0.07 |
| 205.9 | A | 93, -3.99 | 5, 0.10 |
| 207.8 | A | 86, -3.70 | 2, 0.05 |
| 210.2 | A | 94, -4.08 | 4, 0.08 |
| 212.0 | A | 93, -4.07 | 4, 0.07 |
| 212.4 | A | 92, -4.06 | 5, 0.10 |
| 212.5 | A | 92, -4.02 | 3, 0.06 |
| 215.1 | A | 92, -4.11 | 6, 0.13 |
| 216.5 | A | 93, -4.18 | 4, 0.09 |
| 217.0 | A | 93, -4.18 | 5, 0.11 |
| 220.5 | A | 89, -4.04 | 9, 0.19 |
| 221.6 | A | 91, -4.18 | 3, 0.06 |
| 224.9 | A | 86, -4.01 | 4, 0.10 |
| 226.2 | A | 82, -3.83 | 14, 0.31 |
| 238.0 | A | 93, -4.59 | 2, 0.04 |
| 239.4 | A | 87, -4.31 | 2, 0.05 |
| 245.0 | A | 81, -4.06 | 2, 0.06 |
| 254.6 | A | 87, -4.55 | 2, 0.04 |
| 295.8 | A | 99, -6.08 | 0, 0.01 |
| 299.2 | A | 73, -4.49 | 0, 0.00 |
| 305.0 | A | 69, -4.35 | 0, 0.01 |
| 342.4 | A | 60, -4.24 | 0, 0.01 |

For a small change of mass, or a mode that the element dominates, and unless the mode mixes with a near one of its own symmetry, a shift is close to ω[√(1 − s(1 − m/m′)) − 1], where m and m′ are the two masses and s is the element's share of the kinetic energy. That is exact for a diatomic molecule, and for any mode to first order in the change of mass. For the mode at 296 cm⁻¹ (A) with ³⁷Cl that is 295.8 × [√(1 − 0.992 × 0.0410) − 1] = -6.08 cm⁻¹, against -6.08 from the whole matrix. The shifts are harmonic, and leave out the change of volume and the disorder of a mixture of isotopes.

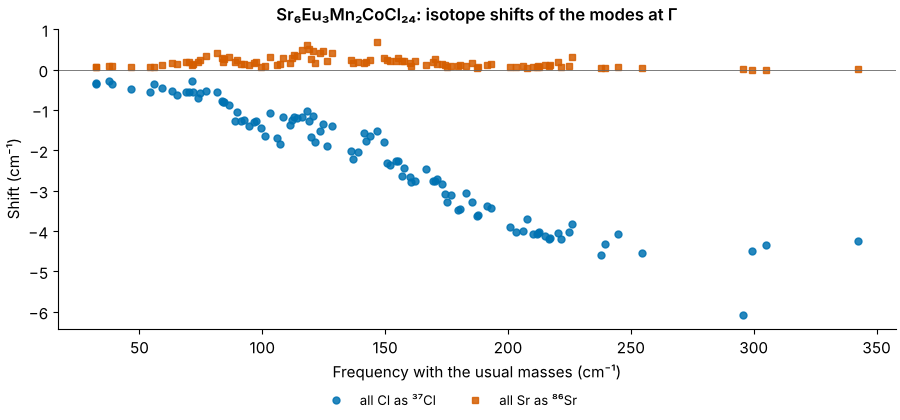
How far each real mode at Γ of ordering F1-1 (P1) moves when all atoms of one element are given another isotope's mass.

### Ordering F1-895 (P1)

It stands for 13% of the polymorph at 300 K. Its modes are its own, so what follows isn't averaged with other orderings.

The modes are from r²SCAN+rVV10 with a Hubbard U of 4.14 eV on Co, 2.6 eV on Eu and 2.65 eV on Mn, in our DFT code. The log of the vibrations tells of the spins and the U.

Changing an isotope changes the masses and leaves the force constants alone, so the shifts show which atoms each line belongs to. The dynamical matrix was built again from the force constants that were calculated for the vibrations at Γ, with each of the elements below in turn given another mass, and modes were paired by the overlap of their eigenvectors. A star marks a pair whose squared overlap is under 0.7, where the new mass mixes neighbouring modes and the shift means little. The masses are physical constants.

| Element | Usual mass (amu) | Substituted mass (amu) |
| --- | --- | --- |
| Cl | 35.450 | 36.966 |
| Sr | 87.620 | 85.909 |

| cm⁻¹ | Symmetry | Cl's share (%), and shift with ³⁷Cl (cm⁻¹) | Sr's share (%), and shift with ⁸⁶Sr (cm⁻¹) |
| --- | --- | --- | --- |
| 26.8 | A | 46, -0.26 | 16, 0.04 |
| 28.6 | A | 58, -0.35 | 22, 0.06 |
| 34.9 | A | 38, -0.28 | 13, 0.04 |
| 36.1 | A | 41, -0.32 | 43, 0.15 |
| 41.0 | A | 48, -0.41 | 23, 0.09 |
| 49.1 | A | 46, -0.48 | 29, 0.14 |
| 53.4 | A | 39, -0.46 | 21, 0.11 |
| 54.1 | A | 55, -0.62 | 26, 0.14 |
| 56.0 | A | 56, -0.66 | 10, 0.06 |
| 59.1 | A | 39, -0.49 | 14, 0.08 |
| 62.4 | A | 54, -0.73 | 15, 0.09 |
| 64.6 | A | 46, -0.66 | 29, 0.18 |
| 65.0 | A | 40, -0.54 | 18, 0.12 |
| 65.9 | A | 45, -0.63 | 17, 0.11 |
| 66.4 | A | 51, -0.70 | 20, 0.13 |
| 68.8 | A | 53, -0.75 | 28, 0.19 |
| 70.5 | A | 48, -0.70 | 25, 0.17 |
| 72.7 | A | 45, -0.68 | 26, 0.19 |
| 74.3 | A | 35, -0.55 | 33, 0.24 |
| 75.7 | A | 36, -0.58 | 30, 0.22 |
| 77.8 | A | 55, -0.88 | 25, 0.18 |
| 78.4 | A | 37, -0.63 | 36, 0.29 |
| 80.7 | A | 50, -0.86 | 31, 0.25 |
| 82.4 | A | 52, -0.89 | 26, 0.21 |
| 84.4 | A | 42, -0.75 | 27, 0.23 |
| 86.7 | A | 51, -0.94 | 27, 0.23 |
| 88.8 | A | 67, -1.24 | 14, 0.12 |
| 91.4 | A | 70, -1.35 | 13, 0.12 |
| 91.9 | A | 72, -1.34 | 15, 0.14 |
| 95.7 | A | 77, -1.53 | 11, 0.10 |
| 97.5 | A | 62, -1.26 | 27, 0.25 |
| 99.5 | A | 61, -1.26 | 18, 0.17 |
| 101.3 | A | 75, -1.62 | 10, 0.10 |
| 101.9 | A | 64, -1.35 | 26, 0.26 |
| 103.5 | A | 53, -1.18 | 31, 0.32 |
| 105.2 | A | 56, -1.21 | 22, 0.23 |
| 107.1 | A | 63, -1.41 | 23, 0.24 |
| 108.5 | A | 55, -1.27 | 30, 0.33 |
| 111.6 | A | 67, -1.64 | 21, 0.22 |
| 112.1 | A | 66, -1.53 | 22, 0.22 |
| 112.5 | A | 38, -0.88 | 36, 0.43 |
| 114.8 | A | 52, -1.23 | 32, 0.37 |
| 115.7 | A | 73, -1.75 | 14, 0.16 |
| 118.1 | A | 59, -1.47 | 23, 0.27 |
| 118.8 | A | 59, -1.45 | 29, 0.34 |
| 120.4 | A | 61, -1.53 | 24, 0.29 |
| 122.2 | A | 48, -1.22 | 33, 0.40 |
| 122.8 | A | 60, -1.50 | 23, 0.28 |
| 127.2 | A | 54, -1.54 | 26, 0.31 |
| 128.5 | A | 58, -1.47 | 35, 0.47 |
| 130.5 | A | 57, -1.59 | 30, 0.38 |
| 131.9 | A | 61, -1.65 | 26, 0.34 |
| 134.9 | A | 52, -1.43 | 34, 0.46 |
| 137.0 | A | 60, -1.71 | 22, 0.30 |
| 138.9 | A | 79, -2.27 | 10, 0.14 |
| 139.3 | A | 71, -2.02 | 12, 0.17 |
| 143.4 | A | 63, -1.84 | 24, 0.35 |
| 147.1 | A | 75, -2.30 | 16, 0.23 |
| 147.7 | A | 75, -2.25 | 15, 0.22 |
| 151.3 | A | 67, -2.24 | 17, 0.24 |
| 152.8 | A | 77, -2.30 | 10, 0.16 |
| 155.8 | A | 81, -2.62 | 11, 0.17 |
| 159.4 | A | 78, -2.59 | 18, 0.28 |
| 161.9 | A | 88, -3.00 | 8, 0.12 |
| 162.6 | A | 88, -2.93 | 7, 0.11 |
| 164.2 | A | 86, -2.95 | 9, 0.13 |
| 164.9 | A | 80, -2.61 | 13, 0.23 |
| 169.4 | A | 83, -2.93 | 9, 0.15 |
| 169.8 | A | 79, -2.76 | 15, 0.26 |
| 172.7 | A | 90, -3.21 | 6, 0.10 |
| 175.5 | A | 73, -2.71 | 16, 0.28 |
| 177.0 | A | 86, -3.09 | 10, 0.18 |
| 183.7 | A | 72, -2.72 | 12, 0.22 |
| 184.9 | A | 90, -3.43 | 6, 0.11 |
| 187.3 | A | 84, -3.24 | 10, 0.18 |
| 189.3 | A | 83, -3.25 | 13, 0.24 |
| 190.6 | A | 89, -3.50 | 9, 0.17 |
| 193.8 | A | 79, -3.19 | 12, 0.23 |
| 196.1 | A | 77, -3.14 | 13, 0.26 |
| 199.4 | A | 85, -3.50 | 9, 0.18 |
| 201.6 | A | 81, -3.37 | 13, 0.26 |
| 205.0 | A | 87, -3.69 | 9, 0.19 |
| 207.0 | A | 92, -3.94 | 5, 0.10 |
| 208.3 | A | 88, -3.76 | 7, 0.15 |
| 213.2 | A | 95, -4.20 | 3, 0.05 |
| 215.0 | A | 89, -3.96 | 7, 0.14 |
| 217.9 | A | 87, -4.05 | 4, 0.08 |
| 218.2 | A | 89, -4.11* | 5, 0.11 |
| 218.5 | A | 91, -3.95* | 5, 0.10 |
| 220.6 | A | 90, -4.08 | 5, 0.10 |
| 222.9 | A | 87, -3.99 | 8, 0.19 |
| 224.5 | A | 82, -3.78 | 8, 0.19 |
| 226.5 | A | 85, -3.95 | 2, 0.05 |
| 239.3 | A | 84, -4.17 | 4, 0.10 |
| 242.6 | A | 85, -4.30 | 2, 0.05 |
| 243.9 | A | 93, -4.69 | 2, 0.06 |
| 247.2 | A | 82, -4.18 | 7, 0.16 |
| 250.9 | A | 74, -3.82 | 7, 0.18 |
| 259.2 | A | 87, -4.70 | 1, 0.03 |
| 266.3 | A | 79, -4.32 | 3, 0.07 |
| 271.6 | A | 82, -4.59 | 1, 0.03 |
| 277.7 | A | 83, -4.76 | 1, 0.03 |
| 281.8 | A | 67, -3.88 | 2, 0.05 |
| 288.2 | A | 65, -3.85 | 0, 0.01 |
| 301.8 | A | 62, -3.84 | 1, 0.03 |

For a small change of mass, or a mode that the element dominates, and unless the mode mixes with a near one of its own symmetry, a shift is close to ω[√(1 − s(1 − m/m′)) − 1], where m and m′ are the two masses and s is the element's share of the kinetic energy. That is exact for a diatomic molecule, and for any mode to first order in the change of mass. For the mode at 278 cm⁻¹ (A) with ³⁷Cl that is 277.7 × [√(1 − 0.833 × 0.0410) − 1] = -4.78 cm⁻¹, against -4.76 from the whole matrix. The shifts are harmonic, and leave out the change of volume and the disorder of a mixture of isotopes.

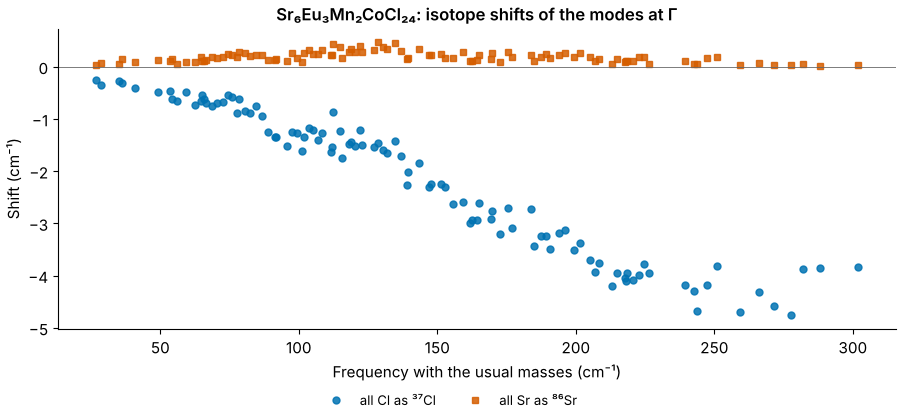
How far each real mode at Γ of ordering F1-895 (P1) moves when all atoms of one element are given another isotope's mass.

## The vibrations under pressure: polymorph F1 of Sr6Eu3Mn2CoCl24

### Ordering F1-161 (P1)

It stands for 64% of the polymorph at 300 K. Its modes are its own, so what follows isn't averaged with other orderings.

The modes are from r²SCAN+rVV10 with a Hubbard U of 4.14 eV on Co, 2.6 eV on Eu and 2.65 eV on Mn, in our DFT code. The log of the vibrations tells of the spins and the U.

Pressure shortens bonds and usually raises their frequencies, and a mode that falls instead may point to a coming distortion. The elastic constants and the atoms' shifts under strain, from strained cells, gave the cell and the atoms for a small pressure of each sign. Each of those cells then had its force constants calculated as the relaxed one had, by displacements of 0.015 Å in r²SCAN+rVV10 with a Hubbard U of 4.14 eV on Co, 2.6 eV on Eu and 2.65 eV on Mn, in our DFT code.

### The squeezed cell

Its vectors, as rows in Å, are:

```
 6.8465   0.0042   0.0010
 3.4209   7.7468  -0.0221
 3.4200   1.1237  17.7529
```

It returned this stress in GPa, positive in tension:

```
-0.4932   0.0008  -0.0004
 0.0008  -0.4963  -0.0012
-0.0004  -0.0012  -0.4926
```

So its pressure is +0.4911 GPa from the relaxed cell's 0.0029, at a volume -1.20% from it. The largest force left on an atom is 2.7 meV/Å. Its displaced cells returned these forces in eV/Å, with the shifts in Å:

```
at rest
Cl1 0.00041 0.00012 -0.00115
Cl2 -0.00113 -0.00017 0.00022
Cl3 0.00038 0.00012 -0.00068
Cl4 -0.00014 0.00034 -0.00130
Cl5 0.00072 0.00181 -0.00094
Cl6 0.00156 -0.00061 -0.00073
Cl7 -0.00003 -0.00018 0.00007
Cl8 0.00060 -0.00119 0.00069
Cl9 0.00038 0.00007 -0.00080
Cl10 -0.00031 -0.00038 0.00027
Cl11 0.00092 -0.00078 -0.00143
Cl12 0.00006 0.00007 -0.00083
Cl13 -0.00001 0.00074 -0.00049
Cl14 -0.00023 0.00001 0.00048
Cl15 -0.00139 -0.00094 0.00185
Cl16 -0.00010 0.00050 -0.00072
Cl17 0.00018 0.00066 -0.00056
Cl18 0.00013 -0.00031 0.00071
Cl19 0.00113 -0.00010 0.00068
Cl20 -0.00030 0.00080 -0.00137
Cl21 -0.00018 -0.00074 0.00068
Cl22 0.00059 0.00157 0.00013
Cl23 0.00042 -0.00004 0.00029
Cl24 0.00095 0.00029 -0.00026
Mn1 0.00038 -0.00090 -0.00047
Mn2 -0.00115 -0.00044 0.00204
Co1 0.00183 -0.00125 -0.00051
Sr1 0.00082 -0.00012 0.00160
Sr2 -0.00081 -0.00003 -0.00053
Sr3 -0.00194 0.00184 -0.00039
Sr4 0.00014 -0.00038 -0.00040
Sr5 -0.00029 0.00179 0.00076
Sr6 -0.00246 -0.00114 0.00009
Eu1 -0.00107 -0.00092 0.00226
Eu2 -0.00077 -0.00020 0.00086
Eu3 0.00072 0.00007 -0.00020

Cl1 moved by 0.01500 0.00001 0.00000
Cl1 -0.05105 -0.00711 -0.01483
Cl2 -0.00240 0.00022 0.00241
Cl3 -0.00002 -0.00006 -0.00045
Cl4 -0.00161 0.00021 -0.00182
Cl5 0.00072 0.00191 -0.00077
Cl6 0.00157 -0.00061 -0.00064
Cl7 -0.00034 0.00019 0.00062
Cl8 0.00143 -0.00104 0.00045
Cl9 0.00043 0.00001 -0.00081
Cl10 -0.00219 -0.00066 -0.00004
Cl11 0.00091 -0.00078 -0.00138
Cl12 0.00006 0.00008 -0.00075
Cl13 -0.00001 0.00074 -0.00042
Cl14 -0.00027 -0.00002 0.00047
Cl15 -0.00162 -0.00067 0.00173
Cl16 -0.00010 0.00045 -0.00057
Cl17 0.00081 0.00131 -0.00089
Cl18 0.03057 -0.00029 0.00104
Cl19 0.00112 -0.00005 0.00079
Cl20 0.00057 0.00036 -0.00040
Cl21 0.00067 -0.00119 0.00093
Cl22 0.00064 0.00164 0.00017
Cl23 0.00106 -0.00066 -0.00055
Cl24 -0.00088 0.00174 -0.00058
Mn1 0.00061 -0.00082 -0.00095
Mn2 -0.00124 -0.00051 0.00196
Co1 0.00150 -0.00107 -0.00085
Sr1 0.01001 -0.00332 0.01377
Sr2 0.00211 -0.00230 -0.00089
Sr3 0.00184 0.00291 -0.00409
Sr4 0.00906 0.00979 0.00339
Sr5 -0.00029 0.00177 0.00063
Sr6 -0.00244 -0.00112 -0.00010
Eu1 -0.00098 -0.00082 0.00198
Eu2 -0.00088 -0.00010 0.00144
Eu3 0.00065 -0.00015 -0.00009

Cl1 moved by -0.01500 -0.00001 0.00000
Cl1 0.05187 0.00703 0.01264
Cl2 0.00010 -0.00058 -0.00205
Cl3 0.00078 0.00030 -0.00091
Cl4 0.00133 0.00036 -0.00073
Cl5 0.00072 0.00171 -0.00111
Cl6 0.00155 -0.00060 -0.00082
Cl7 0.00028 -0.00056 -0.00047
Cl8 -0.00023 -0.00133 0.00093
Cl9 0.00034 0.00014 -0.00078
Cl10 0.00157 -0.00005 0.00064
Cl11 0.00092 -0.00078 -0.00148
Cl12 0.00006 0.00005 -0.00091
Cl13 -0.00001 0.00075 -0.00055
Cl14 -0.00020 0.00004 0.00049
Cl15 -0.00115 -0.00123 0.00197
Cl16 -0.00009 0.00056 -0.00086
Cl17 -0.00045 0.00000 -0.00022
Cl18 -0.03032 -0.00039 0.00042
Cl19 0.00114 -0.00014 0.00056
Cl20 -0.00118 0.00124 -0.00235
Cl21 -0.00103 -0.00027 0.00043
Cl22 0.00055 0.00151 0.00009
Cl23 -0.00023 0.00059 0.00111
Cl24 0.00279 -0.00104 0.00000
Mn1 0.00015 -0.00098 0.00002
Mn2 -0.00106 -0.00036 0.00211
Co1 0.00218 -0.00144 -0.00016
Sr1 -0.00865 0.00325 -0.01112
Sr2 -0.00356 0.00200 -0.00024
Sr3 -0.00594 0.00066 0.00360
Sr4 -0.00844 -0.01003 -0.00398
Sr5 -0.00028 0.00181 0.00088
Sr6 -0.00248 -0.00116 0.00028
Eu1 -0.00116 -0.00102 0.00255
Eu2 -0.00066 -0.00030 0.00029
Eu3 0.00081 0.00028 -0.00032

Cl1 moved by 0.00606 0.01372 -0.00004
Cl1 -0.02737 -0.05103 -0.00197
Cl2 -0.00075 -0.00089 0.00516
Cl3 0.00036 -0.00024 -0.00093
Cl4 -0.00108 0.01232 -0.00761
Cl5 0.00067 0.00201 -0.00092
Cl6 0.00156 -0.00058 -0.00069
Cl7 -0.00090 0.00123 0.00051
Cl8 0.00141 -0.00130 0.00030
Cl9 0.00047 0.00035 -0.00053
Cl10 -0.00124 0.00132 0.00615
Cl11 0.00094 -0.00084 -0.00148
Cl12 0.00007 0.00002 -0.00082
Cl13 -0.00002 0.00077 -0.00050
Cl14 -0.00028 0.00010 0.00042
Cl15 -0.00126 -0.00077 0.00120
Cl16 -0.00011 0.00036 -0.00045
Cl17 -0.00002 0.00126 -0.00060
Cl18 0.01267 -0.00409 0.00079
Cl19 0.00106 -0.00012 0.00078
Cl20 -0.00020 0.00074 -0.00145
Cl21 0.00047 -0.00004 0.00117
Cl22 0.00071 0.00177 0.00030
Cl23 0.00110 0.00075 -0.00025
Cl24 0.00097 0.01605 -0.00811
Mn1 0.00196 -0.00167 0.00067
Mn2 -0.00131 -0.00065 0.00227
Co1 0.00091 -0.00056 -0.00120
Sr1 0.00128 0.00263 0.00198
Sr2 0.00049 0.00113 -0.00073
Sr3 0.00025 0.00559 -0.00279
Sr4 0.01190 0.01563 0.00482
Sr5 -0.00037 0.00182 0.00066
Sr6 -0.00244 -0.00114 -0.00003
Eu1 -0.00099 -0.00100 0.00237
Eu2 -0.00211 -0.00150 0.00218
Eu3 0.00124 0.00056 -0.00074

Cl1 moved by -0.00606 -0.01372 0.00004
Cl1 0.02702 0.05036 -0.00118
Cl2 -0.00152 0.00052 -0.00474
Cl3 0.00040 0.00047 -0.00043
Cl4 0.00078 -0.01139 0.00483
Cl5 0.00076 0.00161 -0.00095
Cl6 0.00156 -0.00064 -0.00076
Cl7 0.00083 -0.00159 -0.00036
Cl8 -0.00021 -0.00108 0.00108
Cl9 0.00029 -0.00021 -0.00106
Cl10 0.00064 -0.00203 -0.00565
Cl11 0.00088 -0.00071 -0.00138
Cl12 0.00005 0.00011 -0.00083
Cl13 0.00001 0.00072 -0.00046
Cl14 -0.00018 -0.00008 0.00054
Cl15 -0.00152 -0.00112 0.00250
Cl16 -0.00008 0.00064 -0.00098
Cl17 0.00039 0.00007 -0.00052
Cl18 -0.01247 0.00352 0.00063
Cl19 0.00119 -0.00007 0.00058
Cl20 -0.00039 0.00085 -0.00128
Cl21 -0.00081 -0.00146 0.00021
Cl22 0.00048 0.00138 -0.00004
Cl23 -0.00025 -0.00083 0.00080
Cl24 0.00101 -0.01582 0.00785
Mn1 -0.00122 -0.00013 -0.00163
Mn2 -0.00098 -0.00022 0.00179
Co1 0.00276 -0.00195 0.00018
Sr1 0.00040 -0.00286 0.00130
Sr2 -0.00194 -0.00140 -0.00037
Sr3 -0.00426 -0.00196 0.00224
Sr4 -0.01056 -0.01517 -0.00506
Sr5 -0.00020 0.00177 0.00085
Sr6 -0.00247 -0.00113 0.00020
Eu1 -0.00114 -0.00084 0.00214
Eu2 0.00056 0.00109 -0.00043
Eu3 0.00021 -0.00043 0.00032

Cl1 moved by 0.00283 0.00093 0.01470
Cl1 -0.02265 0.00063 -0.05929
Cl2 0.00187 0.00310 0.01403
Cl3 0.00015 -0.00031 0.00074
Cl4 -0.00078 -0.00540 -0.00189
Cl5 0.00093 0.00197 0.00041
Cl6 0.00159 -0.00058 0.00087
Cl7 -0.00035 0.00027 -0.00161
Cl8 -0.00014 -0.00167 0.00127
Cl9 0.00048 0.00031 0.00099
Cl10 -0.00087 0.00588 0.00926
Cl11 0.00070 -0.00071 -0.00034
Cl12 0.00000 0.00009 0.00069
Cl13 0.00022 0.00076 0.00105
Cl14 -0.00027 -0.00002 0.00169
Cl15 -0.00152 -0.00147 0.00286
Cl16 -0.00047 0.00012 0.00129
Cl17 0.00083 0.00112 -0.00062
Cl18 0.00596 -0.00065 -0.00562
Cl19 0.00097 -0.00006 0.00232
Cl20 0.00066 0.00008 0.00088
Cl21 -0.00022 -0.00030 0.00080
Cl22 0.00123 0.00213 0.00137
Cl23 0.00145 -0.00039 -0.00236
Cl24 0.00056 -0.00600 -0.00086
Mn1 -0.00005 -0.00103 -0.00086
Mn2 -0.00101 -0.00068 -0.00064
Co1 0.00009 -0.00029 -0.00425
Sr1 0.01245 -0.00422 0.02289
Sr2 -0.00100 0.00074 0.00748
Sr3 -0.00322 0.00114 0.00753
Sr4 0.00611 0.00668 0.00927
Sr5 -0.00045 0.00178 -0.00233
Sr6 -0.00244 -0.00114 -0.00281
Eu1 -0.00102 -0.00088 -0.00089
Eu2 -0.00127 -0.00112 0.00009
Eu3 0.00150 0.00011 -0.00347

Cl1 moved by -0.00283 -0.00093 -0.01470
Cl1 0.02457 -0.00095 0.05776
Cl2 -0.00407 -0.00329 -0.01317
Cl3 0.00061 0.00055 -0.00210
Cl4 0.00049 0.00609 -0.00064
Cl5 0.00050 0.00166 -0.00230
Cl6 0.00153 -0.00064 -0.00234
Cl7 0.00029 -0.00063 0.00175
Cl8 0.00134 -0.00071 0.00010
Cl9 0.00028 -0.00017 -0.00260
Cl10 0.00026 -0.00681 -0.00898
Cl11 0.00113 -0.00085 -0.00252
Cl12 0.00012 0.00004 -0.00235
Cl13 -0.00024 0.00072 -0.00202
Cl14 -0.00020 0.00004 -0.00073
Cl15 -0.00125 -0.00042 0.00083
Cl16 0.00027 0.00088 -0.00272
Cl17 -0.00048 0.00017 -0.00047
Cl18 -0.00570 0.00006 0.00703
Cl19 0.00129 -0.00014 -0.00098
Cl20 -0.00128 0.00153 -0.00365
Cl21 -0.00014 -0.00117 0.00055
Cl22 -0.00004 0.00102 -0.00111
Cl23 -0.00063 0.00033 0.00296
Cl24 0.00131 0.00658 0.00027
Mn1 0.00082 -0.00077 -0.00004
Mn2 -0.00129 -0.00020 0.00473
Co1 0.00354 -0.00219 0.00324
Sr1 -0.01181 0.00443 -0.02095
Sr2 -0.00060 -0.00087 -0.00858
Sr3 -0.00096 0.00240 -0.00793
Sr4 -0.00564 -0.00717 -0.01006
Sr5 -0.00012 0.00181 0.00385
Sr6 -0.00248 -0.00113 0.00300
Eu1 -0.00111 -0.00096 0.00543
Eu2 -0.00025 0.00072 0.00160
Eu3 -0.00006 0.00003 0.00307

Cl2 moved by 0.01500 0.00001 0.00000
Cl1 -0.00082 0.00110 0.00208
Cl2 -0.07628 0.01086 -0.04458
Cl3 0.00037 0.00009 -0.00039
Cl4 -0.00036 0.00026 -0.00125
Cl5 0.00070 -0.00134 -0.00348
Cl6 0.00150 -0.00055 -0.00067
Cl7 0.00028 -0.00088 -0.00009
Cl8 0.00873 -0.01194 0.00228
Cl9 0.00038 0.00008 -0.00052
Cl10 -0.00030 -0.00018 0.00076
Cl11 0.00115 -0.00116 -0.00123
Cl12 0.00007 0.00005 -0.00051
Cl13 0.00009 0.00107 -0.00007
Cl14 -0.00022 0.00002 0.00078
Cl15 -0.00121 0.00064 0.00036
Cl16 -0.00142 0.00071 -0.00069
Cl17 0.00019 0.00070 -0.00025
Cl18 0.00090 -0.00090 0.00138
Cl19 0.00112 -0.00008 0.00104
Cl20 -0.00031 0.00077 -0.00109
Cl21 0.01985 -0.00247 0.00148
Cl22 0.00266 0.00318 0.00352
Cl23 0.00091 0.00007 0.00001
Cl24 0.00044 0.00110 -0.00015
Mn1 0.00135 0.00041 0.00069
Mn2 -0.00087 -0.00118 0.00264
Co1 0.03345 -0.01374 0.03991
Sr1 0.00045 0.00024 0.00065
Sr2 -0.00054 -0.00064 -0.00098
Sr3 0.00616 0.01048 0.00441
Sr4 0.00602 0.00371 -0.00763
Sr5 -0.00040 0.00187 0.00020
Sr6 -0.00301 -0.00116 0.00009
Eu1 -0.00102 -0.00096 0.00167
Eu2 -0.00076 -0.00032 0.00042
Eu3 0.00077 0.00011 -0.00086

Cl2 moved by -0.01500 -0.00001 0.00000
Cl1 0.00168 -0.00086 -0.00433
Cl2 0.07395 -0.01016 0.04379
Cl3 0.00038 0.00014 -0.00097
Cl4 0.00008 0.00041 -0.00136
Cl5 0.00077 0.00496 0.00161
Cl6 0.00162 -0.00066 -0.00079
Cl7 -0.00033 0.00049 0.00024
Cl8 -0.00748 0.00939 -0.00082
Cl9 0.00039 0.00006 -0.00108
Cl10 -0.00032 -0.00057 -0.00024
Cl11 0.00069 -0.00040 -0.00163
Cl12 0.00005 0.00009 -0.00116
Cl13 -0.00010 0.00042 -0.00091
Cl14 -0.00025 0.00000 0.00018
Cl15 -0.00156 -0.00252 0.00336
Cl16 0.00124 0.00032 -0.00080
Cl17 0.00018 0.00061 -0.00087
Cl18 -0.00065 0.00030 0.00003
Cl19 0.00114 -0.00011 0.00031
Cl20 -0.00029 0.00083 -0.00165
Cl21 -0.02047 0.00120 -0.00021
Cl22 -0.00148 -0.00003 -0.00323
Cl23 -0.00008 -0.00015 0.00056
Cl24 0.00147 -0.00053 -0.00038
Mn1 -0.00061 -0.00224 -0.00166
Mn2 -0.00143 0.00031 0.00143
Co1 -0.02915 0.01061 -0.03914
Sr1 0.00118 -0.00047 0.00257
Sr2 -0.00108 0.00057 -0.00007
Sr3 -0.01055 -0.00737 -0.00548
Sr4 -0.00566 -0.00432 0.00657
Sr5 -0.00017 0.00171 0.00133
Sr6 -0.00191 -0.00112 0.00009
Eu1 -0.00111 -0.00087 0.00286
Eu2 -0.00077 -0.00008 0.00132
Eu3 0.00068 0.00003 0.00046

Cl2 moved by 0.00606 0.01372 -0.00004
Cl1 0.00027 -0.00035 0.00308
Cl2 -0.02116 -0.03711 0.00307
Cl3 0.00037 0.00007 -0.00073
Cl4 -0.00040 0.00033 -0.00172
Cl5 -0.00177 0.00564 0.00331
Cl6 0.00163 -0.00053 -0.00056
Cl7 -0.00145 0.00630 -0.00262
Cl8 -0.00509 0.00190 -0.00098
Cl9 0.00037 0.00011 -0.00087
Cl10 -0.00033 -0.00019 0.00033
Cl11 0.00098 -0.00083 -0.00174
Cl12 0.00006 -0.00001 -0.00084
Cl13 -0.00005 0.00111 -0.00043
Cl14 -0.00023 0.00004 0.00041
Cl15 -0.00096 0.00217 0.00018
Cl16 -0.00080 0.00037 -0.00306
Cl17 0.00017 0.00075 -0.00055
Cl18 0.00107 -0.00102 0.00155
Cl19 0.00118 -0.00021 0.00048
Cl20 -0.00028 0.00073 -0.00145
Cl21 0.00795 -0.00189 0.00087
Cl22 0.00278 0.00234 0.00314
Cl23 0.00116 0.00026 -0.00059
Cl24 0.00064 0.00167 0.00048
Mn1 0.00211 -0.00385 -0.00108
Mn2 -0.00198 -0.00190 0.00278
Co1 0.00212 0.00502 -0.00578
Sr1 0.00058 0.00036 0.00132
Sr2 -0.00028 -0.00081 -0.00052
Sr3 0.01144 0.01609 0.00328
Sr4 0.00416 0.00325 -0.00536
Sr5 -0.00015 0.00153 0.00119
Sr6 -0.00294 -0.00021 -0.00005
Eu1 -0.00107 -0.00088 0.00230
Eu2 -0.00076 -0.00034 0.00120
Eu3 0.00071 0.00008 -0.00011

Cl2 moved by -0.00606 -0.01372 0.00004
Cl1 0.00056 0.00060 -0.00538
Cl2 0.02004 0.03715 -0.00144
Cl3 0.00038 0.00017 -0.00063
Cl4 0.00013 0.00035 -0.00088
Cl5 0.00315 -0.00200 -0.00512
Cl6 0.00149 -0.00069 -0.00091
Cl7 0.00133 -0.00655 0.00269
Cl8 0.00628 -0.00420 0.00239
Cl9 0.00040 0.00003 -0.00074
Cl10 -0.00030 -0.00056 0.00020
Cl11 0.00085 -0.00072 -0.00112
Cl12 0.00007 0.00014 -0.00083
Cl13 0.00003 0.00038 -0.00054
Cl14 -0.00024 -0.00002 0.00054
Cl15 -0.00183 -0.00413 0.00356
Cl16 0.00062 0.00065 0.00160
Cl17 0.00019 0.00056 -0.00057
Cl18 -0.00083 0.00042 -0.00015
Cl19 0.00108 0.00002 0.00086
Cl20 -0.00032 0.00086 -0.00130
Cl21 -0.00819 0.00041 0.00050
Cl22 -0.00159 0.00078 -0.00287
Cl23 -0.00032 -0.00033 0.00115
Cl24 0.00127 -0.00111 -0.00100
Mn1 -0.00138 0.00205 0.00010
Mn2 -0.00031 0.00104 0.00128
Co1 0.00130 -0.00735 0.00438
Sr1 0.00105 -0.00059 0.00190
Sr2 -0.00134 0.00073 -0.00053
Sr3 -0.01633 -0.01320 -0.00454
Sr4 -0.00372 -0.00393 0.00424
Sr5 -0.00042 0.00205 0.00034
Sr6 -0.00197 -0.00206 0.00024
Eu1 -0.00106 -0.00096 0.00224
Eu2 -0.00078 -0.00006 0.00055
Eu3 0.00074 0.00005 -0.00028

Cl2 moved by 0.00283 0.00093 0.01470
Cl1 0.00236 0.00454 0.01234
Cl2 -0.05960 0.02113 -0.10477
Cl3 0.00035 0.00010 0.00085
Cl4 -0.00010 -0.00018 -0.00003
Cl5 -0.00260 0.00766 0.00165
Cl6 0.00166 -0.00055 0.00031
Cl7 0.00172 -0.00434 -0.00087
Cl8 0.00652 -0.00760 -0.00350
Cl9 0.00044 0.00007 0.00076
Cl10 -0.00039 0.00002 0.00220
Cl11 0.00090 -0.00135 -0.00112
Cl12 0.00007 0.00007 0.00067
Cl13 0.00002 0.00089 0.00096
Cl14 -0.00015 -0.00002 0.00202
Cl15 -0.00107 -0.00109 -0.00082
Cl16 -0.00042 -0.00200 0.00692
Cl17 0.00033 0.00069 0.00081
Cl18 -0.00012 0.00002 0.00096
Cl19 0.00096 0.00012 0.00265
Cl20 -0.00031 0.00082 0.00023
Cl21 0.00538 -0.00206 -0.00323
Cl22 0.00493 0.00439 0.00414
Cl23 -0.00022 -0.00052 0.00215
Cl24 0.00016 0.00046 -0.00202
Mn1 0.00088 0.00139 0.00637
Mn2 -0.00107 -0.00160 0.00220
Co1 0.04376 -0.02322 0.06536
Sr1 -0.00017 0.00028 -0.00206
Sr2 -0.00024 -0.00127 -0.00171
Sr3 0.00317 0.00613 0.00920
Sr4 -0.00260 -0.00232 0.00882
Sr5 -0.00117 0.00231 -0.00281
Sr6 -0.00232 -0.00177 -0.00229
Eu1 -0.00108 -0.00106 -0.00080
Eu2 -0.00087 -0.00027 -0.00220
Eu3 0.00093 0.00014 -0.00343

Cl2 moved by -0.00283 -0.00093 -0.01470
Cl1 -0.00158 -0.00447 -0.01508
Cl2 0.05409 -0.01981 0.10197
Cl3 0.00040 0.00014 -0.00222
Cl4 -0.00018 0.00086 -0.00256
Cl5 0.00396 -0.00390 -0.00348
Cl6 0.00146 -0.00066 -0.00178
Cl7 -0.00177 0.00400 0.00105
Cl8 -0.00539 0.00530 0.00482
Cl9 0.00033 0.00007 -0.00236
Cl10 -0.00024 -0.00078 -0.00168
Cl11 0.00093 -0.00021 -0.00175
Cl12 0.00005 0.00006 -0.00233
Cl13 -0.00004 0.00059 -0.00194
Cl14 -0.00031 0.00004 -0.00106
Cl15 -0.00170 -0.00079 0.00451
Cl16 0.00023 0.00295 -0.00824
Cl17 0.00004 0.00062 -0.00192
Cl18 0.00038 -0.00064 0.00048
Cl19 0.00130 -0.00031 -0.00130
Cl20 -0.00029 0.00077 -0.00298
Cl21 -0.00573 0.00057 0.00466
Cl22 -0.00367 -0.00120 -0.00382
Cl23 0.00106 0.00045 -0.00159
Cl24 0.00174 0.00011 0.00152
Mn1 -0.00014 -0.00317 -0.00732
Mn2 -0.00122 0.00072 0.00191
Co1 -0.03683 0.01894 -0.06244
Sr1 0.00182 -0.00052 0.00528
Sr2 -0.00139 0.00122 0.00062
Sr3 -0.00727 -0.00266 -0.01004
Sr4 0.00320 0.00182 -0.01009
Sr5 0.00058 0.00129 0.00432
Sr6 -0.00260 -0.00051 0.00249
Eu1 -0.00105 -0.00078 0.00533
Eu2 -0.00066 -0.00012 0.00393
Eu3 0.00052 -0.00001 0.00303

Cl3 moved by 0.01500 0.00001 0.00000
Cl1 0.00001 0.00027 -0.00131
Cl2 -0.00113 -0.00018 0.00020
Cl3 -0.05307 0.00186 0.00295
Cl4 -0.00211 0.00052 -0.00123
Cl5 0.00074 0.00182 -0.00084
Cl6 0.00281 -0.00085 0.00028
Cl7 0.00000 -0.00015 0.00016
Cl8 0.00061 -0.00119 0.00066
Cl9 0.00050 -0.00054 -0.00148
Cl10 -0.00113 0.00086 0.00060
Cl11 0.00095 -0.00086 -0.00149
Cl12 -0.00182 -0.00008 -0.00072
Cl13 -0.00020 0.00059 -0.00049
Cl14 -0.00130 -0.00106 0.00027
Cl15 -0.00139 -0.00095 0.00186
Cl16 -0.00010 0.00052 -0.00084
Cl17 0.00067 0.00121 0.00024
Cl18 0.00078 0.00006 0.00007
Cl19 0.00173 0.00040 0.00009
Cl20 0.03089 0.00083 -0.00153
Cl21 -0.00018 -0.00077 0.00068
Cl22 0.00058 0.00160 0.00011
Cl23 0.00102 -0.00067 0.00066
Cl24 0.00092 0.00031 -0.00018
Mn1 0.00036 -0.00087 -0.00054
Mn2 -0.00103 -0.00035 0.00188
Co1 0.00180 -0.00128 -0.00044
Sr1 0.00854 0.00239 -0.00777
Sr2 -0.00089 -0.00002 -0.00122
Sr3 -0.00187 0.00177 -0.00029
Sr4 0.00012 -0.00022 -0.00062
Sr5 -0.00041 0.00194 0.00142
Sr6 -0.00248 -0.00138 0.00038
Eu1 0.00426 -0.00297 0.00888
Eu2 0.00429 0.00589 0.00226
Eu3 0.00756 -0.00849 -0.00273

Cl3 moved by -0.01500 -0.00001 0.00000
Cl1 0.00081 -0.00003 -0.00098
Cl2 -0.00112 -0.00017 0.00025
Cl3 0.05382 -0.00157 -0.00434
Cl4 0.00183 0.00010 -0.00144
Cl5 0.00070 0.00180 -0.00105
Cl6 0.00030 -0.00037 -0.00174
Cl7 -0.00006 -0.00022 -0.00002
Cl8 0.00059 -0.00119 0.00071
Cl9 0.00026 0.00068 -0.00012
Cl10 0.00052 -0.00153 -0.00011
Cl11 0.00088 -0.00069 -0.00137
Cl12 0.00194 0.00025 -0.00086
Cl13 0.00019 0.00090 -0.00049
Cl14 0.00084 0.00099 0.00073
Cl15 -0.00138 -0.00094 0.00184
Cl16 -0.00009 0.00049 -0.00059
Cl17 -0.00031 0.00010 -0.00135
Cl18 -0.00053 -0.00068 0.00136
Cl19 0.00053 -0.00060 0.00126
Cl20 -0.03145 0.00079 -0.00123
Cl21 -0.00018 -0.00070 0.00069
Cl22 0.00061 0.00155 0.00015
Cl23 -0.00019 0.00061 -0.00009
Cl24 0.00098 0.00026 -0.00034
Mn1 0.00040 -0.00093 -0.00039
Mn2 -0.00127 -0.00053 0.00220
Co1 0.00186 -0.00123 -0.00058
Sr1 -0.00718 -0.00278 0.01145
Sr2 -0.00073 -0.00004 0.00016
Sr3 -0.00201 0.00191 -0.00050
Sr4 0.00018 -0.00054 -0.00018
Sr5 -0.00016 0.00163 0.00009
Sr6 -0.00242 -0.00089 -0.00020
Eu1 -0.00664 0.00129 -0.00475
Eu2 -0.00561 -0.00591 -0.00043
Eu3 -0.00586 0.00817 0.00217

Cl3 moved by 0.00606 0.01372 -0.00004
Cl1 0.00008 -0.00010 -0.00157
Cl2 -0.00115 -0.00021 0.00020
Cl3 -0.02013 -0.04764 0.00160
Cl4 -0.00065 0.00215 0.00489
Cl5 0.00069 0.00175 -0.00091
Cl6 0.00147 -0.00052 -0.00104
Cl7 -0.00016 0.00004 0.00044
Cl8 0.00061 -0.00112 0.00071
Cl9 0.00094 0.00101 -0.00108
Cl10 0.00056 0.01213 -0.00478
Cl11 0.00093 -0.00047 -0.00135
Cl12 -0.00078 0.00065 0.00494
Cl13 -0.00006 0.00054 -0.00081
Cl14 -0.00150 0.01207 -0.00544
Cl15 -0.00140 -0.00092 0.00184
Cl16 -0.00014 0.00058 -0.00072
Cl17 -0.00010 0.00193 -0.00044
Cl18 0.00062 -0.00005 0.00002
Cl19 0.00077 0.00041 0.00075
Cl20 0.01224 -0.00326 -0.00142
Cl21 -0.00016 -0.00080 0.00070
Cl22 0.00064 0.00148 0.00017
Cl23 0.00112 -0.00015 0.00055
Cl24 0.00096 0.00039 -0.00027
Mn1 0.00049 -0.00090 -0.00056
Mn2 -0.00108 -0.00051 0.00225
Co1 0.00183 -0.00127 -0.00054
Sr1 0.00640 0.00479 -0.00533
Sr2 0.00028 -0.00126 0.00002
Sr3 -0.00193 0.00170 -0.00016
Sr4 -0.00032 0.00027 -0.00099
Sr5 -0.00132 0.00069 0.00166
Sr6 -0.00199 -0.00071 -0.00034
Eu1 -0.00046 0.00194 0.00287
Eu2 0.00469 0.00912 0.00292
Eu3 -0.00199 0.00624 0.00118

Cl3 moved by -0.00606 -0.01372 0.00004
Cl1 0.00073 0.00034 -0.00073
Cl2 -0.00110 -0.00013 0.00025
Cl3 0.01988 0.04698 -0.00363
Cl4 0.00036 -0.00150 -0.00745
Cl5 0.00074 0.00187 -0.00096
Cl6 0.00166 -0.00070 -0.00040
Cl7 0.00009 -0.00040 -0.00029
Cl8 0.00060 -0.00125 0.00067
Cl9 -0.00016 -0.00087 -0.00053
Cl10 -0.00111 -0.01306 0.00549
Cl11 0.00090 -0.00109 -0.00151
Cl12 0.00093 -0.00048 -0.00660
Cl13 0.00004 0.00094 -0.00016
Cl14 0.00100 -0.01179 0.00623
Cl15 -0.00138 -0.00096 0.00187
Cl16 -0.00005 0.00043 -0.00071
Cl17 0.00046 -0.00061 -0.00068
Cl18 -0.00036 -0.00056 0.00141
Cl19 0.00148 -0.00059 0.00060
Cl20 -0.01280 0.00485 -0.00132
Cl21 -0.00020 -0.00067 0.00067
Cl22 0.00055 0.00166 0.00009
Cl23 -0.00028 0.00007 0.00003
Cl24 0.00094 0.00018 -0.00025
Mn1 0.00026 -0.00090 -0.00038
Mn2 -0.00122 -0.00036 0.00182
Co1 0.00182 -0.00123 -0.00048
Sr1 -0.00494 -0.00504 0.00886
Sr2 -0.00191 0.00120 -0.00110
Sr3 -0.00195 0.00198 -0.00063
Sr4 0.00060 -0.00103 0.00019
Sr5 0.00074 0.00289 -0.00012
Sr6 -0.00292 -0.00156 0.00050
Eu1 -0.00166 -0.00377 0.00168
Eu2 -0.00546 -0.00847 -0.00082
Eu3 0.00372 -0.00636 -0.00168

Cl3 moved by 0.00283 0.00093 0.01470
Cl1 0.00055 -0.00023 0.00019
Cl2 -0.00084 -0.00035 0.00170
Cl3 -0.00545 -0.00192 -0.05425
Cl4 -0.00024 0.00747 0.00884
Cl5 0.00120 0.00157 0.00074
Cl6 0.00302 -0.00108 0.00177
Cl7 -0.00047 0.00002 0.00190
Cl8 0.00030 -0.00085 0.00168
Cl9 0.00111 0.00000 -0.00296
Cl10 -0.00015 -0.00510 -0.00013
Cl11 0.00067 -0.00028 -0.00023
Cl12 -0.00001 0.00588 0.01064
Cl13 0.00015 0.00043 0.00056
Cl14 -0.00088 -0.00536 0.00000
Cl15 -0.00188 -0.00119 0.00338
Cl16 -0.00039 0.00040 0.00050
Cl17 -0.00060 0.00064 -0.00276
Cl18 -0.00033 -0.00075 0.00232
Cl19 0.00158 0.00012 0.00042
Cl20 0.00549 0.00052 -0.00770
Cl21 0.00005 -0.00059 0.00176
Cl22 0.00094 0.00185 0.00114
Cl23 0.00000 0.00022 0.00029
Cl24 0.00104 0.00026 0.00099
Mn1 0.00039 -0.00099 -0.00322
Mn2 -0.00085 -0.00057 -0.00064
Co1 0.00173 -0.00148 -0.00299
Sr1 -0.00566 -0.00259 0.01505
Sr2 -0.00031 -0.00095 -0.00153
Sr3 -0.00195 0.00193 -0.00301
Sr4 -0.00057 -0.00027 -0.00355
Sr5 -0.00088 0.00085 0.00004
Sr6 -0.00164 -0.00099 -0.00280
Eu1 0.00413 -0.00327 0.01468
Eu2 0.00208 0.00382 0.00933
Eu3 -0.00130 0.00286 0.00776

Cl3 moved by -0.00283 -0.00093 -0.01470
Cl1 0.00026 0.00048 -0.00250
Cl2 -0.00141 0.00001 -0.00127
Cl3 0.00737 0.00179 0.05329
Cl4 -0.00006 -0.00659 -0.01116
Cl5 0.00023 0.00206 -0.00263
Cl6 0.00007 -0.00013 -0.00326
Cl7 0.00041 -0.00038 -0.00175
Cl8 0.00090 -0.00152 -0.00031
Cl9 -0.00034 0.00014 0.00139
Cl10 -0.00050 0.00433 0.00061
Cl11 0.00116 -0.00128 -0.00264
Cl12 0.00013 -0.00594 -0.01264
Cl13 -0.00016 0.00106 -0.00153
Cl14 0.00040 0.00541 0.00101
Cl15 -0.00089 -0.00070 0.00032
Cl16 0.00020 0.00061 -0.00193
Cl17 0.00096 0.00067 0.00163
Cl18 0.00058 0.00014 -0.00089
Cl19 0.00066 -0.00032 0.00095
Cl20 -0.00612 0.00108 0.00495
Cl21 -0.00041 -0.00088 -0.00040
Cl22 0.00025 0.00130 -0.00088
Cl23 0.00083 -0.00029 0.00027
Cl24 0.00087 0.00032 -0.00152
Mn1 0.00037 -0.00080 0.00229
Mn2 -0.00145 -0.00030 0.00472
Co1 0.00193 -0.00103 0.00198
Sr1 0.00680 0.00216 -0.01133
Sr2 -0.00129 0.00087 0.00050
Sr3 -0.00192 0.00175 0.00224
Sr4 0.00085 -0.00049 0.00276
Sr5 0.00032 0.00274 0.00144
Sr6 -0.00328 -0.00128 0.00298
Eu1 -0.00693 0.00179 -0.01100
Eu2 -0.00351 -0.00403 -0.00759
Eu3 0.00276 -0.00276 -0.00815

Cl4 moved by 0.01500 0.00001 0.00000
Cl1 -0.00106 -0.00020 -0.00151
Cl2 -0.00135 -0.00037 0.00032
Cl3 -0.00159 0.00046 -0.00037
Cl4 -0.05285 0.00418 0.00793
Cl5 0.00072 0.00186 -0.00103
Cl6 0.00156 -0.00066 -0.00084
Cl7 -0.00175 -0.00079 -0.00144
Cl8 0.00069 -0.00129 0.00055
Cl9 0.00147 0.00062 -0.00192
Cl10 0.00022 0.00017 0.00118
Cl11 0.00093 -0.00078 -0.00151
Cl12 0.00011 0.00014 -0.00082
Cl13 -0.00002 0.00073 -0.00057
Cl14 -0.00056 0.00015 0.00037
Cl15 -0.00139 -0.00091 0.00167
Cl16 -0.00008 0.00051 -0.00079
Cl17 -0.00112 0.00108 -0.00014
Cl18 0.00009 -0.00098 0.00008
Cl19 0.00109 -0.00006 0.00070
Cl20 0.00027 0.00022 -0.00095
Cl21 0.00059 -0.00074 0.00111
Cl22 0.00058 0.00156 0.00009
Cl23 0.03162 -0.00019 0.00013
Cl24 0.00163 0.00078 -0.00073
Mn1 0.00025 -0.00110 -0.00012
Mn2 -0.00118 -0.00045 0.00224
Co1 0.00178 -0.00115 -0.00043
Sr1 0.00528 0.00436 0.00253
Sr2 0.00740 -0.00946 -0.00348
Sr3 -0.00188 0.00194 0.00010
Sr4 0.00451 -0.00201 0.00467
Sr5 -0.00017 0.00169 0.00105
Sr6 -0.00246 -0.00112 0.00018
Eu1 -0.00117 -0.00065 0.00210
Eu2 0.00725 0.00256 -0.00956
Eu3 0.00062 -0.00010 -0.00089

Cl4 moved by -0.01500 -0.00001 0.00000
Cl1 0.00188 0.00053 -0.00082
Cl2 -0.00091 0.00002 0.00013
Cl3 0.00235 -0.00018 -0.00092
Cl4 0.05253 -0.00370 -0.01041
Cl5 0.00071 0.00177 -0.00086
Cl6 0.00156 -0.00056 -0.00062
Cl7 0.00172 0.00040 0.00151
Cl8 0.00051 -0.00109 0.00082
Cl9 -0.00070 -0.00047 0.00032
Cl10 -0.00084 -0.00092 -0.00066
Cl11 0.00090 -0.00078 -0.00135
Cl12 0.00002 0.00000 -0.00084
Cl13 0.00000 0.00076 -0.00040
Cl14 0.00009 -0.00013 0.00059
Cl15 -0.00139 -0.00098 0.00202
Cl16 -0.00011 0.00050 -0.00064
Cl17 0.00148 0.00014 -0.00094
Cl18 0.00018 0.00036 0.00135
Cl19 0.00116 -0.00013 0.00065
Cl20 -0.00088 0.00137 -0.00180
Cl21 -0.00094 -0.00073 0.00026
Cl22 0.00061 0.00158 0.00017
Cl23 -0.03070 0.00008 0.00045
Cl24 0.00027 -0.00020 0.00021
Mn1 0.00049 -0.00070 -0.00081
Mn2 -0.00112 -0.00042 0.00183
Co1 0.00188 -0.00135 -0.00059
Sr1 -0.00386 -0.00492 0.00059
Sr2 -0.00933 0.00990 0.00258
Sr3 -0.00199 0.00174 -0.00089
Sr4 -0.00403 0.00113 -0.00517
Sr5 -0.00040 0.00190 0.00047
Sr6 -0.00245 -0.00115 0.00000
Eu1 -0.00097 -0.00119 0.00243
Eu2 -0.00852 -0.00280 0.01078
Eu3 0.00083 0.00022 0.00048

Cl4 moved by 0.00606 0.01372 -0.00004
Cl1 -0.00025 0.01172 -0.00729
Cl2 -0.00128 -0.00023 -0.00022
Cl3 -0.00022 0.00200 0.00580
Cl4 -0.01737 -0.04463 0.00542
Cl5 0.00072 0.00174 -0.00084
Cl6 0.00162 -0.00067 -0.00075
Cl7 -0.00167 -0.00063 0.00399
Cl8 0.00066 -0.00087 0.00073
Cl9 0.00116 0.00051 -0.00181
Cl10 -0.00066 0.00093 0.00042
Cl11 0.00092 -0.00074 -0.00146
Cl12 0.00003 0.00039 -0.00055
Cl13 -0.00004 0.00069 -0.00056
Cl14 -0.00050 -0.00024 0.00011
Cl15 -0.00142 -0.00086 0.00182
Cl16 -0.00009 0.00054 -0.00082
Cl17 0.00016 0.01257 -0.00624
Cl18 0.00059 0.00079 0.00063
Cl19 0.00115 0.00001 0.00061
Cl20 0.00041 0.00082 -0.00105
Cl21 -0.00039 -0.00090 0.00039
Cl22 0.00057 0.00153 0.00005
Cl23 0.01275 -0.00427 0.00023
Cl24 0.00069 0.00090 -0.00018
Mn1 0.00111 -0.00070 -0.00088
Mn2 -0.00118 -0.00043 0.00211
Co1 0.00200 -0.00139 -0.00024
Sr1 0.00441 0.00643 0.00235
Sr2 -0.00474 0.00750 0.00106
Sr3 -0.00292 0.00095 0.00054
Sr4 0.00105 0.00257 0.00026
Sr5 -0.00026 0.00163 0.00113
Sr6 -0.00239 -0.00109 0.00013
Eu1 -0.00168 -0.00019 0.00167
Eu2 0.00513 0.00494 -0.00712
Eu3 0.00194 -0.00132 0.00050

Cl4 moved by -0.00606 -0.01372 0.00004
Cl1 0.00109 -0.01175 0.00518
Cl2 -0.00097 -0.00011 0.00066
Cl3 0.00099 -0.00174 -0.00720
Cl4 0.01799 0.04612 -0.00736
Cl5 0.00071 0.00189 -0.00105
Cl6 0.00150 -0.00055 -0.00072
Cl7 0.00160 0.00023 -0.00388
Cl8 0.00054 -0.00151 0.00064
Cl9 -0.00039 -0.00037 0.00021
Cl10 0.00004 -0.00170 0.00011
Cl11 0.00091 -0.00082 -0.00140
Cl12 0.00010 -0.00026 -0.00112
Cl13 0.00002 0.00080 -0.00041
Cl14 0.00003 0.00025 0.00085
Cl15 -0.00136 -0.00102 0.00187
Cl16 -0.00010 0.00047 -0.00061
Cl17 0.00013 -0.01107 0.00495
Cl18 -0.00034 -0.00140 0.00081
Cl19 0.00111 -0.00020 0.00074
Cl20 -0.00102 0.00079 -0.00170
Cl21 0.00003 -0.00058 0.00097
Cl22 0.00062 0.00162 0.00021
Cl23 -0.01197 0.00420 0.00034
Cl24 0.00122 -0.00034 -0.00033
Mn1 -0.00037 -0.00109 -0.00005
Mn2 -0.00112 -0.00044 0.00197
Co1 0.00166 -0.00111 -0.00076
Sr1 -0.00346 -0.00758 0.00054
Sr2 0.00284 -0.00734 -0.00204
Sr3 -0.00094 0.00273 -0.00134
Sr4 -0.00078 -0.00334 -0.00107
Sr5 -0.00032 0.00196 0.00039
Sr6 -0.00252 -0.00118 0.00006
Eu1 -0.00045 -0.00165 0.00286
Eu2 -0.00649 -0.00534 0.00851
Eu3 -0.00048 0.00145 -0.00088

Cl4 moved by 0.00283 0.00093 0.01470
Cl1 -0.00040 -0.00558 -0.00177
Cl2 -0.00112 -0.00068 0.00149
Cl3 0.00013 0.00679 0.00923
Cl4 -0.00135 0.00078 -0.05344
Cl5 0.00127 0.00150 0.00094
Cl6 0.00163 -0.00058 0.00090
Cl7 -0.00265 0.00445 0.01188
Cl8 0.00024 -0.00019 0.00190
Cl9 -0.00042 -0.00054 0.00130
Cl10 -0.00107 -0.00039 -0.00199
Cl11 0.00069 -0.00061 -0.00026
Cl12 -0.00004 0.00030 0.00103
Cl13 0.00024 0.00076 0.00103
Cl14 -0.00020 -0.00028 0.00166
Cl15 -0.00183 -0.00105 0.00318
Cl16 -0.00041 0.00030 0.00085
Cl17 0.00019 -0.00462 -0.00102
Cl18 0.00074 -0.00035 -0.00134
Cl19 0.00113 -0.00013 0.00193
Cl20 -0.00064 0.00094 -0.00134
Cl21 0.00086 -0.00098 0.00210
Cl22 0.00091 0.00194 0.00115
Cl23 0.00632 -0.00038 -0.00621
Cl24 0.00130 0.00049 -0.00034
Mn1 0.00196 -0.00108 -0.00365
Mn2 -0.00113 -0.00062 -0.00085
Co1 0.00196 -0.00155 -0.00315
Sr1 0.00342 0.00326 0.01015
Sr2 -0.00284 0.00266 0.00759
Sr3 -0.00221 0.00108 -0.00106
Sr4 0.00385 -0.00221 0.01030
Sr5 -0.00042 0.00174 -0.00222
Sr6 -0.00234 -0.00102 -0.00277
Eu1 -0.00187 -0.00082 -0.00108
Eu2 -0.00714 -0.00256 0.01499
Eu3 0.00127 -0.00079 -0.00117

Cl4 moved by -0.00283 -0.00093 -0.01470
Cl1 0.00122 0.00580 -0.00058
Cl2 -0.00114 0.00033 -0.00105
Cl3 0.00065 -0.00676 -0.01087
Cl4 0.00006 0.00021 0.05063
Cl5 0.00016 0.00212 -0.00282
Cl6 0.00149 -0.00064 -0.00236
Cl7 0.00252 -0.00467 -0.01139
Cl8 0.00096 -0.00218 -0.00052
Cl9 0.00119 0.00069 -0.00290
Cl10 0.00045 -0.00036 0.00254
Cl11 0.00114 -0.00095 -0.00260
Cl12 0.00017 -0.00017 -0.00269
Cl13 -0.00026 0.00073 -0.00199
Cl14 -0.00026 0.00030 -0.00069
Cl15 -0.00094 -0.00083 0.00052
Cl16 0.00021 0.00071 -0.00228
Cl17 0.00020 0.00594 -0.00004
Cl18 -0.00048 -0.00027 0.00274
Cl19 0.00112 -0.00006 -0.00057
Cl20 0.00004 0.00065 -0.00138
Cl21 -0.00120 -0.00050 -0.00072
Cl22 0.00027 0.00121 -0.00088
Cl23 -0.00547 0.00031 0.00677
Cl24 0.00061 0.00009 -0.00021
Mn1 -0.00118 -0.00072 0.00272
Mn2 -0.00117 -0.00025 0.00491
Co1 0.00171 -0.00096 0.00213
Sr1 -0.00189 -0.00368 -0.00695
Sr2 0.00122 -0.00272 -0.00866
Sr3 -0.00168 0.00260 0.00030
Sr4 -0.00304 0.00114 -0.01035
Sr5 -0.00016 0.00184 0.00373
Sr6 -0.00257 -0.00125 0.00294
Eu1 -0.00025 -0.00102 0.00560
Eu2 0.00615 0.00238 -0.01383
Eu3 0.00016 0.00093 0.00073

Cl5 moved by 0.01500 0.00001 0.00000
Cl1 0.00041 0.00007 -0.00093
Cl2 -0.00118 -0.00285 -0.00294
Cl3 0.00040 0.00008 -0.00018
Cl4 -0.00014 0.00034 -0.00073
Cl5 -0.04341 -0.00375 -0.02309
Cl6 -0.00048 -0.00008 0.00772
Cl7 -0.00094 -0.00034 0.00061
Cl8 -0.00077 -0.00328 0.00025
Cl9 0.00044 0.00041 -0.00004
Cl10 -0.00030 -0.00038 0.00077
Cl11 0.00096 0.00264 -0.00041
Cl12 0.00049 0.00020 -0.00089
Cl13 0.00148 0.00040 -0.00077
Cl14 -0.00023 0.00006 0.00090
Cl15 0.00818 -0.00123 -0.00196
Cl16 0.00007 0.00010 -0.00098
Cl17 0.00019 0.00066 -0.00004
Cl18 0.00015 -0.00008 0.00135
Cl19 0.00088 -0.00033 0.00076
Cl20 -0.00031 0.00076 -0.00089
Cl21 0.00331 0.00318 0.00460
Cl22 0.01354 -0.00237 0.00052
Cl23 0.00042 -0.00005 0.00083
Cl24 0.00130 -0.00008 0.00006
Mn1 0.00977 -0.00256 0.01243
Mn2 0.00669 0.00458 0.00727
Co1 0.00113 0.00046 0.00160
Sr1 0.00088 -0.00015 0.00059
Sr2 -0.00084 0.00001 -0.00160
Sr3 -0.00088 0.00103 -0.00016
Sr4 -0.00074 -0.00050 -0.00129
Sr5 0.00054 0.00106 0.00047
Sr6 0.00092 0.00280 -0.00364
Eu1 -0.00191 -0.00059 0.00098
Eu2 -0.00071 -0.00019 -0.00023
Eu3 0.00069 -0.00004 -0.00101

Cl5 moved by -0.01500 -0.00001 0.00000
Cl1 0.00041 0.00017 -0.00137
Cl2 -0.00112 0.00251 0.00338
Cl3 0.00036 0.00015 -0.00118
Cl4 -0.00014 0.00033 -0.00186
Cl5 0.04411 0.00675 0.02119
Cl6 0.00352 -0.00113 -0.00919
Cl7 0.00086 -0.00003 -0.00044
Cl8 0.00197 0.00081 0.00115
Cl9 0.00032 -0.00027 -0.00155
Cl10 -0.00032 -0.00037 -0.00024
Cl11 0.00086 -0.00417 -0.00244
Cl12 -0.00036 -0.00006 -0.00078
Cl13 -0.00150 0.00108 -0.00018
Cl14 -0.00024 -0.00004 0.00006
Cl15 -0.01093 -0.00057 0.00559
Cl16 -0.00028 0.00091 -0.00045
Cl17 0.00017 0.00065 -0.00107
Cl18 0.00011 -0.00054 0.00007
Cl19 0.00137 0.00014 0.00059
Cl20 -0.00029 0.00084 -0.00185
Cl21 -0.00369 -0.00469 -0.00330
Cl22 -0.01223 0.00533 -0.00020
Cl23 0.00041 -0.00002 -0.00025
Cl24 0.00060 0.00065 -0.00058
Mn1 -0.00932 0.00104 -0.01415
Mn2 -0.00795 -0.00484 -0.00255
Co1 0.00256 -0.00293 -0.00256
Sr1 0.00075 -0.00008 0.00261
Sr2 -0.00078 -0.00007 0.00053
Sr3 -0.00298 0.00264 -0.00061
Sr4 0.00103 -0.00026 0.00049
Sr5 -0.00112 0.00253 0.00104
Sr6 -0.00584 -0.00517 0.00393
Eu1 -0.00022 -0.00125 0.00353
Eu2 -0.00083 -0.00021 0.00196
Eu3 0.00076 0.00017 0.00060

Cl5 moved by 0.00606 0.01372 -0.00004
Cl1 0.00050 0.00026 -0.00095
Cl2 -0.00399 0.00383 0.00452
Cl3 0.00039 0.00004 -0.00071
Cl4 -0.00009 0.00025 -0.00136
Cl5 -0.02204 -0.03796 0.00450
Cl6 0.00053 -0.00247 0.00497
Cl7 0.00010 -0.00032 -0.00112
Cl8 0.00026 0.01133 -0.00467
Cl9 0.00041 0.00026 -0.00069
Cl10 -0.00032 -0.00034 0.00025
Cl11 0.00163 0.00503 0.00114
Cl12 0.00108 0.00047 -0.00193
Cl13 0.00095 0.00022 -0.00009
Cl14 -0.00026 0.00009 0.00055
Cl15 0.00280 0.00013 -0.00062
Cl16 -0.00146 0.00284 -0.00140
Cl17 0.00018 0.00068 -0.00058
Cl18 0.00014 -0.00001 0.00073
Cl19 0.00078 -0.00013 0.00017
Cl20 -0.00030 0.00074 -0.00138
Cl21 0.00253 0.00157 0.00385
Cl22 0.00563 0.00036 -0.00007
Cl23 0.00039 -0.00009 0.00030
Cl24 0.00097 0.00007 -0.00065
Mn1 -0.00078 0.00332 -0.00417
Mn2 0.00819 0.00835 0.00450
Co1 0.00438 -0.00435 -0.00198
Sr1 0.00080 -0.00009 0.00158
Sr2 -0.00072 -0.00018 -0.00022
Sr3 -0.00270 0.00002 0.00050
Sr4 -0.00020 0.00031 -0.00103
Sr5 0.00056 0.00091 0.00022
Sr6 0.00119 0.00556 -0.00709
Eu1 -0.00147 -0.00042 0.00193
Eu2 -0.00077 -0.00018 0.00084
Eu3 0.00074 -0.00009 0.00006

Cl5 moved by -0.00606 -0.01372 0.00004
Cl1 0.00031 -0.00002 -0.00134
Cl2 0.00178 -0.00419 -0.00416
Cl3 0.00036 0.00020 -0.00065
Cl4 -0.00018 0.00043 -0.00122
Cl5 0.02276 0.04139 -0.00727
Cl6 0.00257 0.00124 -0.00648
Cl7 -0.00018 -0.00005 0.00130
Cl8 0.00090 -0.01344 0.00585
Cl9 0.00035 -0.00012 -0.00090
Cl10 -0.00030 -0.00041 0.00028
Cl11 0.00023 -0.00650 -0.00396
Cl12 -0.00097 -0.00034 0.00030
Cl13 -0.00096 0.00127 -0.00089
Cl14 -0.00020 -0.00007 0.00042
Cl15 -0.00545 -0.00202 0.00426
Cl16 0.00130 -0.00187 -0.00003
Cl17 0.00018 0.00063 -0.00052
Cl18 0.00012 -0.00061 0.00070
Cl19 0.00148 -0.00006 0.00119
Cl20 -0.00030 0.00086 -0.00135
Cl21 -0.00291 -0.00303 -0.00254
Cl22 -0.00455 0.00279 0.00032
Cl23 0.00044 0.00003 0.00028
Cl24 0.00094 0.00049 0.00014
Mn1 0.00156 -0.00521 0.00334
Mn2 -0.00963 -0.00895 0.00011
Co1 -0.00073 0.00185 0.00100
Sr1 0.00084 -0.00014 0.00161
Sr2 -0.00091 0.00012 -0.00087
Sr3 -0.00118 0.00367 -0.00128
Sr4 0.00048 -0.00108 0.00022
Sr5 -0.00113 0.00269 0.00128
Sr6 -0.00628 -0.00813 0.00781
Eu1 -0.00066 -0.00143 0.00258
Eu2 -0.00077 -0.00021 0.00088
Eu3 0.00071 0.00023 -0.00049

Cl5 moved by 0.00283 0.00093 0.01470
Cl1 0.00058 0.00007 0.00023
Cl2 -0.00380 0.00524 0.00267
Cl3 0.00048 0.00009 0.00107
Cl4 -0.00022 0.00048 0.00067
Cl5 -0.02912 0.01358 -0.08134
Cl6 0.00531 0.00198 0.02225
Cl7 -0.00213 -0.00144 0.00542
Cl8 -0.00001 -0.01116 0.00025
Cl9 0.00037 0.00076 0.00120
Cl10 -0.00025 -0.00039 0.00197
Cl11 0.00118 0.00153 -0.00212
Cl12 -0.00062 -0.00019 0.00085
Cl13 -0.00047 0.00100 -0.00045
Cl14 -0.00005 0.00012 0.00179
Cl15 0.00414 -0.00192 -0.00258
Cl16 0.00131 -0.00056 -0.00314
Cl17 0.00022 0.00062 0.00110
Cl18 0.00008 -0.00026 0.00233
Cl19 0.00116 -0.00076 0.00167
Cl20 -0.00038 0.00074 0.00025
Cl21 0.00435 0.00424 0.00480
Cl22 0.00490 -0.00180 -0.00259
Cl23 0.00043 -0.00003 0.00196
Cl24 0.00139 -0.00011 0.00077
Mn1 0.01444 -0.00741 0.02433
Mn2 0.00363 0.00169 0.01341
Co1 0.00103 0.00112 0.00776
Sr1 0.00083 -0.00020 -0.00173
Sr2 -0.00121 0.00022 -0.00428
Sr3 -0.00075 0.00136 -0.00059
Sr4 -0.00006 -0.00094 -0.00339
Sr5 0.00087 -0.00008 0.00022
Sr6 -0.00489 -0.00699 0.01254
Eu1 -0.00268 -0.00042 -0.00154
Eu2 -0.00061 -0.00022 -0.00261
Eu3 0.00061 0.00003 -0.00322

Cl5 moved by -0.00283 -0.00093 -0.01470
Cl1 0.00023 0.00017 -0.00252
Cl2 0.00161 -0.00570 -0.00227
Cl3 0.00027 0.00014 -0.00243
Cl4 -0.00006 0.00019 -0.00328
Cl5 0.03146 -0.01069 0.08021
Cl6 -0.00206 -0.00310 -0.02296
Cl7 0.00211 0.00111 -0.00539
Cl8 0.00121 0.00885 0.00118
Cl9 0.00040 -0.00061 -0.00280
Cl10 -0.00037 -0.00036 -0.00145
Cl11 0.00065 -0.00308 -0.00074
Cl12 0.00074 0.00033 -0.00252
Cl13 0.00045 0.00049 -0.00054
Cl14 -0.00041 -0.00010 -0.00084
Cl15 -0.00697 0.00003 0.00634
Cl16 -0.00151 0.00158 0.00169
Cl17 0.00014 0.00069 -0.00222
Cl18 0.00018 -0.00036 -0.00091
Cl19 0.00109 0.00057 -0.00033
Cl20 -0.00022 0.00085 -0.00299
Cl21 -0.00481 -0.00582 -0.00353
Cl22 -0.00369 0.00496 0.00283
Cl23 0.00040 -0.00004 -0.00139
Cl24 0.00052 0.00068 -0.00128
Mn1 -0.01515 0.00644 -0.02725
Mn2 -0.00522 -0.00222 -0.00908
Co1 0.00266 -0.00366 -0.00882
Sr1 0.00080 -0.00003 0.00495
Sr2 -0.00041 -0.00029 0.00323
Sr3 -0.00314 0.00233 -0.00023
Sr4 0.00035 0.00019 0.00259
Sr5 -0.00143 0.00366 0.00133
Sr6 -0.00027 0.00429 -0.01191
Eu1 0.00053 -0.00141 0.00608
Eu2 -0.00092 -0.00018 0.00434
Eu3 0.00083 0.00010 0.00283

Cl6 moved by 0.01500 0.00001 0.00000
Cl1 0.00041 0.00012 -0.00112
Cl2 -0.00119 -0.00006 0.00033
Cl3 0.00164 -0.00054 0.00063
Cl4 -0.00014 0.00041 -0.00123
Cl5 -0.00124 0.00159 0.00326
Cl6 -0.05505 -0.01039 -0.01637
Cl7 -0.00007 -0.00022 0.00020
Cl8 0.00054 -0.00130 0.00070
Cl9 -0.00159 -0.00013 -0.00074
Cl10 -0.00027 -0.00047 0.00020
Cl11 -0.00057 0.00571 -0.00249
Cl12 0.00070 -0.00037 -0.00156
Cl13 0.02902 0.00252 0.00183
Cl14 0.00042 0.00056 0.00016
Cl15 -0.00105 -0.00082 0.00150
Cl16 -0.00061 0.00063 -0.00002
Cl17 0.00014 0.00063 -0.00064
Cl18 0.00012 -0.00033 0.00072
Cl19 -0.00071 -0.00077 0.00067
Cl20 -0.00065 0.00066 -0.00134
Cl21 -0.00012 -0.00073 0.00059
Cl22 0.00235 0.00006 -0.00059
Cl23 0.00041 -0.00002 0.00029
Cl24 0.00097 0.00027 -0.00032
Mn1 -0.00030 -0.00066 -0.00073
Mn2 0.00607 0.00081 -0.00632
Co1 0.00259 -0.00081 -0.00053
Sr1 0.00096 -0.00001 0.00142
Sr2 -0.00083 -0.00006 -0.00054
Sr3 -0.00189 0.00177 -0.00035
Sr4 0.00019 -0.00037 -0.00046
Sr5 0.00267 -0.00308 -0.00033
Sr6 0.00570 0.00958 0.00480
Eu1 0.01173 -0.00397 0.01647
Eu2 -0.00091 -0.00046 0.00122
Eu3 0.00058 0.00023 0.00062

Cl6 moved by -0.01500 -0.00001 0.00000
Cl1 0.00040 0.00012 -0.00117
Cl2 -0.00106 -0.00028 0.00011
Cl3 -0.00087 0.00077 -0.00198
Cl4 -0.00013 0.00027 -0.00136
Cl5 0.00276 0.00204 -0.00506
Cl6 0.05757 0.00932 0.01507
Cl7 0.00001 -0.00015 -0.00005
Cl8 0.00067 -0.00108 0.00068
Cl9 0.00235 0.00022 -0.00093
Cl10 -0.00035 -0.00028 0.00033
Cl11 0.00234 -0.00739 -0.00033
Cl12 -0.00058 0.00050 -0.00009
Cl13 -0.02884 -0.00090 -0.00288
Cl14 -0.00088 -0.00053 0.00080
Cl15 -0.00172 -0.00107 0.00220
Cl16 0.00042 0.00038 -0.00142
Cl17 0.00022 0.00068 -0.00047
Cl18 0.00014 -0.00029 0.00071
Cl19 0.00296 0.00069 0.00064
Cl20 0.00005 0.00093 -0.00140
Cl21 -0.00024 -0.00074 0.00078
Cl22 -0.00115 0.00306 0.00083
Cl23 0.00042 -0.00005 0.00029
Cl24 0.00094 0.00030 -0.00020
Mn1 0.00105 -0.00113 -0.00022
Mn2 -0.00803 -0.00149 0.00979
Co1 0.00107 -0.00169 -0.00047
Sr1 0.00067 -0.00022 0.00178
Sr2 -0.00079 -0.00001 -0.00053
Sr3 -0.00199 0.00191 -0.00044
Sr4 0.00009 -0.00039 -0.00034
Sr5 -0.00337 0.00693 0.00190
Sr6 -0.01087 -0.01236 -0.00484
Eu1 -0.01343 0.00196 -0.01125
Eu2 -0.00064 0.00006 0.00051
Eu3 0.00086 -0.00009 -0.00102

Cl6 moved by 0.00606 0.01372 -0.00004
Cl1 0.00040 0.00015 -0.00112
Cl2 -0.00110 -0.00007 0.00030
Cl3 0.00066 0.00005 -0.00058
Cl4 -0.00018 0.00032 -0.00124
Cl5 0.00039 -0.00033 0.00313
Cl6 -0.02958 -0.06458 -0.00256
Cl7 -0.00008 -0.00025 0.00020
Cl8 0.00041 -0.00145 0.00049
Cl9 -0.00010 0.00293 0.00645
Cl10 -0.00022 -0.00010 0.00054
Cl11 0.00365 0.01852 -0.00942
Cl12 0.00085 0.00085 -0.00136
Cl13 0.01330 -0.00089 0.00031
Cl14 -0.00043 0.00063 0.00045
Cl15 -0.00091 -0.00095 0.00140
Cl16 -0.00103 0.00159 -0.00049
Cl17 0.00014 0.00073 -0.00064
Cl18 0.00013 -0.00030 0.00070
Cl19 -0.00076 0.01493 -0.00642
Cl20 -0.00034 0.00049 -0.00159
Cl21 -0.00014 -0.00065 0.00075
Cl22 0.00105 0.00145 0.00072
Cl23 0.00042 -0.00008 0.00027
Cl24 0.00097 0.00024 -0.00034
Mn1 -0.00033 -0.00041 -0.00093
Mn2 0.00430 0.00410 -0.00392
Co1 0.00260 -0.00183 -0.00051
Sr1 0.00091 -0.00018 0.00173
Sr2 -0.00088 -0.00002 -0.00058
Sr3 -0.00192 0.00172 -0.00017
Sr4 0.00016 -0.00037 -0.00046
Sr5 -0.00231 0.00784 0.00098
Sr6 0.01029 0.01610 0.00802
Eu1 0.00068 0.00065 0.00410
Eu2 -0.00028 0.00025 0.00051
Eu3 -0.00067 -0.00111 0.00122

Cl6 moved by -0.00606 -0.01372 0.00004
Cl1 0.00041 0.00009 -0.00118
Cl2 -0.00115 -0.00027 0.00014
Cl3 0.00009 0.00020 -0.00080
Cl4 -0.00009 0.00035 -0.00136
Cl5 0.00109 0.00399 -0.00493
Cl6 0.03378 0.06436 0.00211
Cl7 0.00002 -0.00011 -0.00006
Cl8 0.00079 -0.00093 0.00088
Cl9 0.00083 -0.00281 -0.00797
Cl10 -0.00040 -0.00065 -0.00001
Cl11 -0.00179 -0.01972 0.00628
Cl12 -0.00074 -0.00072 -0.00027
Cl13 -0.01322 0.00232 -0.00129
Cl14 -0.00004 -0.00063 0.00051
Cl15 -0.00186 -0.00094 0.00231
Cl16 0.00085 -0.00060 -0.00095
Cl17 0.00023 0.00058 -0.00047
Cl18 0.00013 -0.00031 0.00072
Cl19 0.00307 -0.01549 0.00801
Cl20 -0.00026 0.00111 -0.00115
Cl21 -0.00022 -0.00082 0.00061
Cl22 0.00010 0.00173 -0.00047
Cl23 0.00041 0.00001 0.00030
Cl24 0.00093 0.00033 -0.00019
Mn1 0.00108 -0.00138 -0.00001
Mn2 -0.00641 -0.00497 0.00760
Co1 0.00107 -0.00068 -0.00048
Sr1 0.00072 -0.00006 0.00149
Sr2 -0.00074 -0.00005 -0.00048
Sr3 -0.00195 0.00196 -0.00060
Sr4 0.00013 -0.00039 -0.00033
Sr5 0.00146 -0.00393 0.00059
Sr6 -0.01627 -0.01965 -0.00854
Eu1 -0.00289 -0.00253 0.00035
Eu2 -0.00125 -0.00064 0.00123
Eu3 0.00213 0.00124 -0.00165

Cl6 moved by 0.00283 0.00093 0.01470
Cl1 0.00050 0.00012 0.00045
Cl2 -0.00107 0.00001 0.00127
Cl3 0.00160 -0.00078 0.00193
Cl4 -0.00025 0.00038 0.00037
Cl5 0.00855 0.00411 0.02049
Cl6 -0.02573 -0.00224 -0.07314
Cl7 -0.00050 -0.00031 0.00195
Cl8 0.00034 -0.00164 0.00105
Cl9 0.00092 0.00812 0.00955
Cl10 -0.00020 -0.00021 0.00211
Cl11 0.00030 -0.00897 -0.00200
Cl12 0.00106 -0.00035 -0.00370
Cl13 0.00239 0.00045 -0.00673
Cl14 0.00029 0.00040 0.00032
Cl15 -0.00162 -0.00148 0.00276
Cl16 -0.00035 0.00134 -0.00244
Cl17 0.00012 0.00060 0.00067
Cl18 0.00018 -0.00029 0.00225
Cl19 0.00098 -0.00770 0.00017
Cl20 -0.00039 0.00048 -0.00017
Cl21 0.00052 -0.00002 0.00211
Cl22 -0.00041 0.00274 0.00062
Cl23 0.00039 -0.00003 0.00186
Cl24 0.00104 0.00025 0.00134
Mn1 -0.00147 0.00047 -0.00494
Mn2 -0.00541 -0.00171 0.01539
Co1 0.00102 -0.00197 -0.00076
Sr1 0.00095 -0.00008 -0.00157
Sr2 -0.00088 -0.00002 -0.00379
Sr3 -0.00183 0.00190 -0.00286
Sr4 0.00008 -0.00053 -0.00352
Sr5 -0.00047 0.00254 0.00803
Sr6 0.00637 0.00947 0.01188
Eu1 0.01293 -0.00407 0.02223
Eu2 -0.00011 -0.00027 -0.00239
Eu3 0.00016 -0.00071 -0.00084

Cl6 moved by -0.00283 -0.00093 -0.01470
Cl1 0.00031 0.00012 -0.00274
Cl2 -0.00118 -0.00036 -0.00082
Cl3 -0.00082 0.00100 -0.00326
Cl4 -0.00003 0.00029 -0.00296
Cl5 -0.00732 -0.00060 -0.02310
Cl6 0.02755 0.00146 0.07174
Cl7 0.00044 -0.00005 -0.00180
Cl8 0.00086 -0.00072 0.00034
Cl9 -0.00014 -0.00773 -0.01085
Cl10 -0.00042 -0.00054 -0.00157
Cl11 0.00153 0.00740 -0.00080
Cl12 -0.00093 0.00047 0.00201
Cl13 -0.00244 0.00101 0.00578
Cl14 -0.00075 -0.00036 0.00062
Cl15 -0.00117 -0.00041 0.00097
Cl16 0.00016 -0.00034 0.00102
Cl17 0.00024 0.00071 -0.00179
Cl18 0.00007 -0.00032 -0.00082
Cl19 0.00128 0.00748 0.00110
Cl20 -0.00021 0.00111 -0.00257
Cl21 -0.00089 -0.00146 -0.00075
Cl22 0.00162 0.00040 -0.00036
Cl23 0.00044 -0.00004 -0.00128
Cl24 0.00086 0.00032 -0.00185
Mn1 0.00225 -0.00230 0.00401
Mn2 0.00378 0.00109 -0.01203
Co1 0.00263 -0.00053 -0.00029
Sr1 0.00068 -0.00015 0.00477
Sr2 -0.00074 -0.00005 0.00271
Sr3 -0.00205 0.00179 0.00206
Sr4 0.00021 -0.00023 0.00271
Sr5 -0.00009 0.00105 -0.00648
Sr6 -0.01154 -0.01212 -0.01171
Eu1 -0.01403 0.00191 -0.01666
Eu2 -0.00142 -0.00013 0.00411
Eu3 0.00127 0.00084 0.00047

Cl7 moved by 0.01500 0.00001 0.00000
Cl1 0.00010 -0.00069 -0.00137
Cl2 -0.00083 -0.00180 0.00204
Cl3 0.00041 -0.00003 -0.00112
Cl4 -0.00189 -0.00068 -0.00349
Cl5 -0.00018 0.00236 -0.00298
Cl6 0.00152 -0.00064 -0.00120
Cl7 -0.05438 0.01746 0.01760
Cl8 -0.00041 -0.00755 -0.00394
Cl9 0.00038 0.00008 -0.00105
Cl10 0.00027 -0.00056 0.00066
Cl11 0.00086 -0.00079 -0.00176
Cl12 0.00009 0.00005 -0.00112
Cl13 -0.00004 0.00072 -0.00070
Cl14 -0.00025 0.00002 0.00021
Cl15 0.00011 -0.00133 0.00261
Cl16 0.00001 0.00059 -0.00076
Cl17 -0.00004 0.00063 -0.00073
Cl18 -0.00001 -0.00075 0.00030
Cl19 0.00113 -0.00008 0.00043
Cl20 -0.00030 0.00078 -0.00164
Cl21 0.00350 0.00315 0.00115
Cl22 0.00070 0.00141 0.00003
Cl23 0.00099 0.00059 -0.00013
Cl24 0.02984 -0.00124 0.00290
Mn1 0.01171 0.00074 -0.01151
Mn2 -0.00054 -0.00021 0.00210
Co1 -0.00011 -0.00050 -0.00081
Sr1 0.00088 0.00018 0.00224
Sr2 0.00402 -0.00154 0.00297
Sr3 -0.00167 -0.00028 -0.00217
Sr4 0.00837 -0.00936 -0.00552
Sr5 -0.00037 0.00186 0.00124
Sr6 -0.00257 -0.00134 0.00068
Eu1 -0.00099 -0.00095 0.00286
Eu2 -0.00108 -0.00045 0.00169
Eu3 0.00078 0.00015 0.00022

Cl7 moved by -0.01500 -0.00001 0.00000
Cl1 0.00071 0.00094 -0.00094
Cl2 -0.00144 0.00148 -0.00161
Cl3 0.00035 0.00027 -0.00023
Cl4 0.00158 0.00138 0.00098
Cl5 0.00161 0.00127 0.00108
Cl6 0.00160 -0.00057 -0.00026
Cl7 0.05499 -0.01747 -0.01801
Cl8 0.00168 0.00512 0.00526
Cl9 0.00038 0.00005 -0.00055
Cl10 -0.00090 -0.00019 -0.00013
Cl11 0.00097 -0.00076 -0.00110
Cl12 0.00004 0.00009 -0.00054
Cl13 0.00002 0.00077 -0.00027
Cl14 -0.00022 -0.00001 0.00075
Cl15 -0.00287 -0.00056 0.00111
Cl16 -0.00020 0.00042 -0.00068
Cl17 0.00041 0.00068 -0.00039
Cl18 0.00028 0.00007 0.00114
Cl19 0.00112 -0.00011 0.00092
Cl20 -0.00030 0.00081 -0.00110
Cl21 -0.00389 -0.00467 0.00024
Cl22 0.00049 0.00173 0.00023
Cl23 -0.00015 -0.00067 0.00069
Cl24 -0.02811 0.00195 -0.00352
Mn1 -0.01192 -0.00259 0.01163
Mn2 -0.00175 -0.00065 0.00197
Co1 0.00377 -0.00198 -0.00019
Sr1 0.00075 -0.00042 0.00097
Sr2 -0.00578 0.00159 -0.00425
Sr3 -0.00209 0.00405 0.00140
Sr4 -0.00765 0.00806 0.00450
Sr5 -0.00020 0.00173 0.00027
Sr6 -0.00235 -0.00094 -0.00051
Eu1 -0.00114 -0.00089 0.00166
Eu2 -0.00044 0.00006 0.00004
Eu3 0.00067 -0.00002 -0.00063

Cl7 moved by 0.00606 0.01372 -0.00004
Cl1 0.00063 0.00105 -0.00096
Cl2 -0.00160 0.00581 -0.00319
Cl3 0.00042 0.00026 -0.00070
Cl4 -0.00138 -0.00025 0.00215
Cl5 0.00021 0.00196 -0.00294
Cl6 0.00151 -0.00068 -0.00104
Cl7 -0.00632 -0.03256 -0.00081
Cl8 -0.00439 0.00755 0.01016
Cl9 0.00035 0.00001 -0.00085
Cl10 -0.00051 -0.00028 -0.00010
Cl11 0.00104 -0.00085 -0.00123
Cl12 0.00007 0.00010 -0.00091
Cl13 0.00001 0.00070 -0.00052
Cl14 -0.00022 -0.00004 0.00041
Cl15 -0.00047 -0.00149 0.00250
Cl16 -0.00036 0.00077 -0.00064
Cl17 0.00024 0.00049 -0.00093
Cl18 -0.00032 0.00688 -0.00238
Cl19 0.00113 -0.00006 0.00061
Cl20 -0.00031 0.00087 -0.00144
Cl21 0.00303 0.00325 -0.00011
Cl22 0.00060 0.00175 0.00002
Cl23 0.00023 0.00014 0.00045
Cl24 0.01123 -0.00267 0.00064
Mn1 0.00482 0.00381 -0.00566
Mn2 -0.00062 0.00011 0.00202
Co1 0.00328 -0.00347 0.00041
Sr1 0.00008 -0.00088 0.00210
Sr2 0.00037 0.00263 -0.00022
Sr3 -0.00418 -0.00040 -0.00203
Sr4 -0.00481 0.00589 0.00060
Sr5 -0.00028 0.00188 0.00080
Sr6 -0.00260 -0.00152 0.00052
Eu1 -0.00104 -0.00093 0.00242
Eu2 -0.00056 0.00016 0.00072
Eu3 0.00077 0.00000 0.00009

Cl7 moved by -0.00606 -0.01372 0.00004
Cl1 0.00020 -0.00081 -0.00134
Cl2 -0.00059 -0.00625 0.00372
Cl3 0.00034 -0.00003 -0.00066
Cl4 0.00111 0.00095 -0.00471
Cl5 0.00122 0.00167 0.00104
Cl6 0.00161 -0.00054 -0.00042
Cl7 0.00596 0.03172 0.00049
Cl8 0.00551 -0.00989 -0.00864
Cl9 0.00042 0.00013 -0.00075
Cl10 -0.00011 -0.00047 0.00063
Cl11 0.00080 -0.00071 -0.00163
Cl12 0.00005 0.00003 -0.00075
Cl13 -0.00002 0.00079 -0.00045
Cl14 -0.00024 0.00005 0.00055
Cl15 -0.00229 -0.00041 0.00121
Cl16 0.00016 0.00023 -0.00078
Cl17 0.00012 0.00082 -0.00018
Cl18 0.00056 -0.00733 0.00371
Cl19 0.00112 -0.00013 0.00075
Cl20 -0.00029 0.00072 -0.00130
Cl21 -0.00346 -0.00476 0.00151
Cl22 0.00059 0.00140 0.00024
Cl23 0.00061 -0.00020 0.00012
Cl24 -0.00918 0.00323 -0.00114
Mn1 -0.00421 -0.00550 0.00492
Mn2 -0.00168 -0.00098 0.00205
Co1 0.00037 0.00096 -0.00144
Sr1 0.00155 0.00064 0.00113
Sr2 -0.00198 -0.00269 -0.00082
Sr3 0.00051 0.00444 0.00133
Sr4 0.00528 -0.00671 -0.00144
Sr5 -0.00029 0.00171 0.00071
Sr6 -0.00232 -0.00076 -0.00034
Eu1 -0.00110 -0.00091 0.00210
Eu2 -0.00097 -0.00055 0.00100
Eu3 0.00068 0.00013 -0.00050

Cl7 moved by 0.00283 0.00093 0.01470
Cl1 0.00091 0.00028 -0.00296
Cl2 -0.00128 -0.00282 -0.00048
Cl3 0.00047 0.00046 0.00103
Cl4 -0.00192 0.00495 0.01001
Cl5 0.00104 0.00039 0.00404
Cl6 0.00168 -0.00053 0.00102
Cl7 0.00871 -0.00834 -0.04927
Cl8 -0.00327 0.01328 0.01088
Cl9 0.00033 0.00011 0.00065
Cl10 0.00056 -0.00090 0.00214
Cl11 0.00081 -0.00066 -0.00038
Cl12 -0.00002 0.00010 0.00062
Cl13 0.00017 0.00077 0.00087
Cl14 -0.00015 0.00001 0.00187
Cl15 -0.00080 -0.00048 0.00209
Cl16 -0.00051 0.00042 0.00066
Cl17 0.00011 0.00022 0.00061
Cl18 -0.00061 -0.00339 -0.00025
Cl19 0.00104 -0.00013 0.00211
Cl20 -0.00046 0.00082 -0.00023
Cl21 -0.00187 -0.00218 -0.00158
Cl22 0.00089 0.00194 0.00069
Cl23 0.00091 0.00025 0.00026
Cl24 0.00398 -0.00036 -0.00633
Mn1 -0.00632 -0.00192 0.01284
Mn2 -0.00188 -0.00080 -0.00057
Co1 0.00343 -0.00326 -0.00196
Sr1 0.00030 -0.00116 0.00079
Sr2 0.00101 -0.00113 0.00748
Sr3 -0.00229 0.00211 0.00673
Sr4 -0.00223 0.00179 0.00720
Sr5 -0.00025 0.00168 -0.00203
Sr6 -0.00215 -0.00071 -0.00263
Eu1 -0.00126 -0.00092 -0.00065
Eu2 0.00011 0.00006 -0.00235
Eu3 0.00086 0.00008 -0.00295

Cl7 moved by -0.00283 -0.00093 -0.01470
Cl1 -0.00010 -0.00003 0.00068
Cl2 -0.00099 0.00245 0.00090
Cl3 0.00029 -0.00023 -0.00240
Cl4 0.00170 -0.00442 -0.01294
Cl5 0.00037 0.00322 -0.00584
Cl6 0.00144 -0.00068 -0.00248
Cl7 -0.00772 0.00747 0.04970
Cl8 0.00437 -0.01535 -0.00932
Cl9 0.00044 0.00003 -0.00225
Cl10 -0.00120 0.00015 -0.00164
Cl11 0.00102 -0.00090 -0.00248
Cl12 0.00015 0.00003 -0.00229
Cl13 -0.00019 0.00072 -0.00185
Cl14 -0.00032 0.00001 -0.00091
Cl15 -0.00194 -0.00139 0.00161
Cl16 0.00032 0.00059 -0.00209
Cl17 0.00026 0.00110 -0.00172
Cl18 0.00086 0.00279 0.00171
Cl19 0.00121 -0.00006 -0.00077
Cl20 -0.00014 0.00077 -0.00251
Cl21 0.00153 0.00073 0.00293
Cl22 0.00030 0.00121 -0.00043
Cl23 -0.00008 -0.00033 0.00034
Cl24 -0.00209 0.00092 0.00587
Mn1 0.00647 0.00009 -0.01340
Mn2 -0.00042 -0.00007 0.00466
Co1 0.00024 0.00075 0.00097
Sr1 0.00134 0.00094 0.00240
Sr2 -0.00303 0.00137 -0.00923
Sr3 -0.00155 0.00165 -0.00749
Sr4 0.00250 -0.00255 -0.00798
Sr5 -0.00032 0.00191 0.00356
Sr6 -0.00276 -0.00156 0.00282
Eu1 -0.00087 -0.00092 0.00519
Eu2 -0.00165 -0.00046 0.00409
Eu3 0.00059 0.00005 0.00255

Cl8 moved by 0.01500 0.00001 0.00000
Cl1 0.00124 0.00065 -0.00211
Cl2 0.00695 -0.00984 0.00534
Cl3 0.00039 0.00012 -0.00099
Cl4 -0.00005 0.00036 -0.00168
Cl5 -0.00066 0.00211 -0.00134
Cl6 0.00149 -0.00079 -0.00097
Cl7 -0.00112 -0.00513 -0.00329
Cl8 -0.06493 0.02801 0.03259
Cl9 0.00036 0.00007 -0.00109
Cl10 -0.00031 -0.00041 -0.00004
Cl11 0.00177 -0.00058 0.00339
Cl12 0.00002 0.00020 -0.00105
Cl13 0.00010 0.00078 -0.00077
Cl14 -0.00025 0.00001 0.00017
Cl15 0.01148 -0.00088 -0.00002
Cl16 0.00197 -0.00097 -0.00459
Cl17 0.00016 0.00060 -0.00093
Cl18 -0.00025 -0.00006 -0.00027
Cl19 0.00118 -0.00020 0.00004
Cl20 -0.00029 0.00079 -0.00170
Cl21 0.00111 0.00426 0.00024
Cl22 -0.00044 0.00198 0.00016
Cl23 0.00031 0.00011 0.00017
Cl24 0.00270 0.00052 0.00107
Mn1 0.00501 0.00325 -0.00150
Mn2 -0.00173 0.00046 0.00236
Co1 0.02542 -0.02956 -0.02019
Sr1 0.00078 -0.00023 0.00243
Sr2 -0.00040 0.00024 -0.00021
Sr3 0.01114 0.00519 -0.01091
Sr4 0.00076 -0.00048 -0.00131
Sr5 0.00052 0.00157 0.00163
Sr6 -0.00322 -0.00115 0.00053
Eu1 -0.00103 -0.00086 0.00288
Eu2 -0.00081 -0.00017 0.00146
Eu3 0.00065 0.00002 0.00046

Cl8 moved by -0.01500 -0.00001 0.00000
Cl1 -0.00041 -0.00039 -0.00021
Cl2 -0.00925 0.00971 -0.00492
Cl3 0.00037 0.00012 -0.00037
Cl4 -0.00023 0.00031 -0.00092
Cl5 0.00208 0.00158 -0.00058
Cl6 0.00162 -0.00042 -0.00049
Cl7 0.00097 0.00478 0.00346
Cl8 0.06563 -0.03132 -0.03104
Cl9 0.00041 0.00007 -0.00051
Cl10 -0.00031 -0.00035 0.00056
Cl11 0.00003 -0.00097 -0.00622
Cl12 0.00011 -0.00007 -0.00061
Cl13 -0.00012 0.00070 -0.00021
Cl14 -0.00021 0.00001 0.00079
Cl15 -0.01431 -0.00117 0.00381
Cl16 -0.00217 0.00199 0.00318
Cl17 0.00020 0.00071 -0.00019
Cl18 0.00049 -0.00055 0.00169
Cl19 0.00107 0.00001 0.00130
Cl20 -0.00032 0.00081 -0.00105
Cl21 -0.00148 -0.00569 0.00112
Cl22 0.00162 0.00113 0.00008
Cl23 0.00052 -0.00018 0.00040
Cl24 -0.00079 0.00002 -0.00160
Mn1 -0.00434 -0.00544 0.00048
Mn2 -0.00055 -0.00131 0.00168
Co1 -0.02181 0.02803 0.01977
Sr1 0.00086 0.00000 0.00079
Sr2 -0.00123 -0.00030 -0.00085
Sr3 -0.01413 -0.00132 0.00944
Sr4 -0.00048 -0.00027 0.00051
Sr5 -0.00109 0.00202 -0.00010
Sr6 -0.00169 -0.00113 -0.00034
Eu1 -0.00110 -0.00098 0.00165
Eu2 -0.00073 -0.00023 0.00028
Eu3 0.00079 0.00011 -0.00086

Cl8 moved by 0.00606 0.01372 -0.00004
Cl1 0.00087 0.00016 -0.00199
Cl2 -0.00761 0.00319 -0.00228
Cl3 0.00038 0.00018 -0.00050
Cl4 -0.00020 0.00071 -0.00054
Cl5 -0.00167 0.01494 -0.01077
Cl6 0.00143 -0.00089 -0.00122
Cl7 -0.00618 0.00905 0.01232
Cl8 0.00210 -0.08638 -0.01846
Cl9 0.00038 0.00000 -0.00065
Cl10 -0.00027 -0.00048 0.00041
Cl11 0.00200 -0.00259 0.00202
Cl12 0.00016 0.00019 -0.00069
Cl13 0.00018 0.00100 -0.00025
Cl14 -0.00023 -0.00002 0.00067
Cl15 0.00727 -0.00054 -0.00140
Cl16 -0.00069 0.00002 -0.00002
Cl17 0.00017 0.00053 -0.00045
Cl18 -0.00004 -0.00049 -0.00019
Cl19 0.00109 0.00003 0.00090
Cl20 -0.00032 0.00083 -0.00123
Cl21 0.00393 0.01078 -0.00209
Cl22 -0.00022 0.00549 0.00246
Cl23 0.00040 0.00024 0.00050
Cl24 0.00300 0.00086 0.00158
Mn1 0.00488 0.00403 0.00038
Mn2 0.00031 -0.00046 0.00480
Co1 -0.01438 0.03562 0.01871
Sr1 0.00074 -0.00043 0.00173
Sr2 -0.00111 0.00105 -0.00193
Sr3 0.00719 0.00816 -0.00549
Sr4 0.00137 -0.00318 0.00098
Sr5 -0.00019 0.00219 0.00015
Sr6 -0.00381 -0.00270 0.00058
Eu1 -0.00096 -0.00100 0.00204
Eu2 -0.00069 -0.00012 0.00040
Eu3 0.00074 0.00006 -0.00054

Cl8 moved by -0.00606 -0.01372 0.00004
Cl1 -0.00006 0.00008 -0.00030
Cl2 0.00536 -0.00362 0.00276
Cl3 0.00037 0.00005 -0.00086
Cl4 -0.00008 -0.00004 -0.00207
Cl5 0.00319 -0.01166 0.00915
Cl6 0.00169 -0.00032 -0.00023
Cl7 0.00625 -0.00952 -0.01242
Cl8 0.00063 0.08485 0.01963
Cl9 0.00039 0.00015 -0.00095
Cl10 -0.00035 -0.00027 0.00012
Cl11 -0.00020 0.00102 -0.00493
Cl12 -0.00004 -0.00006 -0.00097
Cl13 -0.00020 0.00049 -0.00072
Cl14 -0.00023 0.00004 0.00029
Cl15 -0.01024 -0.00133 0.00515
Cl16 0.00054 0.00096 -0.00147
Cl17 0.00020 0.00078 -0.00066
Cl18 0.00030 -0.00013 0.00162
Cl19 0.00117 -0.00022 0.00045
Cl20 -0.00028 0.00076 -0.00152
Cl21 -0.00418 -0.01199 0.00336
Cl22 0.00139 -0.00232 -0.00219
Cl23 0.00043 -0.00031 0.00007
Cl24 -0.00114 -0.00028 -0.00215
Mn1 -0.00493 -0.00732 -0.00170
Mn2 -0.00260 -0.00045 -0.00075
Co1 0.01692 -0.03714 -0.01880
Sr1 0.00090 0.00021 0.00148
Sr2 -0.00052 -0.00113 0.00088
Sr3 -0.01077 -0.00455 0.00447
Sr4 -0.00107 0.00246 -0.00179
Sr5 -0.00039 0.00139 0.00139
Sr6 -0.00110 0.00046 -0.00041
Eu1 -0.00117 -0.00084 0.00249
Eu2 -0.00085 -0.00028 0.00134
Eu3 0.00071 0.00007 0.00014

Cl8 moved by 0.00283 0.00093 0.01470
Cl1 0.00034 -0.00010 -0.00070
Cl2 0.00128 -0.00401 -0.00339
Cl3 0.00036 0.00016 0.00028
Cl4 -0.00026 0.00047 -0.00008
Cl5 -0.00011 -0.00269 -0.00175
Cl6 0.00155 -0.00087 -0.00044
Cl7 -0.00508 0.01158 0.01046
Cl8 0.02137 -0.03671 -0.04940
Cl9 0.00038 0.00002 0.00012
Cl10 -0.00029 -0.00040 0.00118
Cl11 0.00584 -0.00086 0.00974
Cl12 -0.00002 0.00035 0.00016
Cl13 0.00010 0.00068 0.00006
Cl14 -0.00019 -0.00003 0.00140
Cl15 0.00095 -0.00126 -0.00144
Cl16 -0.00313 0.00201 0.00194
Cl17 0.00022 0.00067 0.00044
Cl18 -0.00045 -0.00083 0.00244
Cl19 0.00108 0.00006 0.00178
Cl20 -0.00034 0.00082 -0.00045
Cl21 -0.00025 -0.00089 -0.00100
Cl22 0.00033 0.00440 0.00035
Cl23 0.00047 -0.00004 0.00112
Cl24 0.00206 0.00131 0.00064
Mn1 0.00125 0.00179 0.00463
Mn2 -0.00153 0.00056 0.00373
Co1 -0.01362 0.02499 0.01965
Sr1 0.00096 -0.00011 -0.00033
Sr2 -0.00126 -0.00007 -0.00298
Sr3 -0.00904 0.00189 0.00668
Sr4 0.00062 -0.00110 -0.00020
Sr5 0.00013 0.00224 -0.00157
Sr6 -0.00267 -0.00287 -0.00045
Eu1 -0.00107 -0.00105 0.00056
Eu2 -0.00069 -0.00020 -0.00107
Eu3 0.00073 0.00009 -0.00217

Cl8 moved by -0.00283 -0.00093 -0.01470
Cl1 0.00047 0.00034 -0.00158
Cl2 -0.00350 0.00366 0.00389
Cl3 0.00040 0.00008 -0.00164
Cl4 -0.00001 0.00020 -0.00252
Cl5 0.00153 0.00631 -0.00020
Cl6 0.00157 -0.00035 -0.00103
Cl7 0.00514 -0.01227 -0.01054
Cl8 -0.02007 0.03398 0.05061
Cl9 0.00039 0.00012 -0.00172
Cl10 -0.00033 -0.00035 -0.00065
Cl11 -0.00383 -0.00066 -0.01219
Cl12 0.00014 -0.00021 -0.00182
Cl13 -0.00012 0.00080 -0.00104
Cl14 -0.00027 0.00004 -0.00044
Cl15 -0.00370 -0.00061 0.00513
Cl16 0.00290 -0.00099 -0.00335
Cl17 0.00014 0.00064 -0.00156
Cl18 0.00072 0.00022 -0.00106
Cl19 0.00118 -0.00025 -0.00043
Cl20 -0.00026 0.00078 -0.00229
Cl21 -0.00012 -0.00062 0.00238
Cl22 0.00085 -0.00122 -0.00008
Cl23 0.00037 -0.00003 -0.00054
Cl24 -0.00018 -0.00076 -0.00118
Mn1 -0.00051 -0.00367 -0.00554
Mn2 -0.00075 -0.00143 0.00039
Co1 0.01677 -0.02677 -0.02071
Sr1 0.00068 -0.00012 0.00354
Sr2 -0.00036 0.00000 0.00191
Sr3 0.00529 0.00180 -0.00746
Sr4 -0.00034 0.00035 -0.00062
Sr5 -0.00070 0.00135 0.00309
Sr6 -0.00225 0.00058 0.00065
Eu1 -0.00106 -0.00079 0.00397
Eu2 -0.00084 -0.00020 0.00281
Eu3 0.00071 0.00004 0.00177

Cl9 moved by 0.01500 0.00001 0.00000
Cl1 0.00045 0.00020 -0.00106
Cl2 -0.00113 -0.00019 0.00028
Cl3 0.00050 0.00067 0.00000
Cl4 0.00094 0.00070 -0.00235
Cl5 0.00078 0.00182 -0.00097
Cl6 -0.00041 -0.00021 0.00021
Cl7 -0.00003 -0.00022 0.00002
Cl8 0.00058 -0.00118 0.00069
Cl9 -0.05343 -0.00421 -0.00586
Cl10 -0.00230 -0.00022 0.00012
Cl11 0.00056 -0.00088 -0.00145
Cl12 -0.00034 -0.00168 -0.00122
Cl13 0.00055 0.00122 -0.00089
Cl14 0.03075 0.00025 0.00049
Cl15 -0.00138 -0.00091 0.00183
Cl16 0.00041 -0.00010 0.00008
Cl17 0.00076 0.00014 -0.00002
Cl18 0.00010 -0.00029 0.00082
Cl19 0.00179 -0.00054 -0.00019
Cl20 -0.00092 0.00236 -0.00118
Cl21 -0.00018 -0.00073 0.00068
Cl22 0.00049 0.00155 0.00006
Cl23 0.00026 0.00010 0.00035
Cl24 0.00095 0.00028 -0.00024
Mn1 0.00036 -0.00091 -0.00045
Mn2 -0.00099 -0.00033 0.00221
Co1 0.00204 -0.00118 -0.00062
Sr1 0.00068 -0.00021 0.00089
Sr2 -0.00085 0.00019 -0.00084
Sr3 -0.00195 0.00185 -0.00045
Sr4 0.00026 -0.00047 -0.00033
Sr5 0.00602 0.00005 0.00849
Sr6 -0.00268 -0.00126 0.00080
Eu1 0.00441 -0.00803 0.00082
Eu2 0.00366 0.00117 -0.00426
Eu3 0.00930 0.01121 0.00349

Cl9 moved by -0.01500 -0.00001 0.00000
Cl1 0.00036 0.00004 -0.00124
Cl2 -0.00112 -0.00016 0.00016
Cl3 0.00025 -0.00044 -0.00136
Cl4 -0.00123 -0.00003 -0.00024
Cl5 0.00066 0.00180 -0.00091
Cl6 0.00354 -0.00095 -0.00160
Cl7 -0.00003 -0.00014 0.00013
Cl8 0.00063 -0.00119 0.00069
Cl9 0.05416 0.00425 0.00425
Cl10 0.00167 -0.00057 0.00033
Cl11 0.00128 -0.00068 -0.00141
Cl12 0.00048 0.00173 -0.00041
Cl13 -0.00057 0.00026 -0.00008
Cl14 -0.03126 -0.00028 0.00049
Cl15 -0.00139 -0.00097 0.00187
Cl16 -0.00061 0.00111 -0.00153
Cl17 -0.00040 0.00118 -0.00109
Cl18 0.00016 -0.00033 0.00060
Cl19 0.00046 0.00036 0.00154
Cl20 0.00033 -0.00069 -0.00159
Cl21 -0.00018 -0.00075 0.00068
Cl22 0.00070 0.00160 0.00021
Cl23 0.00058 -0.00017 0.00023
Cl24 0.00095 0.00029 -0.00028
Mn1 0.00040 -0.00089 -0.00049
Mn2 -0.00130 -0.00054 0.00186
Co1 0.00162 -0.00132 -0.00039
Sr1 0.00095 -0.00001 0.00232
Sr2 -0.00076 -0.00026 -0.00022
Sr3 -0.00193 0.00183 -0.00033
Sr4 0.00002 -0.00029 -0.00047
Sr5 -0.00683 0.00366 -0.00739
Sr6 -0.00223 -0.00102 -0.00062
Eu1 -0.00632 0.00579 0.00360
Eu2 -0.00541 -0.00170 0.00633
Eu3 -0.00758 -0.01055 -0.00371

Cl9 moved by 0.00606 0.01372 -0.00004
Cl1 0.00037 0.00046 -0.00090
Cl2 -0.00112 -0.00014 0.00024
Cl3 -0.00013 0.00153 -0.00044
Cl4 0.00080 0.00070 -0.00241
Cl5 0.00105 0.00187 -0.00038
Cl6 0.00062 0.00249 0.00680
Cl7 -0.00002 -0.00026 0.00009
Cl8 0.00059 -0.00126 0.00064
Cl9 -0.02580 -0.05265 -0.00735
Cl10 -0.00089 0.00040 0.00601
Cl11 0.00096 -0.00129 -0.00174
Cl12 -0.00162 0.01083 -0.00559
Cl13 -0.00033 0.00086 -0.00049
Cl14 0.01241 -0.00387 0.00044
Cl15 -0.00139 -0.00099 0.00189
Cl16 0.00001 0.00050 -0.00085
Cl17 0.00097 0.00056 -0.00003
Cl18 0.00013 -0.00020 0.00081
Cl19 0.00192 0.00068 -0.00001
Cl20 0.00070 0.01289 -0.00608
Cl21 -0.00015 -0.00068 0.00072
Cl22 0.00043 0.00178 0.00008
Cl23 0.00023 -0.00019 0.00005
Cl24 0.00094 0.00023 -0.00021
Mn1 0.00026 -0.00081 -0.00065
Mn2 -0.00036 0.00029 0.00121
Co1 0.00179 -0.00132 -0.00038
Sr1 0.00169 -0.00131 0.00186
Sr2 -0.00127 0.00065 -0.00122
Sr3 -0.00191 0.00188 -0.00050
Sr4 0.00017 -0.00056 -0.00022
Sr5 0.00046 0.00467 0.00151
Sr6 -0.00360 -0.00235 0.00124
Eu1 -0.00249 0.00352 0.00309
Eu2 0.00217 0.00377 -0.00255
Eu3 0.01244 0.01732 0.00526

Cl9 moved by -0.00606 -0.01372 0.00004
Cl1 0.00045 -0.00022 -0.00140
Cl2 -0.00113 -0.00020 0.00021
Cl3 0.00088 -0.00128 -0.00093
Cl4 -0.00108 -0.00003 -0.00018
Cl5 0.00038 0.00175 -0.00150
Cl6 0.00254 -0.00368 -0.00835
Cl7 -0.00005 -0.00010 0.00006
Cl8 0.00061 -0.00112 0.00074
Cl9 0.02531 0.05169 0.00498
Cl10 0.00026 -0.00118 -0.00548
Cl11 0.00086 -0.00027 -0.00111
Cl12 0.00171 -0.01050 0.00379
Cl13 0.00032 0.00064 -0.00048
Cl14 -0.01291 0.00393 0.00052
Cl15 -0.00139 -0.00089 0.00181
Cl16 -0.00019 0.00049 -0.00057
Cl17 -0.00060 0.00073 -0.00107
Cl18 0.00013 -0.00041 0.00062
Cl19 0.00035 -0.00088 0.00134
Cl20 -0.00123 -0.01146 0.00350
Cl21 -0.00021 -0.00079 0.00065
Cl22 0.00076 0.00137 0.00018
Cl23 0.00060 0.00013 0.00053
Cl24 0.00096 0.00034 -0.00031
Mn1 0.00050 -0.00099 -0.00029
Mn2 -0.00194 -0.00116 0.00285
Co1 0.00187 -0.00119 -0.00064
Sr1 -0.00007 0.00108 0.00132
Sr2 -0.00034 -0.00072 0.00015
Sr3 -0.00196 0.00180 -0.00029
Sr4 0.00011 -0.00020 -0.00058
Sr5 -0.00101 -0.00107 0.00003
Sr6 -0.00132 0.00007 -0.00105
Eu1 0.00063 -0.00564 0.00137
Eu2 -0.00387 -0.00422 0.00458
Eu3 -0.00991 -0.01583 -0.00509

Cl9 moved by 0.00283 0.00093 0.01470
Cl1 0.00040 0.00046 0.00066
Cl2 -0.00085 -0.00036 0.00175
Cl3 -0.00030 0.00029 -0.00261
Cl4 -0.00100 -0.00017 0.00081
Cl5 0.00148 0.00161 0.00096
Cl6 0.00126 0.00726 0.00948
Cl7 -0.00027 -0.00014 0.00155
Cl8 0.00032 -0.00090 0.00164
Cl9 -0.01445 -0.00891 -0.05255
Cl10 -0.00067 0.00611 0.01190
Cl11 0.00046 -0.00100 -0.00032
Cl12 -0.00030 -0.00461 -0.00125
Cl13 0.00049 0.00121 -0.00063
Cl14 0.00583 -0.00023 -0.00577
Cl15 -0.00188 -0.00115 0.00332
Cl16 0.00028 -0.00040 0.00129
Cl17 -0.00008 0.00072 -0.00060
Cl18 0.00025 -0.00028 0.00191
Cl19 0.00213 -0.00035 -0.00197
Cl20 0.00005 -0.00332 -0.00190
Cl21 0.00006 -0.00058 0.00175
Cl22 0.00066 0.00183 0.00088
Cl23 0.00033 -0.00036 0.00136
Cl24 0.00097 0.00028 0.00122
Mn1 0.00015 -0.00096 -0.00324
Mn2 0.00004 -0.00036 -0.00098
Co1 0.00190 -0.00132 -0.00296
Sr1 0.00134 -0.00107 0.00069
Sr2 -0.00156 0.00014 -0.00378
Sr3 -0.00184 0.00193 -0.00304
Sr4 0.00003 -0.00045 -0.00322
Sr5 0.00663 -0.00045 0.01479
Sr6 -0.00287 -0.00187 -0.00046
Eu1 -0.00203 0.00096 0.01007
Eu2 -0.00354 -0.00145 0.00987
Eu3 0.00659 0.00787 0.00929

Cl9 moved by -0.00283 -0.00093 -0.01470
Cl1 0.00041 -0.00021 -0.00296
Cl2 -0.00140 0.00001 -0.00131
Cl3 0.00106 -0.00006 0.00123
Cl4 0.00072 0.00084 -0.00340
Cl5 -0.00006 0.00201 -0.00285
Cl6 0.00185 -0.00871 -0.01123
Cl7 0.00021 -0.00023 -0.00141
Cl8 0.00089 -0.00147 -0.00027
Cl9 0.01627 0.00864 0.05146
Cl10 0.00001 -0.00666 -0.01104
Cl11 0.00137 -0.00056 -0.00254
Cl12 0.00040 0.00477 -0.00036
Cl13 -0.00051 0.00026 -0.00032
Cl14 -0.00630 0.00026 0.00672
Cl15 -0.00089 -0.00074 0.00038
Cl16 -0.00049 0.00142 -0.00274
Cl17 0.00045 0.00059 -0.00053
Cl18 0.00001 -0.00033 -0.00049
Cl19 0.00012 0.00017 0.00334
Cl20 -0.00067 0.00490 -0.00088
Cl21 -0.00042 -0.00089 -0.00039
Cl22 0.00053 0.00131 -0.00062
Cl23 0.00050 0.00029 -0.00080
Cl24 0.00093 0.00029 -0.00175
Mn1 0.00060 -0.00084 0.00232
Mn2 -0.00235 -0.00051 0.00505
Co1 0.00175 -0.00119 0.00195
Sr1 0.00031 0.00083 0.00255
Sr2 -0.00007 -0.00021 0.00272
Sr3 -0.00204 0.00175 0.00226
Sr4 0.00026 -0.00031 0.00243
Sr5 -0.00794 0.00436 -0.01420
Sr6 -0.00202 -0.00040 0.00061
Eu1 -0.00011 -0.00282 -0.00556
Eu2 0.00164 0.00088 -0.00773
Eu3 -0.00498 -0.00748 -0.00972

Cl10 moved by 0.01500 0.00001 0.00000
Cl1 -0.00147 -0.00009 -0.00138
Cl2 -0.00112 -0.00020 0.00014
Cl3 -0.00045 0.00136 -0.00041
Cl4 0.00040 -0.00028 -0.00214
Cl5 0.00073 0.00180 -0.00088
Cl6 0.00160 -0.00052 -0.00063
Cl7 0.00056 -0.00066 0.00089
Cl8 0.00060 -0.00114 0.00071
Cl9 -0.00160 0.00034 -0.00073
Cl10 -0.05508 -0.00161 -0.00509
Cl11 0.00091 -0.00079 -0.00140
Cl12 -0.00008 0.00021 -0.00074
Cl13 -0.00002 0.00075 -0.00035
Cl14 0.00033 -0.00049 0.00100
Cl15 -0.00138 -0.00094 0.00189
Cl16 -0.00009 0.00048 -0.00077
Cl17 0.03136 0.00075 -0.00043
Cl18 0.00071 0.00032 0.00037
Cl19 0.00234 0.00027 -0.00053
Cl20 -0.00017 0.00132 -0.00070
Cl21 -0.00022 -0.00077 0.00064
Cl22 0.00060 0.00160 0.00014
Cl23 -0.00050 -0.00099 -0.00004
Cl24 0.00055 0.00017 -0.00015
Mn1 0.00053 -0.00086 -0.00062
Mn2 -0.00117 -0.00043 0.00192
Co1 0.00183 -0.00130 -0.00050
Sr1 0.00621 -0.00654 0.00004
Sr2 0.00786 -0.00316 0.01037
Sr3 -0.00200 0.00172 -0.00020
Sr4 0.00009 -0.00034 0.00020
Sr5 -0.00037 0.00204 0.00045
Sr6 -0.00233 -0.00122 0.00015
Eu1 -0.00121 -0.00104 0.00153
Eu2 0.00618 0.00844 0.00362
Eu3 0.00590 0.00185 -0.00646

Cl10 moved by -0.01500 -0.00001 0.00000
Cl1 0.00229 0.00029 -0.00099
Cl2 -0.00114 -0.00015 0.00029
Cl3 0.00120 -0.00121 -0.00092
Cl4 -0.00067 0.00095 -0.00045
Cl5 0.00070 0.00182 -0.00100
Cl6 0.00152 -0.00069 -0.00083
Cl7 -0.00061 0.00029 -0.00074
Cl8 0.00060 -0.00123 0.00067
Cl9 0.00237 -0.00016 -0.00078
Cl10 0.05445 0.00097 0.00553
Cl11 0.00092 -0.00077 -0.00146
Cl12 0.00020 -0.00007 -0.00092
Cl13 0.00000 0.00074 -0.00063
Cl14 -0.00080 0.00050 -0.00004
Cl15 -0.00139 -0.00094 0.00181
Cl16 -0.00010 0.00052 -0.00066
Cl17 -0.03101 0.00059 -0.00070
Cl18 -0.00045 -0.00093 0.00105
Cl19 -0.00008 -0.00046 0.00187
Cl20 -0.00043 0.00028 -0.00205
Cl21 -0.00013 -0.00070 0.00073
Cl22 0.00059 0.00155 0.00012
Cl23 0.00132 0.00100 0.00058
Cl24 0.00135 0.00040 -0.00037
Mn1 0.00022 -0.00093 -0.00032
Mn2 -0.00113 -0.00044 0.00215
Co1 0.00183 -0.00121 -0.00052
Sr1 -0.00479 0.00668 0.00328
Sr2 -0.00920 0.00292 -0.01093
Sr3 -0.00188 0.00195 -0.00059
Sr4 0.00020 -0.00041 -0.00099
Sr5 -0.00022 0.00156 0.00106
Sr6 -0.00258 -0.00105 0.00003
Eu1 -0.00092 -0.00081 0.00299
Eu2 -0.00797 -0.00930 -0.00205
Eu3 -0.00423 -0.00159 0.00568

Cl10 moved by 0.00606 0.01372 -0.00004
Cl1 -0.00065 0.00182 0.00462
Cl2 -0.00095 -0.00007 0.00051
Cl3 0.00109 0.01284 -0.00604
Cl4 0.00057 0.00118 -0.00180
Cl5 0.00072 0.00185 -0.00094
Cl6 0.00149 -0.00026 -0.00055
Cl7 0.00003 -0.00020 -0.00008
Cl8 0.00057 -0.00127 0.00068
Cl9 -0.00026 0.00091 0.00506
Cl10 -0.02299 -0.04869 -0.00150
Cl11 0.00090 -0.00085 -0.00141
Cl12 -0.00010 -0.00008 -0.00107
Cl13 0.00000 0.00083 -0.00042
Cl14 0.00054 0.00006 0.00094
Cl15 -0.00134 -0.00098 0.00179
Cl16 -0.00006 0.00044 -0.00074
Cl17 0.01284 -0.00347 -0.00050
Cl18 -0.00008 0.00002 0.00067
Cl19 0.00216 0.00030 -0.00057
Cl20 -0.00075 0.00216 -0.00109
Cl21 -0.00023 -0.00061 0.00061
Cl22 0.00060 0.00162 0.00014
Cl23 -0.00096 0.01039 -0.00471
Cl24 0.00092 -0.00005 -0.00057
Mn1 0.00042 -0.00092 -0.00022
Mn2 -0.00113 -0.00044 0.00197
Co1 0.00170 -0.00120 -0.00057
Sr1 -0.00085 0.00464 0.00274
Sr2 -0.00029 0.00289 -0.00007
Sr3 -0.00149 0.00232 -0.00080
Sr4 -0.00103 -0.00160 0.00067
Sr5 -0.00077 0.00244 0.00017
Sr6 -0.00240 -0.00128 0.00033
Eu1 -0.00004 -0.00218 0.00265
Eu2 0.00770 0.01330 0.00440
Eu3 0.00414 0.00414 -0.00437

Cl10 moved by -0.00606 -0.01372 0.00004
Cl1 0.00143 -0.00162 -0.00689
Cl2 -0.00130 -0.00028 -0.00008
Cl3 -0.00041 -0.01243 0.00451
Cl4 -0.00086 -0.00050 -0.00078
Cl5 0.00071 0.00178 -0.00095
Cl6 0.00163 -0.00095 -0.00092
Cl7 -0.00010 -0.00016 0.00021
Cl8 0.00063 -0.00111 0.00070
Cl9 0.00103 -0.00073 -0.00666
Cl10 0.02353 0.04895 0.00282
Cl11 0.00093 -0.00071 -0.00146
Cl12 0.00022 0.00021 -0.00059
Cl13 -0.00001 0.00066 -0.00056
Cl14 -0.00102 -0.00002 0.00000
Cl15 -0.00143 -0.00090 0.00190
Cl16 -0.00013 0.00057 -0.00070
Cl17 -0.01246 0.00475 -0.00062
Cl18 0.00033 -0.00065 0.00075
Cl19 0.00010 -0.00049 0.00192
Cl20 0.00016 -0.00058 -0.00165
Cl21 -0.00013 -0.00086 0.00076
Cl22 0.00059 0.00153 0.00012
Cl23 0.00182 -0.01067 0.00543
Cl24 0.00098 0.00062 0.00004
Mn1 0.00034 -0.00088 -0.00070
Mn2 -0.00117 -0.00043 0.00211
Co1 0.00196 -0.00130 -0.00043
Sr1 0.00223 -0.00461 0.00053
Sr2 -0.00137 -0.00297 -0.00105
Sr3 -0.00239 0.00136 0.00002
Sr4 0.00132 0.00084 -0.00148
Sr5 0.00020 0.00115 0.00135
Sr6 -0.00251 -0.00099 -0.00014
Eu1 -0.00207 0.00034 0.00190
Eu2 -0.01021 -0.01495 -0.00318
Eu3 -0.00253 -0.00397 0.00367

Cl10 moved by 0.00283 0.00093 0.01470
Cl1 -0.00032 0.00680 0.00811
Cl2 -0.00062 -0.00031 0.00209
Cl3 0.00066 -0.00447 -0.00106
Cl4 0.00090 0.00005 -0.00391
Cl5 0.00121 0.00158 0.00070
Cl6 0.00150 -0.00025 0.00113
Cl7 0.00046 -0.00082 0.00206
Cl8 0.00030 -0.00090 0.00165
Cl9 -0.00007 0.00630 0.01054
Cl10 -0.01653 -0.00380 -0.05510
Cl11 0.00068 -0.00066 -0.00030
Cl12 -0.00006 -0.00021 0.00027
Cl13 0.00025 0.00079 0.00073
Cl14 -0.00048 0.00006 0.00046
Cl15 -0.00187 -0.00118 0.00345
Cl16 -0.00038 0.00031 0.00091
Cl17 0.00616 0.00039 -0.00692
Cl18 0.00071 0.00019 0.00069
Cl19 0.00013 -0.00059 0.00299
Cl20 -0.00091 0.00093 -0.00323
Cl21 -0.00009 -0.00067 0.00160
Cl22 0.00092 0.00189 0.00113
Cl23 -0.00003 -0.00481 -0.00047
Cl24 0.00077 -0.00007 0.00112
Mn1 0.00023 -0.00093 -0.00330
Mn2 -0.00087 -0.00053 -0.00080
Co1 0.00173 -0.00134 -0.00319
Sr1 -0.00028 0.00192 0.00970
Sr2 0.01001 -0.00414 0.01822
Sr3 -0.00125 0.00204 -0.00327
Sr4 -0.00038 -0.00134 -0.00118
Sr5 -0.00105 0.00187 -0.00242
Sr6 -0.00258 -0.00106 -0.00260
Eu1 -0.00056 -0.00190 0.00120
Eu2 0.00391 0.00606 0.01004
Eu3 -0.00217 -0.00122 0.00889

Cl10 moved by -0.00283 -0.00093 -0.01470
Cl1 0.00111 -0.00637 -0.01016
Cl2 -0.00163 -0.00003 -0.00164
Cl3 0.00012 0.00471 -0.00026
Cl4 -0.00117 0.00061 0.00129
Cl5 0.00022 0.00204 -0.00258
Cl6 0.00162 -0.00097 -0.00259
Cl7 -0.00051 0.00044 -0.00189
Cl8 0.00090 -0.00147 -0.00027
Cl9 0.00088 -0.00637 -0.01247
Cl10 0.01470 0.00356 0.05506
Cl11 0.00115 -0.00090 -0.00255
Cl12 0.00018 0.00034 -0.00192
Cl13 -0.00027 0.00070 -0.00170
Cl14 0.00002 -0.00005 0.00052
Cl15 -0.00090 -0.00071 0.00025
Cl16 0.00019 0.00070 -0.00234
Cl17 -0.00579 0.00091 0.00583
Cl18 -0.00045 -0.00079 0.00071
Cl19 0.00213 0.00040 -0.00164
Cl20 0.00031 0.00066 0.00050
Cl21 -0.00027 -0.00081 -0.00024
Cl22 0.00027 0.00126 -0.00086
Cl23 0.00087 0.00472 0.00099
Cl24 0.00113 0.00064 -0.00164
Mn1 0.00053 -0.00087 0.00236
Mn2 -0.00143 -0.00035 0.00486
Co1 0.00193 -0.00116 0.00217
Sr1 0.00191 -0.00212 -0.00648
Sr2 -0.01074 0.00365 -0.01822
Sr3 -0.00262 0.00164 0.00249
Sr4 0.00065 0.00058 0.00041
Sr5 0.00048 0.00171 0.00393
Sr6 -0.00233 -0.00121 0.00277
Eu1 -0.00159 0.00007 0.00329
Eu2 -0.00559 -0.00670 -0.00830
Eu3 0.00401 0.00153 -0.00973

Cl11 moved by 0.01500 0.00001 0.00000
Cl1 0.00040 0.00015 -0.00137
Cl2 -0.00090 -0.00020 0.00016
Cl3 0.00041 0.00012 -0.00094
Cl4 -0.00012 0.00034 -0.00153
Cl5 0.00078 0.00256 -0.00072
Cl6 0.00014 0.00305 -0.00134
Cl7 -0.00008 -0.00003 -0.00004
Cl8 0.00149 -0.00036 0.00538
Cl9 0.00003 0.00028 -0.00121
Cl10 -0.00032 -0.00039 0.00003
Cl11 -0.04388 0.00202 0.01199
Cl12 -0.00085 -0.00154 -0.00210
Cl13 0.00370 -0.00119 0.00210
Cl14 0.00055 0.00059 -0.00045
Cl15 0.00213 -0.00239 -0.00207
Cl16 0.02015 0.00071 -0.00255
Cl17 0.00017 0.00063 -0.00079
Cl18 0.00007 -0.00032 0.00052
Cl19 0.00197 -0.00042 0.00090
Cl20 -0.00035 0.00082 -0.00146
Cl21 -0.00023 -0.00094 0.00051
Cl22 0.00190 -0.00225 0.00070
Cl23 0.00042 -0.00006 0.00003
Cl24 0.00101 0.00026 -0.00096
Mn1 -0.00094 -0.00081 0.00006
Mn2 0.00564 -0.01058 -0.00126
Co1 -0.00048 0.00058 -0.00161
Sr1 0.00080 -0.00009 0.00203
Sr2 -0.00091 -0.00007 -0.00004
Sr3 -0.00143 0.00153 0.00053
Sr4 0.00024 -0.00025 0.00003
Sr5 0.00807 0.00258 -0.00837
Sr6 0.00120 0.00640 0.00076
Eu1 -0.00088 -0.00064 0.00159
Eu2 -0.00070 -0.00027 0.00142
Eu3 0.00086 0.00017 0.00004

Cl11 moved by -0.01500 -0.00001 0.00000
Cl1 0.00041 0.00009 -0.00092
Cl2 -0.00136 -0.00014 0.00027
Cl3 0.00034 0.00012 -0.00042
Cl4 -0.00015 0.00033 -0.00106
Cl5 0.00068 0.00107 -0.00115
Cl6 0.00304 -0.00419 -0.00018
Cl7 0.00002 -0.00034 0.00018
Cl8 -0.00025 -0.00202 -0.00404
Cl9 0.00075 -0.00014 -0.00039
Cl10 -0.00030 -0.00036 0.00050
Cl11 0.04588 -0.00353 -0.01526
Cl12 0.00100 0.00165 0.00042
Cl13 -0.00369 0.00263 -0.00305
Cl14 -0.00103 -0.00058 0.00143
Cl15 -0.00489 0.00048 0.00573
Cl16 -0.02014 0.00049 0.00103
Cl17 0.00019 0.00068 -0.00032
Cl18 0.00018 -0.00029 0.00091
Cl19 0.00027 0.00024 0.00045
Cl20 -0.00025 0.00077 -0.00129
Cl21 -0.00012 -0.00053 0.00086
Cl22 -0.00069 0.00545 -0.00044
Cl23 0.00041 -0.00001 0.00054
Cl24 0.00090 0.00031 0.00044
Mn1 0.00169 -0.00099 -0.00100
Mn2 -0.00798 0.00935 0.00525
Co1 0.00413 -0.00311 0.00067
Sr1 0.00083 -0.00014 0.00118
Sr2 -0.00071 0.00001 -0.00103
Sr3 -0.00244 0.00216 -0.00132
Sr4 0.00004 -0.00051 -0.00082
Sr5 -0.00914 0.00093 0.01048
Sr6 -0.00612 -0.00849 -0.00054
Eu1 -0.00124 -0.00119 0.00295
Eu2 -0.00084 -0.00013 0.00031
Eu3 0.00059 -0.00004 -0.00045

Cl11 moved by 0.00606 0.01372 -0.00004
Cl1 0.00041 0.00007 -0.00117
Cl2 -0.00138 -0.00009 -0.00027
Cl3 0.00032 0.00046 -0.00033
Cl4 -0.00013 0.00038 -0.00124
Cl5 0.00383 0.00647 0.00039
Cl6 0.00695 0.01715 -0.01064
Cl7 -0.00006 -0.00018 0.00014
Cl8 0.00113 -0.00273 0.00258
Cl9 0.00014 -0.00031 -0.00113
Cl10 -0.00032 -0.00045 0.00029
Cl11 -0.01529 -0.07265 -0.00175
Cl12 -0.00153 0.00314 0.00465
Cl13 -0.00210 0.00241 -0.00163
Cl14 0.00010 0.00008 -0.00012
Cl15 -0.00356 -0.00080 0.00422
Cl16 0.00986 0.00012 -0.00231
Cl17 0.00023 0.00059 -0.00049
Cl18 0.00012 -0.00034 0.00076
Cl19 0.00191 0.00065 0.00122
Cl20 -0.00028 0.00095 -0.00137
Cl21 -0.00002 -0.00037 0.00062
Cl22 -0.00348 0.00944 -0.00125
Cl23 0.00041 0.00000 0.00032
Cl24 0.00098 0.00037 0.00011
Mn1 0.00034 -0.00114 -0.00148
Mn2 -0.00677 0.01939 0.00577
Co1 0.00286 -0.00052 0.00311
Sr1 0.00088 -0.00011 0.00148
Sr2 -0.00078 0.00000 -0.00068
Sr3 -0.00198 0.00250 -0.00017
Sr4 0.00009 -0.00053 -0.00029
Sr5 0.00582 0.00772 -0.00567
Sr6 0.00130 0.01069 0.00268
Eu1 0.00060 -0.00273 0.00365
Eu2 -0.00079 -0.00033 0.00105
Eu3 0.00021 0.00071 -0.00112

Cl11 moved by -0.00606 -0.01372 0.00004
Cl1 0.00040 0.00017 -0.00112
Cl2 -0.00087 -0.00026 0.00071
Cl3 0.00044 -0.00023 -0.00103
Cl4 -0.00014 0.00029 -0.00135
Cl5 -0.00243 -0.00291 -0.00234
Cl6 -0.00385 -0.01871 0.00950
Cl7 0.00000 -0.00018 0.00001
Cl8 0.00010 0.00038 -0.00116
Cl9 0.00062 0.00046 -0.00048
Cl10 -0.00030 -0.00031 0.00024
Cl11 0.01586 0.07129 -0.00155
Cl12 0.00163 -0.00301 -0.00625
Cl13 0.00206 -0.00089 0.00066
Cl14 -0.00056 -0.00006 0.00107
Cl15 0.00076 -0.00106 -0.00049
Cl16 -0.00983 0.00084 0.00087
Cl17 0.00014 0.00072 -0.00062
Cl18 0.00014 -0.00027 0.00066
Cl19 0.00036 -0.00086 0.00014
Cl20 -0.00032 0.00065 -0.00137
Cl21 -0.00034 -0.00111 0.00074
Cl22 0.00457 -0.00617 0.00147
Cl23 0.00042 -0.00007 0.00025
Cl24 0.00093 0.00020 -0.00063
Mn1 0.00043 -0.00068 0.00056
Mn2 0.00530 -0.02169 -0.00210
Co1 0.00077 -0.00192 -0.00414
Sr1 0.00075 -0.00012 0.00172
Sr2 -0.00084 -0.00007 -0.00039
Sr3 -0.00189 0.00119 -0.00062
Sr4 0.00019 -0.00023 -0.00051
Sr5 -0.00656 -0.00408 0.00740
Sr6 -0.00564 -0.01155 -0.00218
Eu1 -0.00275 0.00088 0.00086
Eu2 -0.00074 -0.00007 0.00068
Eu3 0.00123 -0.00057 0.00071

Cl11 moved by 0.00283 0.00093 0.01470
Cl1 0.00045 0.00005 -0.00010
Cl2 -0.00091 -0.00059 0.00048
Cl3 0.00032 0.00025 0.00051
Cl4 -0.00021 0.00034 -0.00015
Cl5 0.00193 0.00453 -0.00184
Cl6 0.00063 -0.00676 -0.00144
Cl7 -0.00037 0.00020 0.00115
Cl8 0.00539 0.00048 0.01132
Cl9 0.00029 -0.00025 0.00025
Cl10 -0.00028 -0.00037 0.00135
Cl11 0.00631 -0.01135 -0.03533
Cl12 -0.00141 0.00562 0.00430
Cl13 -0.00001 -0.00053 -0.00244
Cl14 -0.00051 -0.00037 0.00159
Cl15 -0.00482 0.00054 0.00467
Cl16 0.00297 0.00031 -0.00520
Cl17 0.00023 0.00066 0.00052
Cl18 0.00013 -0.00036 0.00186
Cl19 0.00105 0.00031 0.00079
Cl20 -0.00027 0.00078 -0.00051
Cl21 0.00000 -0.00072 0.00110
Cl22 0.00097 -0.00126 -0.00129
Cl23 0.00042 -0.00003 0.00138
Cl24 0.00108 0.00042 0.00109
Mn1 0.00074 -0.00261 -0.00147
Mn2 -0.00251 0.00338 0.00887
Co1 -0.00149 0.00164 0.00063
Sr1 0.00087 -0.00013 -0.00057
Sr2 -0.00076 -0.00007 -0.00289
Sr3 -0.00133 0.00227 -0.00280
Sr4 0.00008 -0.00052 -0.00232
Sr5 -0.00704 0.00139 0.01164
Sr6 -0.00069 0.00440 0.00698
Eu1 -0.00073 -0.00151 0.00177
Eu2 -0.00074 -0.00016 -0.00135
Eu3 0.00026 -0.00001 -0.00263

Cl11 moved by -0.00283 -0.00093 -0.01470
Cl1 0.00036 0.00019 -0.00220
Cl2 -0.00134 0.00025 -0.00003
Cl3 0.00043 -0.00002 -0.00187
Cl4 -0.00006 0.00033 -0.00245
Cl5 -0.00050 -0.00093 -0.00004
Cl6 0.00248 0.00554 -0.00010
Cl7 0.00031 -0.00057 -0.00100
Cl8 -0.00438 -0.00292 -0.01037
Cl9 0.00047 0.00039 -0.00184
Cl10 -0.00034 -0.00039 -0.00082
Cl11 -0.00381 0.00971 0.03261
Cl12 0.00148 -0.00535 -0.00584
Cl13 -0.00002 0.00201 0.00144
Cl14 0.00005 0.00039 -0.00063
Cl15 0.00209 -0.00246 -0.00098
Cl16 -0.00322 0.00067 0.00379
Cl17 0.00014 0.00065 -0.00163
Cl18 0.00012 -0.00026 -0.00044
Cl19 0.00120 -0.00048 0.00056
Cl20 -0.00033 0.00082 -0.00223
Cl21 -0.00036 -0.00075 0.00027
Cl22 0.00022 0.00442 0.00157
Cl23 0.00042 -0.00004 -0.00081
Cl24 0.00082 0.00015 -0.00161
Mn1 0.00002 0.00083 0.00052
Mn2 0.00020 -0.00418 -0.00473
Co1 0.00515 -0.00417 -0.00169
Sr1 0.00076 -0.00010 0.00378
Sr2 -0.00086 0.00000 0.00183
Sr3 -0.00255 0.00141 0.00201
Sr4 0.00020 -0.00024 0.00153
Sr5 0.00609 0.00215 -0.00988
Sr6 -0.00421 -0.00661 -0.00685
Eu1 -0.00139 -0.00033 0.00277
Eu2 -0.00080 -0.00023 0.00308
Eu3 0.00118 0.00014 0.00222

Cl12 moved by 0.01500 0.00001 0.00000
Cl1 0.00040 0.00013 -0.00121
Cl2 -0.00111 -0.00018 0.00023
Cl3 -0.00150 0.00000 -0.00042
Cl4 -0.00009 0.00028 -0.00141
Cl5 0.00114 0.00275 -0.00178
Cl6 0.00220 -0.00002 0.00012
Cl7 -0.00001 -0.00018 -0.00002
Cl8 0.00056 -0.00106 0.00061
Cl9 -0.00004 -0.00152 -0.00099
Cl10 -0.00045 -0.00049 0.00017
Cl11 -0.00002 -0.00207 -0.00262
Cl12 -0.05717 0.00526 0.01243
Cl13 -0.00016 0.00113 0.00020
Cl14 -0.00024 -0.00047 -0.00011
Cl15 -0.00137 -0.00095 0.00192
Cl16 0.00068 -0.00020 -0.00026
Cl17 0.00110 0.00032 0.00033
Cl18 0.00012 -0.00027 0.00070
Cl19 0.03151 -0.00036 0.00059
Cl20 0.00024 0.00127 -0.00188
Cl21 -0.00023 -0.00075 0.00068
Cl22 0.00022 0.00160 0.00066
Cl23 0.00038 -0.00005 0.00014
Cl24 0.00094 0.00028 -0.00031
Mn1 0.00063 -0.00094 -0.00020
Mn2 -0.00181 -0.00004 0.00128
Co1 0.00187 -0.00142 -0.00076
Sr1 0.00080 -0.00030 0.00193
Sr2 -0.00070 0.00005 -0.00050
Sr3 -0.00199 0.00184 -0.00032
Sr4 0.00014 -0.00039 -0.00027
Sr5 0.00500 0.00866 0.00223
Sr6 0.00771 0.00173 -0.01418
Eu1 0.00774 -0.01262 -0.00227
Eu2 -0.00092 -0.00011 0.00156
Eu3 0.00446 -0.00092 0.00364

Cl12 moved by -0.01500 -0.00001 0.00000
Cl1 0.00041 0.00011 -0.00109
Cl2 -0.00114 -0.00016 0.00021
Cl3 0.00226 0.00020 -0.00102
Cl4 -0.00018 0.00039 -0.00119
Cl5 0.00029 0.00089 -0.00011
Cl6 0.00093 -0.00120 -0.00159
Cl7 -0.00006 -0.00018 0.00016
Cl8 0.00065 -0.00131 0.00077
Cl9 0.00079 0.00173 -0.00064
Cl10 -0.00018 -0.00026 0.00036
Cl11 0.00183 0.00056 -0.00021
Cl12 0.05729 -0.00529 -0.01388
Cl13 0.00015 0.00031 -0.00115
Cl14 -0.00022 0.00048 0.00108
Cl15 -0.00140 -0.00094 0.00178
Cl16 -0.00087 0.00121 -0.00118
Cl17 -0.00073 0.00098 -0.00143
Cl18 0.00014 -0.00035 0.00072
Cl19 -0.02926 0.00010 0.00079
Cl20 -0.00084 0.00033 -0.00086
Cl21 -0.00013 -0.00073 0.00069
Cl22 0.00096 0.00155 -0.00039
Cl23 0.00045 -0.00002 0.00043
Cl24 0.00097 0.00029 -0.00021
Mn1 0.00013 -0.00086 -0.00074
Mn2 -0.00049 -0.00085 0.00279
Co1 0.00178 -0.00109 -0.00025
Sr1 0.00082 0.00006 0.00127
Sr2 -0.00092 -0.00012 -0.00056
Sr3 -0.00189 0.00184 -0.00046
Sr4 0.00015 -0.00037 -0.00053
Sr5 -0.00576 -0.00544 -0.00082
Sr6 -0.01234 -0.00387 0.01378
Eu1 -0.01012 0.01132 0.00700
Eu2 -0.00062 -0.00027 0.00016
Eu3 -0.00282 0.00094 -0.00376

Cl12 moved by 0.00606 0.01372 -0.00004
Cl1 0.00042 0.00007 -0.00115
Cl2 -0.00114 -0.00024 0.00023
Cl3 -0.00054 0.00069 0.00491
Cl4 -0.00005 0.00061 -0.00116
Cl5 0.00100 0.00254 -0.00157
Cl6 0.00143 0.00058 -0.00074
Cl7 -0.00004 -0.00014 0.00006
Cl8 0.00071 -0.00106 0.00088
Cl9 -0.00133 0.01066 -0.00559
Cl10 -0.00024 -0.00062 -0.00005
Cl11 -0.00091 0.00241 0.00321
Cl12 -0.01771 -0.04592 0.00047
Cl13 0.00023 0.00830 -0.00358
Cl14 0.00033 0.00108 0.00022
Cl15 -0.00159 -0.00073 0.00187
Cl16 0.00076 -0.00025 -0.00010
Cl17 0.00009 0.00073 -0.00083
Cl18 0.00010 -0.00035 0.00072
Cl19 0.01333 -0.00391 0.00053
Cl20 -0.00064 0.00102 -0.00125
Cl21 -0.00019 -0.00077 0.00063
Cl22 0.00023 0.00130 -0.00017
Cl23 0.00039 0.00005 0.00026
Cl24 0.00096 0.00030 -0.00026
Mn1 0.00053 -0.00110 -0.00024
Mn2 -0.00003 -0.00190 0.00275
Co1 0.00183 -0.00072 -0.00076
Sr1 0.00121 0.00034 0.00123
Sr2 -0.00076 -0.00012 -0.00036
Sr3 -0.00190 0.00186 -0.00047
Sr4 0.00012 -0.00037 -0.00040
Sr5 0.00525 0.01230 0.00325
Sr6 0.00476 0.00366 -0.01034
Eu1 -0.00643 0.00820 0.00510
Eu2 -0.00177 -0.00131 0.00169
Eu3 0.00161 0.00280 0.00095

Cl12 moved by -0.00606 -0.01372 0.00004
Cl1 0.00039 0.00017 -0.00115
Cl2 -0.00111 -0.00010 0.00020
Cl3 0.00128 -0.00049 -0.00627
Cl4 -0.00022 0.00006 -0.00144
Cl5 0.00042 0.00107 -0.00031
Cl6 0.00170 -0.00181 -0.00072
Cl7 -0.00002 -0.00022 0.00008
Cl8 0.00050 -0.00131 0.00049
Cl9 0.00214 -0.01073 0.00413
Cl10 -0.00038 -0.00013 0.00057
Cl11 0.00275 -0.00396 -0.00612
Cl12 0.01890 0.04712 -0.00154
Cl13 -0.00033 -0.00674 0.00251
Cl14 -0.00081 -0.00106 0.00076
Cl15 -0.00118 -0.00115 0.00182
Cl16 -0.00096 0.00127 -0.00134
Cl17 0.00027 0.00058 -0.00029
Cl18 0.00016 -0.00027 0.00070
Cl19 -0.01115 0.00373 0.00082
Cl20 0.00004 0.00056 -0.00149
Cl21 -0.00017 -0.00070 0.00073
Cl22 0.00096 0.00184 0.00043
Cl23 0.00044 -0.00012 0.00031
Cl24 0.00094 0.00027 -0.00026
Mn1 0.00022 -0.00070 -0.00069
Mn2 -0.00225 0.00103 0.00135
Co1 0.00182 -0.00179 -0.00024
Sr1 0.00042 -0.00057 0.00198
Sr2 -0.00086 0.00005 -0.00070
Sr3 -0.00198 0.00182 -0.00030
Sr4 0.00016 -0.00039 -0.00039
Sr5 -0.00658 -0.00983 -0.00214
Sr6 -0.00951 -0.00596 0.01020
Eu1 0.00395 -0.00977 -0.00046
Eu2 0.00024 0.00092 0.00003
Eu3 -0.00016 -0.00269 -0.00136

Cl12 moved by 0.00283 0.00093 0.01470
Cl1 0.00048 0.00009 0.00035
Cl2 -0.00080 -0.00033 0.00167
Cl3 0.00008 0.00643 0.01116
Cl4 -0.00011 0.00065 0.00054
Cl5 0.00075 0.00085 0.00065
Cl6 0.00093 -0.00070 -0.00328
Cl7 -0.00031 -0.00013 0.00157
Cl8 0.00038 -0.00091 0.00170
Cl9 -0.00019 -0.00434 -0.00124
Cl10 -0.00024 -0.00071 0.00132
Cl11 -0.00058 0.00556 0.00354
Cl12 0.00192 -0.00692 -0.05206
Cl13 0.00042 -0.00183 -0.00130
Cl14 0.00038 0.00009 -0.00156
Cl15 -0.00201 -0.00118 0.00331
Cl16 -0.00057 0.00096 -0.00055
Cl17 0.00126 0.00007 0.00173
Cl18 0.00015 -0.00026 0.00220
Cl19 0.00657 -0.00045 -0.00565
Cl20 0.00014 0.00101 -0.00156
Cl21 0.00000 -0.00060 0.00183
Cl22 0.00146 0.00100 0.00212
Cl23 0.00031 -0.00003 0.00147
Cl24 0.00097 0.00029 0.00122
Mn1 0.00026 -0.00101 -0.00316
Mn2 -0.00088 -0.00151 0.00218
Co1 0.00132 -0.00182 -0.00301
Sr1 0.00159 0.00001 -0.00155
Sr2 -0.00060 -0.00005 -0.00349
Sr3 -0.00190 0.00189 -0.00308
Sr4 0.00005 -0.00043 -0.00334
Sr5 0.00265 0.00685 0.00940
Sr6 -0.01197 -0.00369 0.01827
Eu1 -0.00392 0.00318 0.01045
Eu2 -0.00136 -0.00117 0.00004
Eu3 0.00335 -0.00090 0.00804

Cl12 moved by -0.00283 -0.00093 -0.01470
Cl1 0.00033 0.00015 -0.00265
Cl2 -0.00145 -0.00002 -0.00123
Cl3 0.00068 -0.00599 -0.01217
Cl4 -0.00016 0.00003 -0.00312
Cl5 0.00068 0.00278 -0.00253
Cl6 0.00219 -0.00051 0.00184
Cl7 0.00025 -0.00023 -0.00142
Cl8 0.00082 -0.00146 -0.00032
Cl9 0.00097 0.00445 -0.00040
Cl10 -0.00039 -0.00005 -0.00079
Cl11 0.00245 -0.00726 -0.00651
Cl12 -0.00293 0.00721 0.05030
Cl13 -0.00042 0.00331 0.00036
Cl14 -0.00085 -0.00008 0.00250
Cl15 -0.00076 -0.00071 0.00039
Cl16 0.00037 0.00003 -0.00087
Cl17 -0.00087 0.00123 -0.00282
Cl18 0.00010 -0.00035 -0.00078
Cl19 -0.00430 0.00027 0.00699
Cl20 -0.00073 0.00059 -0.00120
Cl21 -0.00036 -0.00088 -0.00046
Cl22 -0.00028 0.00216 -0.00190
Cl23 0.00053 -0.00004 -0.00090
Cl24 0.00093 0.00029 -0.00174
Mn1 0.00049 -0.00079 0.00223
Mn2 -0.00143 0.00065 0.00186
Co1 0.00235 -0.00068 0.00199
Sr1 0.00005 -0.00024 0.00475
Sr2 -0.00102 -0.00002 0.00243
Sr3 -0.00198 0.00179 0.00229
Sr4 0.00023 -0.00033 0.00254
Sr5 -0.00333 -0.00346 -0.00789
Sr6 0.00770 0.00164 -0.01875
Eu1 0.00177 -0.00500 -0.00597
Eu2 -0.00019 0.00076 0.00172
Eu3 -0.00142 0.00076 -0.00782

Cl13 moved by 0.01500 0.00001 0.00000
Cl1 0.00041 0.00011 -0.00091
Cl2 -0.00103 -0.00026 0.00024
Cl3 0.00019 0.00015 -0.00048
Cl4 -0.00015 0.00031 -0.00104
Cl5 0.00222 0.00219 -0.00174
Cl6 0.03040 0.00104 -0.00390
Cl7 -0.00006 -0.00015 0.00026
Cl8 0.00071 -0.00103 0.00077
Cl9 0.00095 -0.00053 -0.00035
Cl10 -0.00032 -0.00036 0.00053
Cl11 0.00459 -0.00466 -0.00190
Cl12 -0.00009 0.00048 -0.00040
Cl13 -0.05417 -0.01688 -0.01789
Cl14 -0.00204 0.00108 0.00271
Cl15 -0.00227 -0.00148 0.00386
Cl16 0.00022 0.00212 -0.00253
Cl17 0.00022 0.00081 -0.00012
Cl18 0.00016 -0.00028 0.00099
Cl19 0.00080 0.00069 0.00094
Cl20 0.00052 0.00103 -0.00193
Cl21 -0.00023 -0.00073 0.00100
Cl22 -0.00042 0.00793 0.00474
Cl23 0.00042 -0.00007 0.00052
Cl24 0.00092 0.00032 0.00018
Mn1 0.00099 -0.00112 -0.00048
Mn2 0.01022 -0.00209 0.01318
Co1 -0.00010 -0.00199 -0.00017
Sr1 0.00089 -0.00023 0.00123
Sr2 -0.00074 0.00000 -0.00111
Sr3 -0.00205 0.00204 -0.00095
Sr4 0.00005 -0.00045 -0.00085
Sr5 0.00783 0.01067 0.00575
Sr6 -0.00217 0.00096 0.00181
Eu1 0.00352 0.00057 -0.00117
Eu2 -0.00110 0.00011 0.00005
Eu3 0.00078 -0.00030 -0.00090

Cl13 moved by -0.01500 -0.00001 0.00000
Cl1 0.00041 0.00014 -0.00138
Cl2 -0.00122 -0.00009 0.00021
Cl3 0.00057 0.00009 -0.00087
Cl4 -0.00013 0.00036 -0.00156
Cl5 -0.00077 0.00143 -0.00017
Cl6 -0.02747 -0.00239 0.00254
Cl7 0.00000 -0.00021 -0.00012
Cl8 0.00049 -0.00134 0.00061
Cl9 -0.00018 0.00067 -0.00123
Cl10 -0.00030 -0.00039 0.00000
Cl11 -0.00280 0.00315 -0.00098
Cl12 0.00022 -0.00028 -0.00127
Cl13 0.05485 0.01803 0.01747
Cl14 0.00154 -0.00109 -0.00183
Cl15 -0.00050 -0.00041 -0.00014
Cl16 -0.00042 -0.00114 0.00112
Cl17 0.00014 0.00049 -0.00100
Cl18 0.00010 -0.00033 0.00043
Cl19 0.00145 -0.00088 0.00042
Cl20 -0.00112 0.00056 -0.00082
Cl21 -0.00012 -0.00075 0.00037
Cl22 0.00169 -0.00471 -0.00443
Cl23 0.00042 0.00000 0.00005
Cl24 0.00098 0.00025 -0.00070
Mn1 -0.00022 -0.00068 -0.00045
Mn2 -0.01347 0.00127 -0.01015
Co1 0.00376 -0.00054 -0.00085
Sr1 0.00075 -0.00001 0.00198
Sr2 -0.00088 -0.00007 0.00005
Sr3 -0.00183 0.00164 0.00016
Sr4 0.00023 -0.00031 0.00006
Sr5 -0.00797 -0.00655 -0.00401
Sr6 -0.00263 -0.00333 -0.00165
Eu1 -0.00579 -0.00252 0.00592
Eu2 -0.00042 -0.00051 0.00168
Eu3 0.00066 0.00044 0.00049

Cl13 moved by 0.00606 0.01372 -0.00004
Cl1 0.00040 0.00014 -0.00104
Cl2 -0.00079 0.00003 0.00029
Cl3 0.00016 -0.00001 -0.00086
Cl4 -0.00016 0.00028 -0.00117
Cl5 0.00101 0.00159 -0.00093
Cl6 0.01476 -0.00219 -0.00244
Cl7 -0.00007 -0.00021 0.00018
Cl8 0.00069 -0.00090 0.00064
Cl9 0.00105 -0.00026 -0.00025
Cl10 -0.00031 -0.00029 0.00041
Cl11 0.00067 0.00005 -0.00262
Cl12 0.00039 0.00754 -0.00355
Cl13 -0.03832 -0.04603 -0.01568
Cl14 -0.00041 0.00031 0.00595
Cl15 -0.00160 -0.00123 0.00148
Cl16 0.00066 0.00787 -0.00566
Cl17 0.00016 0.00095 -0.00024
Cl18 0.00014 -0.00026 0.00085
Cl19 0.00062 0.00144 0.00109
Cl20 0.00063 0.00118 -0.00227
Cl21 -0.00034 -0.00080 0.00112
Cl22 0.00465 0.01527 0.01304
Cl23 0.00045 -0.00012 0.00041
Cl24 0.00097 0.00024 -0.00022
Mn1 0.00034 -0.00053 -0.00048
Mn2 0.00390 0.00287 0.00616
Co1 -0.00118 -0.00403 0.00071
Sr1 0.00086 -0.00026 0.00161
Sr2 -0.00079 -0.00002 -0.00081
Sr3 -0.00189 0.00162 -0.00040
Sr4 0.00007 -0.00035 -0.00070
Sr5 0.01163 0.01553 0.00588
Sr6 -0.00002 -0.00172 -0.00011
Eu1 0.00146 0.00289 -0.00023
Eu2 -0.00127 0.00041 0.00007
Eu3 0.00152 -0.00101 -0.00031

Cl13 moved by -0.00606 -0.01372 0.00004
Cl1 0.00041 0.00010 -0.00125
Cl2 -0.00146 -0.00037 0.00015
Cl3 0.00060 0.00024 -0.00049
Cl4 -0.00012 0.00040 -0.00142
Cl5 0.00042 0.00205 -0.00094
Cl6 -0.01172 0.00102 0.00097
Cl7 0.00000 -0.00016 -0.00003
Cl8 0.00052 -0.00149 0.00074
Cl9 -0.00028 0.00039 -0.00134
Cl10 -0.00031 -0.00046 0.00013
Cl11 0.00119 -0.00165 -0.00026
Cl12 -0.00022 -0.00748 0.00196
Cl13 0.03750 0.04680 0.01439
Cl14 -0.00007 -0.00031 -0.00497
Cl15 -0.00119 -0.00067 0.00226
Cl16 -0.00082 -0.00668 0.00410
Cl17 0.00021 0.00036 -0.00087
Cl18 0.00012 -0.00036 0.00058
Cl19 0.00162 -0.00161 0.00026
Cl20 -0.00123 0.00042 -0.00047
Cl21 -0.00001 -0.00067 0.00024
Cl22 -0.00350 -0.01232 -0.01310
Cl23 0.00038 0.00005 0.00017
Cl24 0.00093 0.00033 -0.00029
Mn1 0.00042 -0.00127 -0.00047
Mn2 -0.00630 -0.00365 -0.00218
Co1 0.00482 0.00153 -0.00172
Sr1 0.00078 0.00003 0.00159
Sr2 -0.00083 -0.00005 -0.00027
Sr3 -0.00199 0.00207 -0.00040
Sr4 0.00022 -0.00041 -0.00010
Sr5 -0.01122 -0.01101 -0.00388
Sr6 -0.00478 -0.00071 0.00028
Eu1 -0.00372 -0.00479 0.00504
Eu2 -0.00027 -0.00081 0.00165
Eu3 -0.00008 0.00114 -0.00011

Cl13 moved by 0.00283 0.00093 0.01470
Cl1 0.00047 0.00008 0.00042
Cl2 -0.00068 -0.00029 0.00161
Cl3 0.00033 -0.00023 0.00040
Cl4 -0.00022 0.00029 0.00028
Cl5 0.00070 0.00241 -0.00100
Cl6 0.00945 -0.00061 -0.00807
Cl7 -0.00025 -0.00012 0.00151
Cl8 0.00035 -0.00077 0.00128
Cl9 0.00012 0.00012 -0.00078
Cl10 -0.00018 -0.00035 0.00151
Cl11 0.00402 -0.00369 -0.00385
Cl12 0.00072 -0.00292 -0.00170
Cl13 -0.02796 -0.01379 -0.05690
Cl14 0.00087 0.00533 0.01324
Cl15 -0.00206 -0.00255 0.00748
Cl16 0.00017 -0.00148 -0.00210
Cl17 0.00012 0.00103 0.00135
Cl18 0.00023 -0.00027 0.00232
Cl19 0.00051 0.00032 -0.00113
Cl20 -0.00128 0.00029 0.00070
Cl21 -0.00009 -0.00061 0.00186
Cl22 0.00397 0.01809 0.01185
Cl23 0.00047 -0.00001 0.00194
Cl24 0.00085 0.00040 0.00166
Mn1 0.00133 -0.00136 -0.00308
Mn2 0.00897 -0.00203 0.01897
Co1 -0.00049 -0.00353 -0.00184
Sr1 0.00065 -0.00014 -0.00142
Sr2 -0.00059 -0.00005 -0.00377
Sr3 -0.00228 0.00236 -0.00334
Sr4 0.00008 -0.00052 -0.00348
Sr5 0.00524 0.00746 0.01027
Sr6 -0.00196 -0.00016 0.00790
Eu1 -0.00119 -0.00173 0.00955
Eu2 -0.00171 0.00008 -0.00262
Eu3 0.00134 -0.00101 -0.00108

Cl13 moved by -0.00283 -0.00093 -0.01470
Cl1 0.00034 0.00017 -0.00272
Cl2 -0.00158 -0.00005 -0.00117
Cl3 0.00042 0.00046 -0.00177
Cl4 -0.00005 0.00039 -0.00288
Cl5 0.00075 0.00120 -0.00087
Cl6 -0.00630 -0.00058 0.00658
Cl7 0.00018 -0.00024 -0.00136
Cl8 0.00085 -0.00161 0.00010
Cl9 0.00064 0.00002 -0.00083
Cl10 -0.00045 -0.00040 -0.00098
Cl11 -0.00220 0.00215 0.00101
Cl12 -0.00060 0.00305 0.00000
Cl13 0.02941 0.01536 0.05661
Cl14 -0.00132 -0.00513 -0.01190
Cl15 -0.00072 0.00070 -0.00389
Cl16 -0.00038 0.00249 0.00071
Cl17 0.00024 0.00029 -0.00245
Cl18 0.00002 -0.00034 -0.00090
Cl19 0.00175 -0.00051 0.00247
Cl20 0.00067 0.00130 -0.00343
Cl21 -0.00027 -0.00086 -0.00049
Cl22 -0.00287 -0.01537 -0.01187
Cl23 0.00036 -0.00006 -0.00137
Cl24 0.00105 0.00017 -0.00219
Mn1 -0.00059 -0.00043 0.00214
Mn2 -0.01261 0.00126 -0.01598
Co1 0.00418 0.00104 0.00081
Sr1 0.00098 -0.00009 0.00463
Sr2 -0.00103 -0.00002 0.00270
Sr3 -0.00159 0.00131 0.00256
Sr4 0.00020 -0.00024 0.00268
Sr5 -0.00561 -0.00362 -0.00874
Sr6 -0.00293 -0.00218 -0.00774
Eu1 -0.00123 -0.00030 -0.00459
Eu2 0.00016 -0.00047 0.00435
Eu3 0.00012 0.00113 0.00070

Cl14 moved by 0.01500 0.00001 0.00000
Cl1 0.00037 0.00008 -0.00118
Cl2 -0.00111 -0.00018 0.00030
Cl3 -0.00069 -0.00072 -0.00109
Cl4 -0.00047 0.00019 -0.00119
Cl5 0.00072 0.00178 -0.00076
Cl6 0.00221 -0.00111 -0.00030
Cl7 -0.00004 -0.00016 0.00016
Cl8 0.00058 -0.00118 0.00073
Cl9 0.03141 0.00024 -0.00060
Cl10 0.00025 0.00023 -0.00014
Cl11 0.00171 -0.00076 -0.00187
Cl12 0.00006 0.00070 -0.00024
Cl13 -0.00178 0.00136 0.00098
Cl14 -0.05276 -0.00419 -0.00901
Cl15 -0.00139 -0.00099 0.00194
Cl16 -0.00033 0.00071 -0.00081
Cl17 -0.00182 0.00032 -0.00082
Cl18 0.00017 -0.00039 0.00070
Cl19 -0.00010 0.00061 0.00103
Cl20 0.00027 0.00027 -0.00224
Cl21 -0.00016 -0.00073 0.00076
Cl22 0.00069 0.00167 0.00027
Cl23 0.00151 -0.00059 0.00144
Cl24 0.00095 0.00034 -0.00014
Mn1 0.00034 -0.00088 -0.00068
Mn2 -0.00124 -0.00022 0.00170
Co1 0.00178 -0.00136 -0.00060
Sr1 0.00069 0.00002 0.00233
Sr2 -0.00090 -0.00030 -0.00037
Sr3 -0.00194 0.00182 -0.00049
Sr4 0.00026 -0.00027 -0.00070
Sr5 0.00413 0.00339 -0.00438
Sr6 -0.00241 -0.00122 -0.00046
Eu1 0.00699 0.00862 0.00514
Eu2 0.00739 -0.00292 0.01142
Eu3 0.00471 -0.00418 -0.00090

Cl14 moved by -0.01500 -0.00001 0.00000
Cl1 0.00044 0.00016 -0.00112
Cl2 -0.00114 -0.00017 0.00014
Cl3 0.00144 0.00105 -0.00031
Cl4 0.00019 0.00048 -0.00140
Cl5 0.00071 0.00185 -0.00113
Cl6 0.00091 -0.00011 -0.00117
Cl7 -0.00002 -0.00020 -0.00002
Cl8 0.00062 -0.00120 0.00064
Cl9 -0.03060 -0.00006 -0.00101
Cl10 -0.00087 -0.00098 0.00067
Cl11 0.00013 -0.00079 -0.00099
Cl12 0.00007 -0.00056 -0.00142
Cl13 0.00180 0.00015 -0.00188
Cl14 0.05228 0.00442 0.00985
Cl15 -0.00138 -0.00090 0.00176
Cl16 0.00013 0.00030 -0.00063
Cl17 0.00219 0.00094 -0.00037
Cl18 0.00009 -0.00023 0.00072
Cl19 0.00235 -0.00089 0.00036
Cl20 -0.00087 0.00132 -0.00050
Cl21 -0.00019 -0.00074 0.00060
Cl22 0.00050 0.00148 -0.00001
Cl23 -0.00067 0.00052 -0.00086
Cl24 0.00095 0.00024 -0.00038
Mn1 0.00041 -0.00092 -0.00025
Mn2 -0.00107 -0.00064 0.00237
Co1 0.00188 -0.00115 -0.00041
Sr1 0.00094 -0.00024 0.00088
Sr2 -0.00073 0.00023 -0.00069
Sr3 -0.00194 0.00186 -0.00029
Sr4 0.00002 -0.00049 -0.00010
Sr5 -0.00450 0.00031 0.00559
Sr6 -0.00250 -0.00106 0.00064
Eu1 -0.00943 -0.01098 -0.00079
Eu2 -0.00864 0.00236 -0.00918
Eu3 -0.00347 0.00464 0.00059

Cl14 moved by 0.00606 0.01372 -0.00004
Cl1 0.00036 0.00020 -0.00119
Cl2 -0.00111 -0.00014 0.00022
Cl3 -0.00098 0.01198 -0.00638
Cl4 -0.00014 -0.00002 -0.00154
Cl5 0.00076 0.00186 -0.00078
Cl6 0.00231 -0.00039 -0.00033
Cl7 -0.00002 -0.00023 0.00010
Cl8 0.00060 -0.00122 0.00067
Cl9 0.01317 -0.00389 -0.00072
Cl10 -0.00054 0.00010 0.00023
Cl11 0.00177 -0.00094 -0.00206
Cl12 -0.00037 0.00158 -0.00050
Cl13 0.00026 0.00088 0.00476
Cl14 -0.02472 -0.04846 -0.00035
Cl15 -0.00140 -0.00106 0.00205
Cl16 -0.00014 0.00061 -0.00118
Cl17 -0.00090 0.00235 0.00590
Cl18 0.00018 -0.00005 0.00105
Cl19 0.00087 0.01275 -0.00533
Cl20 0.00045 0.00160 -0.00198
Cl21 -0.00017 -0.00068 0.00074
Cl22 0.00061 0.00198 0.00031
Cl23 0.00052 -0.00003 0.00019
Cl24 0.00090 0.00026 -0.00017
Mn1 0.00038 -0.00088 -0.00062
Mn2 -0.00194 -0.00007 0.00129
Co1 0.00162 -0.00147 -0.00038
Sr1 -0.00034 -0.00131 0.00271
Sr2 -0.00030 0.00049 -0.00103
Sr3 -0.00201 0.00189 -0.00051
Sr4 0.00021 -0.00049 -0.00033
Sr5 0.00247 0.00590 -0.00277
Sr6 -0.00150 -0.00208 0.00053
Eu1 0.00882 0.01362 0.00614
Eu2 -0.00036 0.00267 0.00123
Eu3 0.00072 0.00271 -0.00002

Cl14 moved by -0.00606 -0.01372 0.00004
Cl1 0.00045 0.00004 -0.00111
Cl2 -0.00114 -0.00020 0.00022
Cl3 0.00177 -0.01200 0.00519
Cl4 -0.00013 0.00070 -0.00106
Cl5 0.00067 0.00177 -0.00111
Cl6 0.00080 -0.00080 -0.00115
Cl7 -0.00004 -0.00014 0.00004
Cl8 0.00061 -0.00116 0.00070
Cl9 -0.01237 0.00399 -0.00088
Cl10 -0.00008 -0.00087 0.00031
Cl11 0.00006 -0.00062 -0.00080
Cl12 0.00050 -0.00146 -0.00116
Cl13 -0.00026 0.00064 -0.00572
Cl14 0.02548 0.04957 0.00207
Cl15 -0.00137 -0.00082 0.00164
Cl16 -0.00005 0.00039 -0.00026
Cl17 0.00123 -0.00108 -0.00697
Cl18 0.00007 -0.00056 0.00037
Cl19 0.00129 -0.01273 0.00650
Cl20 -0.00106 0.00000 -0.00074
Cl21 -0.00019 -0.00079 0.00062
Cl22 0.00058 0.00117 -0.00005
Cl23 0.00030 -0.00003 0.00036
Cl24 0.00100 0.00031 -0.00036
Mn1 0.00037 -0.00092 -0.00030
Mn2 -0.00037 -0.00080 0.00279
Co1 0.00204 -0.00103 -0.00062
Sr1 0.00199 0.00108 0.00048
Sr2 -0.00132 -0.00056 -0.00003
Sr3 -0.00186 0.00179 -0.00026
Sr4 0.00008 -0.00027 -0.00045
Sr5 -0.00290 -0.00225 0.00401
Sr6 -0.00340 -0.00020 -0.00033
Eu1 -0.01200 -0.01674 -0.00212
Eu2 -0.00122 -0.00308 0.00045
Eu3 0.00051 -0.00235 -0.00034

Cl14 moved by 0.00283 0.00093 0.01470
Cl1 0.00039 0.00006 0.00006
Cl2 -0.00083 -0.00037 0.00173
Cl3 -0.00010 -0.00538 -0.00123
Cl4 -0.00030 -0.00005 -0.00008
Cl5 0.00113 0.00170 0.00035
Cl6 0.00140 -0.00057 -0.00072
Cl7 -0.00029 -0.00014 0.00153
Cl8 0.00029 -0.00085 0.00166
Cl9 0.00626 -0.00024 -0.00700
Cl10 0.00027 0.00004 0.00004
Cl11 0.00018 -0.00101 -0.00024
Cl12 -0.00055 0.00023 -0.00262
Cl13 0.00193 0.00567 0.01174
Cl14 -0.02021 -0.00116 -0.05625
Cl15 -0.00190 -0.00125 0.00365
Cl16 -0.00017 0.00009 0.00044
Cl17 -0.00036 0.00767 0.00972
Cl18 0.00024 -0.00012 0.00253
Cl19 0.00156 -0.00542 0.00031
Cl20 0.00069 0.00056 -0.00396
Cl21 0.00004 -0.00057 0.00182
Cl22 0.00097 0.00258 0.00132
Cl23 0.00164 -0.00088 0.00284
Cl24 0.00092 0.00035 0.00130
Mn1 0.00036 -0.00108 -0.00323
Mn2 -0.00274 -0.00054 -0.00106
Co1 0.00169 -0.00156 -0.00302
Sr1 0.00025 -0.00086 0.00100
Sr2 -0.00007 -0.00005 -0.00363
Sr3 -0.00206 0.00197 -0.00313
Sr4 0.00032 -0.00040 -0.00340
Sr5 -0.00223 0.00064 0.00921
Sr6 -0.00219 -0.00189 -0.00065
Eu1 0.00399 0.00525 0.01137
Eu2 0.00965 -0.00393 0.01976
Eu3 -0.00013 0.00151 0.00777

Cl14 moved by -0.00283 -0.00093 -0.01470
Cl1 0.00042 0.00018 -0.00235
Cl2 -0.00142 0.00002 -0.00129
Cl3 0.00087 0.00559 -0.00018
Cl4 0.00002 0.00072 -0.00252
Cl5 0.00030 0.00192 -0.00223
Cl6 0.00172 -0.00065 -0.00072
Cl7 0.00023 -0.00022 -0.00138
Cl8 0.00091 -0.00153 -0.00028
Cl9 -0.00549 0.00036 0.00542
Cl10 -0.00089 -0.00078 0.00047
Cl11 0.00166 -0.00055 -0.00262
Cl12 0.00068 -0.00010 0.00097
Cl13 -0.00197 -0.00436 -0.01310
Cl14 0.01863 0.00161 0.05655
Cl15 -0.00087 -0.00063 0.00005
Cl16 -0.00002 0.00092 -0.00186
Cl17 0.00071 -0.00615 -0.01055
Cl18 0.00002 -0.00049 -0.00110
Cl19 0.00072 0.00525 0.00110
Cl20 -0.00129 0.00103 0.00120
Cl21 -0.00040 -0.00091 -0.00045
Cl22 0.00022 0.00056 -0.00107
Cl23 -0.00079 0.00079 -0.00224
Cl24 0.00098 0.00022 -0.00182
Mn1 0.00040 -0.00072 0.00229
Mn2 0.00046 -0.00033 0.00513
Co1 0.00197 -0.00094 0.00200
Sr1 0.00137 0.00062 0.00224
Sr2 -0.00154 -0.00002 0.00257
Sr3 -0.00182 0.00171 0.00234
Sr4 -0.00003 -0.00036 0.00260
Sr5 0.00200 0.00312 -0.00812
Sr6 -0.00273 -0.00038 0.00080
Eu1 -0.00627 -0.00733 -0.00684
Eu2 -0.01029 0.00314 -0.01692
Eu3 0.00156 -0.00133 -0.00816

Cl15 moved by 0.01500 0.00001 0.00000
Cl1 0.00017 0.00036 -0.00126
Cl2 -0.00096 0.00023 0.00048
Cl3 0.00037 0.00011 -0.00118
Cl4 -0.00014 0.00030 -0.00175
Cl5 0.01028 0.00207 0.00290
Cl6 0.00190 -0.00023 -0.00104
Cl7 0.00146 0.00015 0.00034
Cl8 0.01355 0.00279 0.00030
Cl9 0.00039 0.00007 -0.00130
Cl10 -0.00031 -0.00033 -0.00024
Cl11 0.00442 -0.00468 -0.00535
Cl12 0.00007 -0.00016 -0.00145
Cl13 -0.00091 0.00091 -0.00102
Cl14 -0.00023 -0.00001 -0.00005
Cl15 -0.04555 0.00458 0.02402
Cl16 -0.00016 0.00320 0.00247
Cl17 0.00018 0.00069 -0.00105
Cl18 0.00055 -0.00045 0.00074
Cl19 0.00114 -0.00005 0.00047
Cl20 -0.00028 0.00079 -0.00187
Cl21 -0.00014 -0.00416 -0.00035
Cl22 -0.00078 0.00369 0.00056
Cl23 0.00047 -0.00037 -0.00051
Cl24 -0.00114 -0.00026 -0.00868
Mn1 0.00826 -0.00593 -0.00576
Mn2 0.00827 0.00124 -0.01085
Co1 0.00113 -0.00297 -0.00262
Sr1 0.00078 0.00001 0.00245
Sr2 -0.00163 -0.00037 0.00078
Sr3 0.00145 -0.00211 0.00335
Sr4 0.00098 0.00038 -0.00006
Sr5 -0.00117 0.00191 0.00161
Sr6 -0.00140 -0.00031 -0.00015
Eu1 -0.00109 -0.00096 0.00327
Eu2 -0.00070 -0.00022 0.00196
Eu3 0.00078 0.00009 0.00077

Cl15 moved by -0.01500 -0.00001 0.00000
Cl1 0.00064 -0.00012 -0.00104
Cl2 -0.00131 -0.00057 -0.00004
Cl3 0.00038 0.00013 -0.00018
Cl4 -0.00014 0.00037 -0.00085
Cl5 -0.00883 0.00146 -0.00471
Cl6 0.00123 -0.00098 -0.00042
Cl7 -0.00153 -0.00052 -0.00021
Cl8 -0.01223 -0.00497 0.00102
Cl9 0.00038 0.00007 -0.00030
Cl10 -0.00031 -0.00042 0.00076
Cl11 -0.00261 0.00317 0.00255
Cl12 0.00005 0.00030 -0.00021
Cl13 0.00087 0.00058 0.00002
Cl14 -0.00023 0.00002 0.00101
Cl15 0.04206 -0.00585 -0.02031
Cl16 -0.00008 -0.00220 -0.00390
Cl17 0.00019 0.00062 -0.00006
Cl18 -0.00028 -0.00017 0.00069
Cl19 0.00112 -0.00015 0.00088
Cl20 -0.00032 0.00080 -0.00088
Cl21 -0.00023 0.00267 0.00170
Cl22 0.00196 -0.00045 -0.00032
Cl23 0.00036 0.00030 0.00108
Cl24 0.00296 0.00083 0.00818
Mn1 -0.00647 0.00352 0.00418
Mn2 -0.01087 -0.00240 0.01570
Co1 0.00256 0.00043 0.00156
Sr1 0.00085 -0.00024 0.00076
Sr2 0.00001 0.00030 -0.00184
Sr3 -0.00533 0.00588 -0.00424
Sr4 -0.00069 -0.00113 -0.00074
Sr5 0.00060 0.00168 -0.00009
Sr6 -0.00351 -0.00195 0.00032
Eu1 -0.00104 -0.00088 0.00126
Eu2 -0.00084 -0.00018 -0.00023
Eu3 0.00066 0.00004 -0.00117

Cl15 moved by 0.00606 0.01372 -0.00004
Cl1 0.00057 0.00028 -0.00174
Cl2 0.00041 0.00254 -0.00027
Cl3 0.00037 0.00014 -0.00111
Cl4 -0.00011 0.00039 -0.00160
Cl5 0.00424 0.00314 -0.00033
Cl6 0.00181 -0.00052 -0.00138
Cl7 0.00021 -0.00043 0.00070
Cl8 0.00601 0.00072 0.00019
Cl9 0.00041 0.00001 -0.00120
Cl10 -0.00031 -0.00040 -0.00016
Cl11 0.00104 -0.00167 -0.00144
Cl12 0.00006 0.00018 -0.00132
Cl13 -0.00086 0.00075 -0.00214
Cl14 -0.00028 -0.00010 -0.00002
Cl15 -0.01425 -0.03650 0.02510
Cl16 0.00281 0.00681 0.00634
Cl17 0.00017 0.00061 -0.00101
Cl18 -0.00056 0.00000 -0.00038
Cl19 0.00104 0.00009 0.00072
Cl20 -0.00027 0.00083 -0.00179
Cl21 -0.00083 0.00227 0.00240
Cl22 -0.00017 0.01548 -0.00466
Cl23 0.00044 -0.00010 -0.00024
Cl24 0.00032 -0.00203 -0.00129
Mn1 -0.00266 0.00400 -0.00221
Mn2 0.00764 0.00535 -0.01217
Co1 -0.00131 -0.00573 -0.00368
Sr1 0.00077 -0.00018 0.00256
Sr2 -0.00107 0.00020 0.00021
Sr3 -0.00297 0.00546 -0.00481
Sr4 -0.00002 -0.00069 -0.00065
Sr5 -0.00067 0.00258 0.00081
Sr6 -0.00084 -0.00230 0.00079
Eu1 -0.00119 -0.00111 0.00341
Eu2 -0.00072 -0.00018 0.00173
Eu3 0.00080 0.00010 0.00057

Cl15 moved by -0.00606 -0.01372 0.00004
Cl1 0.00024 -0.00004 -0.00056
Cl2 -0.00263 -0.00281 0.00067
Cl3 0.00039 0.00010 -0.00025
Cl4 -0.00017 0.00028 -0.00100
Cl5 -0.00289 0.00048 -0.00156
Cl6 0.00131 -0.00070 -0.00009
Cl7 -0.00029 0.00007 -0.00056
Cl8 -0.00467 -0.00310 0.00116
Cl9 0.00035 0.00013 -0.00040
Cl10 -0.00031 -0.00035 0.00069
Cl11 0.00081 0.00008 -0.00144
Cl12 0.00006 -0.00005 -0.00034
Cl13 0.00084 0.00074 0.00115
Cl14 -0.00019 0.00012 0.00097
Cl15 0.01168 0.03456 -0.02228
Cl16 -0.00293 -0.00565 -0.00756
Cl17 0.00019 0.00070 -0.00011
Cl18 0.00081 -0.00061 0.00179
Cl19 0.00121 -0.00028 0.00064
Cl20 -0.00034 0.00076 -0.00095
Cl21 0.00049 -0.00375 -0.00105
Cl22 0.00140 -0.01265 0.00512
Cl23 0.00040 0.00004 0.00082
Cl24 0.00156 0.00258 0.00087
Mn1 0.00337 -0.00570 0.00130
Mn2 -0.01020 -0.00614 0.01681
Co1 0.00495 0.00322 0.00267
Sr1 0.00086 -0.00005 0.00065
Sr2 -0.00054 -0.00027 -0.00128
Sr3 -0.00097 -0.00176 0.00394
Sr4 0.00030 -0.00008 -0.00014
Sr5 0.00009 0.00101 0.00070
Sr6 -0.00407 0.00001 -0.00061
Eu1 -0.00095 -0.00074 0.00112
Eu2 -0.00082 -0.00021 -0.00001
Eu3 0.00065 0.00003 -0.00098

Cl15 moved by 0.00283 0.00093 0.01470
Cl1 0.00026 -0.00047 -0.00012
Cl2 -0.00246 -0.00110 -0.00207
Cl3 0.00039 0.00010 0.00074
Cl4 -0.00031 0.00039 -0.00003
Cl5 -0.00121 0.00097 -0.00399
Cl6 0.00129 -0.00088 0.00015
Cl7 0.00095 0.00022 0.00024
Cl8 0.00114 -0.00314 -0.00214
Cl9 0.00037 0.00012 0.00056
Cl10 -0.00027 -0.00044 0.00176
Cl11 -0.00236 0.00277 0.00124
Cl12 0.00013 0.00003 0.00048
Cl13 0.00177 -0.00052 0.00477
Cl14 -0.00015 0.00019 0.00213
Cl15 0.01286 0.01299 -0.07061
Cl16 0.00263 0.00713 0.00302
Cl17 0.00015 0.00064 0.00101
Cl18 0.00098 -0.00061 0.00248
Cl19 0.00092 -0.00014 0.00191
Cl20 -0.00041 0.00080 0.00013
Cl21 -0.00041 0.00030 -0.00037
Cl22 0.00068 -0.00766 -0.00020
Cl23 0.00046 0.00049 0.00212
Cl24 -0.00335 0.00267 0.01896
Mn1 -0.00122 -0.00075 0.00893
Mn2 -0.01281 -0.00692 0.02321
Co1 0.00237 0.00052 0.00701
Sr1 0.00091 -0.00017 -0.00123
Sr2 0.00043 0.00031 -0.00395
Sr3 0.00149 -0.00495 0.01290
Sr4 -0.00071 -0.00199 -0.00099
Sr5 -0.00041 0.00128 -0.00176
Sr6 -0.00324 -0.00134 -0.00013
Eu1 -0.00067 -0.00066 -0.00096
Eu2 -0.00091 -0.00022 -0.00220
Eu3 0.00075 0.00004 -0.00304

Cl15 moved by -0.00283 -0.00093 -0.01470
Cl1 0.00055 0.00071 -0.00217
Cl2 0.00021 0.00074 0.00253
Cl3 0.00037 0.00013 -0.00210
Cl4 0.00003 0.00029 -0.00256
Cl5 0.00263 0.00267 0.00206
Cl6 0.00183 -0.00034 -0.00163
Cl7 -0.00104 -0.00059 -0.00009
Cl8 0.00001 0.00072 0.00354
Cl9 0.00040 0.00002 -0.00216
Cl10 -0.00035 -0.00031 -0.00123
Cl11 0.00414 -0.00428 -0.00407
Cl12 -0.00001 0.00010 -0.00214
Cl13 -0.00175 0.00197 -0.00562
Cl14 -0.00032 -0.00017 -0.00117
Cl15 -0.01469 -0.01503 0.07436
Cl16 -0.00275 -0.00593 -0.00434
Cl17 0.00021 0.00067 -0.00212
Cl18 -0.00073 0.00000 -0.00106
Cl19 0.00133 -0.00005 -0.00056
Cl20 -0.00019 0.00080 -0.00287
Cl21 0.00006 -0.00175 0.00175
Cl22 0.00050 0.01076 0.00041
Cl23 0.00037 -0.00056 -0.00155
Cl24 0.00542 -0.00217 -0.02006
Mn1 0.00214 -0.00111 -0.00991
Mn2 0.00958 0.00558 -0.01814
Co1 0.00130 -0.00299 -0.00799
Sr1 0.00072 -0.00007 0.00444
Sr2 -0.00206 -0.00038 0.00288
Sr3 -0.00567 0.00924 -0.01434
Sr4 0.00100 0.00123 0.00017
Sr5 -0.00017 0.00230 0.00328
Sr6 -0.00167 -0.00094 0.00034
Eu1 -0.00145 -0.00118 0.00548
Eu2 -0.00063 -0.00018 0.00392
Eu3 0.00070 0.00009 0.00264

Cl16 moved by 0.01500 0.00001 0.00000
Cl1 0.00040 0.00011 -0.00152
Cl2 -0.00245 -0.00038 0.00019
Cl3 0.00038 0.00007 -0.00097
Cl4 -0.00012 0.00034 -0.00161
Cl5 0.00090 0.00023 0.00055
Cl6 0.00105 -0.00141 -0.00084
Cl7 0.00007 -0.00051 -0.00035
Cl8 0.00267 -0.00279 -0.00270
Cl9 0.00089 -0.00004 -0.00050
Cl10 -0.00030 -0.00034 -0.00003
Cl11 0.02093 0.00099 -0.00222
Cl12 0.00083 0.00066 -0.00149
Cl13 0.00032 0.00143 -0.00032
Cl14 -0.00046 0.00007 0.00045
Cl15 -0.00140 0.00222 0.00440
Cl16 -0.07532 -0.01058 0.04395
Cl17 0.00017 0.00069 -0.00086
Cl18 0.00014 -0.00029 0.00037
Cl19 -0.00008 -0.00108 -0.00257
Cl20 -0.00028 0.00060 -0.00185
Cl21 0.00005 -0.00036 0.00048
Cl22 0.00870 0.01232 -0.00146
Cl23 0.00041 -0.00003 -0.00001
Cl24 0.00088 0.00023 -0.00033
Mn1 0.00066 -0.00016 -0.00107
Mn2 -0.00018 -0.00174 0.00087
Co1 0.03350 0.01126 -0.04091
Sr1 0.00086 -0.00014 0.00228
Sr2 -0.00077 0.00001 0.00010
Sr3 -0.00249 0.00186 -0.00039
Sr4 0.00003 -0.00046 0.00019
Sr5 0.00565 -0.00233 0.00806
Sr6 0.00562 -0.00975 -0.00471
Eu1 -0.00079 -0.00031 0.00269
Eu2 -0.00076 -0.00009 0.00132
Eu3 0.00034 -0.00030 0.00075

Cl16 moved by -0.01500 -0.00001 0.00000
Cl1 0.00041 0.00014 -0.00077
Cl2 0.00021 0.00001 0.00032
Cl3 0.00038 0.00016 -0.00038
Cl4 -0.00015 0.00034 -0.00098
Cl5 0.00054 0.00340 -0.00245
Cl6 0.00208 0.00020 -0.00062
Cl7 -0.00013 0.00015 0.00050
Cl8 -0.00147 0.00041 0.00404
Cl9 -0.00013 0.00019 -0.00110
Cl10 -0.00032 -0.00041 0.00056
Cl11 -0.01936 -0.00275 -0.00055
Cl12 -0.00072 -0.00053 -0.00016
Cl13 -0.00033 0.00008 -0.00066
Cl14 -0.00001 -0.00005 0.00052
Cl15 -0.00133 -0.00411 -0.00072
Cl16 0.07504 0.01054 -0.04414
Cl17 0.00020 0.00062 -0.00025
Cl18 0.00012 -0.00033 0.00105
Cl19 0.00237 0.00089 0.00387
Cl20 -0.00032 0.00099 -0.00089
Cl21 -0.00041 -0.00112 0.00088
Cl22 -0.00746 -0.00899 0.00163
Cl23 0.00042 -0.00004 0.00059
Cl24 0.00102 0.00035 -0.00019
Mn1 0.00010 -0.00165 0.00014
Mn2 -0.00213 0.00091 0.00323
Co1 -0.02920 -0.01315 0.03812
Sr1 0.00078 -0.00009 0.00092
Sr2 -0.00085 -0.00008 -0.00117
Sr3 -0.00139 0.00182 -0.00040
Sr4 0.00026 -0.00030 -0.00100
Sr5 -0.00614 0.00577 -0.00628
Sr6 -0.01104 0.00804 0.00517
Eu1 -0.00134 -0.00153 0.00183
Eu2 -0.00077 -0.00030 0.00040
Eu3 0.00110 0.00043 -0.00116

Cl16 moved by 0.00606 0.01372 -0.00004
Cl1 0.00036 0.00000 -0.00164
Cl2 -0.00149 -0.00048 -0.00215
Cl3 0.00039 0.00017 -0.00091
Cl4 -0.00013 0.00037 -0.00162
Cl5 0.00041 0.00370 -0.00142
Cl6 0.00146 0.00012 -0.00008
Cl7 0.00009 -0.00008 -0.00021
Cl8 0.00008 -0.00170 0.00098
Cl9 0.00003 0.00027 -0.00144
Cl10 -0.00033 -0.00042 -0.00003
Cl11 0.00904 -0.00042 -0.00191
Cl12 -0.00027 -0.00017 -0.00051
Cl13 0.00160 0.00753 -0.00291
Cl14 -0.00014 0.00006 0.00004
Cl15 0.00102 0.00540 0.00805
Cl16 -0.04044 -0.04497 0.03791
Cl17 0.00018 0.00063 -0.00085
Cl18 0.00014 -0.00037 0.00043
Cl19 0.00028 -0.00136 0.00228
Cl20 -0.00026 0.00083 -0.00172
Cl21 -0.00006 -0.00048 0.00021
Cl22 0.01298 0.01337 -0.00286
Cl23 0.00043 0.00001 -0.00002
Cl24 0.00082 0.00032 -0.00014
Mn1 0.00144 -0.00177 -0.00020
Mn2 -0.00208 -0.00445 0.00050
Co1 0.02703 0.01470 -0.03809
Sr1 0.00087 -0.00013 0.00224
Sr2 -0.00078 0.00004 0.00000
Sr3 -0.00190 0.00277 -0.00053
Sr4 -0.00008 -0.00070 0.00050
Sr5 0.00044 0.00214 0.00160
Sr6 -0.00962 0.00625 -0.00002
Eu1 -0.00139 -0.00120 0.00261
Eu2 -0.00078 -0.00023 0.00156
Eu3 0.00066 0.00024 0.00027

Cl16 moved by -0.00606 -0.01372 0.00004
Cl1 0.00046 0.00025 -0.00065
Cl2 -0.00077 0.00012 0.00261
Cl3 0.00037 0.00007 -0.00045
Cl4 -0.00015 0.00030 -0.00097
Cl5 0.00101 -0.00005 -0.00048
Cl6 0.00165 -0.00133 -0.00138
Cl7 -0.00015 -0.00028 0.00036
Cl8 0.00109 -0.00066 0.00042
Cl9 0.00073 -0.00013 -0.00016
Cl10 -0.00030 -0.00033 0.00056
Cl11 -0.00743 -0.00113 -0.00093
Cl12 0.00039 0.00030 -0.00115
Cl13 -0.00164 -0.00626 0.00206
Cl14 -0.00033 -0.00004 0.00092
Cl15 -0.00386 -0.00744 -0.00458
Cl16 0.03982 0.04624 -0.03786
Cl17 0.00019 0.00068 -0.00026
Cl18 0.00011 -0.00025 0.00099
Cl19 0.00198 0.00116 -0.00098
Cl20 -0.00034 0.00076 -0.00102
Cl21 -0.00029 -0.00099 0.00115
Cl22 -0.01144 -0.00994 0.00298
Cl23 0.00041 -0.00008 0.00060
Cl24 0.00108 0.00025 -0.00039
Mn1 -0.00070 -0.00003 -0.00072
Mn2 -0.00020 0.00358 0.00358
Co1 -0.02280 -0.01738 0.03591
Sr1 0.00076 -0.00010 0.00096
Sr2 -0.00085 -0.00011 -0.00107
Sr3 -0.00197 0.00089 -0.00025
Sr4 0.00037 -0.00005 -0.00130
Sr5 -0.00107 0.00147 -0.00018
Sr6 0.00461 -0.00857 0.00021
Eu1 -0.00073 -0.00063 0.00190
Eu2 -0.00076 -0.00016 0.00017
Eu3 0.00078 -0.00012 -0.00067

Cl16 moved by 0.00283 0.00093 0.01470
Cl1 0.00054 0.00033 0.00073
Cl2 -0.00130 -0.00269 0.00772
Cl3 0.00025 0.00017 0.00049
Cl4 -0.00021 0.00026 0.00022
Cl5 0.00047 0.00106 -0.00305
Cl6 0.00216 -0.00076 -0.00257
Cl7 -0.00005 -0.00013 0.00137
Cl8 -0.00289 0.00098 0.00338
Cl9 0.00124 -0.00044 0.00111
Cl10 -0.00037 -0.00036 0.00183
Cl11 0.00301 -0.00138 -0.00572
Cl12 0.00062 0.00062 -0.00088
Cl13 -0.00163 -0.00314 -0.00143
Cl14 -0.00035 -0.00043 0.00164
Cl15 0.00185 0.00598 0.00533
Cl16 0.02703 0.01682 -0.08692
Cl17 0.00025 0.00063 0.00091
Cl18 0.00013 -0.00029 0.00214
Cl19 -0.00141 0.00408 0.01333
Cl20 -0.00025 0.00115 0.00031
Cl21 -0.00007 -0.00115 0.00093
Cl22 -0.00234 -0.00092 -0.00460
Cl23 0.00036 -0.00008 0.00183
Cl24 0.00085 0.00034 0.00077
Mn1 0.00041 -0.00178 -0.00054
Mn2 -0.00130 0.00133 0.00847
Co1 -0.02560 -0.01723 0.04738
Sr1 0.00065 -0.00012 -0.00144
Sr2 -0.00078 -0.00017 -0.00350
Sr3 -0.00228 0.00123 -0.00279
Sr4 0.00097 0.00011 -0.00385
Sr5 0.00520 -0.00218 0.01355
Sr6 -0.00455 -0.00010 0.00784
Eu1 -0.00154 -0.00191 0.00143
Eu2 -0.00066 -0.00019 -0.00202
Eu3 0.00163 0.00036 -0.00347

Cl16 moved by -0.00283 -0.00093 -0.01470
Cl1 0.00027 -0.00009 -0.00302
Cl2 -0.00093 0.00241 -0.00740
Cl3 0.00050 0.00006 -0.00185
Cl4 -0.00007 0.00041 -0.00281
Cl5 0.00096 0.00256 0.00118
Cl6 0.00096 -0.00047 0.00108
Cl7 -0.00002 -0.00023 -0.00121
Cl8 0.00413 -0.00338 -0.00201
Cl9 -0.00046 0.00057 -0.00269
Cl10 -0.00025 -0.00039 -0.00130
Cl11 -0.00110 -0.00015 0.00281
Cl12 -0.00049 -0.00048 -0.00080
Cl13 0.00161 0.00459 0.00042
Cl14 -0.00012 0.00045 -0.00068
Cl15 -0.00470 -0.00807 -0.00174
Cl16 -0.02961 -0.01612 0.08646
Cl17 0.00012 0.00068 -0.00201
Cl18 0.00013 -0.00032 -0.00071
Cl19 0.00359 -0.00413 -0.01160
Cl20 -0.00035 0.00045 -0.00304
Cl21 -0.00028 -0.00032 0.00045
Cl22 0.00343 0.00394 0.00489
Cl23 0.00047 0.00001 -0.00125
Cl24 0.00105 0.00024 -0.00128
Mn1 0.00035 -0.00002 -0.00042
Mn2 -0.00101 -0.00222 -0.00438
Co1 0.03124 0.01568 -0.05028
Sr1 0.00098 -0.00011 0.00463
Sr2 -0.00084 0.00010 0.00242
Sr3 -0.00159 0.00246 0.00199
Sr4 -0.00070 -0.00087 0.00304
Sr5 -0.00527 0.00532 -0.01121
Sr6 -0.00035 -0.00220 -0.00765
Eu1 -0.00060 0.00007 0.00311
Eu2 -0.00088 -0.00020 0.00374
Eu3 -0.00017 -0.00023 0.00305

Cl17 moved by 0.01500 0.00001 0.00000
Cl1 0.00104 -0.00038 -0.00057
Cl2 -0.00112 -0.00018 0.00037
Cl3 0.00087 -0.00041 -0.00154
Cl4 -0.00144 0.00098 -0.00111
Cl5 0.00072 0.00181 -0.00090
Cl6 0.00152 -0.00064 -0.00079
Cl7 -0.00025 -0.00002 0.00003
Cl8 0.00058 -0.00120 0.00073
Cl9 0.00096 0.00067 -0.00122
Cl10 0.03088 -0.00033 0.00036
Cl11 0.00090 -0.00072 -0.00139
Cl12 0.00097 -0.00043 0.00011
Cl13 0.00003 0.00070 -0.00055
Cl14 -0.00224 -0.00025 0.00038
Cl15 -0.00139 -0.00095 0.00182
Cl16 -0.00011 0.00050 -0.00065
Cl17 -0.05339 -0.00111 -0.00474
Cl18 -0.00168 -0.00017 0.00072
Cl19 0.00077 -0.00024 0.00078
Cl20 -0.00111 -0.00034 -0.00181
Cl21 -0.00014 -0.00067 0.00076
Cl22 0.00062 0.00157 0.00019
Cl23 0.00050 0.00063 0.00096
Cl24 0.00186 0.00049 -0.00097
Mn1 0.00045 -0.00097 -0.00043
Mn2 -0.00116 -0.00047 0.00203
Co1 0.00181 -0.00124 -0.00065
Sr1 0.00789 0.00851 0.00432
Sr2 0.00482 0.00204 -0.00729
Sr3 -0.00195 0.00201 -0.00071
Sr4 0.00007 -0.00048 -0.00098
Sr5 -0.00035 0.00156 0.00093
Sr6 -0.00235 -0.00104 -0.00014
Eu1 -0.00120 -0.00084 0.00301
Eu2 0.00424 -0.00595 -0.00038
Eu3 0.00838 -0.00243 0.00923

Cl17 moved by -0.01500 -0.00001 0.00000
Cl1 -0.00022 0.00063 -0.00172
Cl2 -0.00113 -0.00016 0.00007
Cl3 -0.00012 0.00065 0.00017
Cl4 0.00116 -0.00022 -0.00152
Cl5 0.00071 0.00182 -0.00098
Cl6 0.00160 -0.00057 -0.00068
Cl7 0.00019 -0.00035 0.00012
Cl8 0.00062 -0.00118 0.00064
Cl9 -0.00020 -0.00054 -0.00038
Cl10 -0.03149 -0.00045 0.00019
Cl11 0.00093 -0.00083 -0.00147
Cl12 -0.00086 0.00057 -0.00178
Cl13 -0.00005 0.00079 -0.00042
Cl14 0.00177 0.00031 0.00066
Cl15 -0.00138 -0.00093 0.00188
Cl16 -0.00008 0.00050 -0.00078
Cl17 0.05377 0.00235 0.00368
Cl18 0.00194 -0.00047 0.00062
Cl19 0.00149 0.00005 0.00057
Cl20 0.00051 0.00185 -0.00089
Cl21 -0.00021 -0.00081 0.00060
Cl22 0.00057 0.00158 0.00007
Cl23 0.00033 -0.00070 -0.00038
Cl24 0.00004 0.00008 0.00045
Mn1 0.00030 -0.00083 -0.00050
Mn2 -0.00114 -0.00040 0.00204
Co1 0.00185 -0.00126 -0.00037
Sr1 -0.00601 -0.00831 -0.00096
Sr2 -0.00668 -0.00225 0.00660
Sr3 -0.00192 0.00167 -0.00007
Sr4 0.00021 -0.00027 0.00018
Sr5 -0.00022 0.00203 0.00058
Sr6 -0.00257 -0.00124 0.00032
Eu1 -0.00094 -0.00101 0.00151
Eu2 -0.00555 0.00518 0.00200
Eu3 -0.00721 0.00272 -0.01012

Cl17 moved by 0.00606 0.01372 -0.00004
Cl1 0.00126 0.00024 -0.00060
Cl2 -0.00109 -0.00010 0.00030
Cl3 0.00109 0.00095 -0.00121
Cl4 -0.00020 0.01211 -0.00687
Cl5 0.00072 0.00183 -0.00097
Cl6 0.00152 -0.00053 -0.00080
Cl7 -0.00014 -0.00027 -0.00034
Cl8 0.00055 -0.00130 0.00074
Cl9 0.00014 0.00044 -0.00082
Cl10 0.01235 -0.00448 0.00032
Cl11 0.00089 -0.00081 -0.00140
Cl12 0.00013 0.00007 -0.00094
Cl13 0.00016 0.00095 -0.00021
Cl14 -0.00131 0.00176 0.00677
Cl15 -0.00135 -0.00100 0.00182
Cl16 -0.00007 0.00047 -0.00072
Cl17 -0.02355 -0.04789 -0.00131
Cl18 -0.00054 0.00026 0.00610
Cl19 0.00114 -0.00041 0.00041
Cl20 -0.00176 0.01250 -0.00693
Cl21 -0.00017 -0.00038 0.00079
Cl22 0.00060 0.00163 0.00017
Cl23 -0.00007 0.00151 0.00058
Cl24 0.00175 0.00046 -0.00113
Mn1 0.00035 -0.00102 -0.00015
Mn2 -0.00126 -0.00045 0.00200
Co1 0.00181 -0.00126 -0.00058
Sr1 0.00990 0.01373 0.00549
Sr2 0.00309 0.00468 -0.00542
Sr3 -0.00241 0.00240 -0.00102
Sr4 0.00116 -0.00160 0.00014
Sr5 0.00015 0.00228 0.00035
Sr6 -0.00241 -0.00121 0.00022
Eu1 -0.00232 -0.00216 0.00338
Eu2 -0.00156 0.00375 0.00129
Eu3 0.00147 0.00284 0.00050

Cl17 moved by -0.00606 -0.01372 0.00004
Cl1 -0.00044 -0.00002 -0.00168
Cl2 -0.00117 -0.00024 0.00015
Cl3 -0.00032 -0.00072 -0.00017
Cl4 0.00000 -0.01163 0.00445
Cl5 0.00071 0.00179 -0.00091
Cl6 0.00160 -0.00068 -0.00066
Cl7 0.00008 -0.00009 0.00049
Cl8 0.00065 -0.00108 0.00064
Cl9 0.00063 -0.00029 -0.00077
Cl10 -0.01299 0.00376 0.00021
Cl11 0.00094 -0.00075 -0.00145
Cl12 0.00000 0.00005 -0.00070
Cl13 -0.00017 0.00053 -0.00075
Cl14 0.00088 -0.00169 -0.00584
Cl15 -0.00142 -0.00088 0.00189
Cl16 -0.00012 0.00054 -0.00071
Cl17 0.02283 0.04824 -0.00057
Cl18 0.00079 -0.00091 -0.00468
Cl19 0.00111 0.00021 0.00094
Cl20 0.00112 -0.01067 0.00403
Cl21 -0.00019 -0.00109 0.00057
Cl22 0.00059 0.00152 0.00010
Cl23 0.00090 -0.00156 0.00000
Cl24 0.00015 0.00010 0.00062
Mn1 0.00041 -0.00078 -0.00079
Mn2 -0.00104 -0.00042 0.00206
Co1 0.00185 -0.00125 -0.00044
Sr1 -0.00735 -0.01279 -0.00181
Sr2 -0.00489 -0.00480 0.00467
Sr3 -0.00146 0.00128 0.00023
Sr4 -0.00089 0.00085 -0.00096
Sr5 -0.00073 0.00131 0.00116
Sr6 -0.00250 -0.00106 -0.00005
Eu1 0.00017 0.00032 0.00116
Eu2 0.00026 -0.00439 0.00038
Eu3 0.00002 -0.00270 -0.00086

Cl17 moved by 0.00283 0.00093 0.01470
Cl1 0.00024 0.00015 -0.00104
Cl2 -0.00082 -0.00029 0.00156
Cl3 0.00128 -0.00013 -0.00317
Cl4 0.00003 -0.00494 -0.00185
Cl5 0.00122 0.00156 0.00064
Cl6 0.00147 -0.00066 0.00051
Cl7 -0.00024 -0.00049 0.00125
Cl8 0.00023 -0.00092 0.00175
Cl9 0.00098 0.00051 -0.00102
Cl10 0.00571 -0.00066 -0.00613
Cl11 0.00068 -0.00060 -0.00031
Cl12 0.00106 -0.00067 0.00145
Cl13 0.00044 0.00090 0.00132
Cl14 -0.00085 0.00700 0.01048
Cl15 -0.00187 -0.00121 0.00352
Cl16 -0.00039 0.00032 0.00082
Cl17 -0.01356 -0.00182 -0.05539
Cl18 -0.00042 0.00543 0.01202
Cl19 0.00094 -0.00042 0.00194
Cl20 -0.00074 -0.00429 -0.00189
Cl21 0.00009 -0.00015 0.00197
Cl22 0.00092 0.00192 0.00118
Cl23 -0.00032 0.00022 -0.00167
Cl24 0.00022 -0.00009 0.00157
Mn1 0.00018 -0.00111 -0.00314
Mn2 -0.00117 -0.00055 -0.00076
Co1 0.00190 -0.00148 -0.00313
Sr1 0.00535 0.00578 0.01060
Sr2 -0.00439 -0.00152 0.00998
Sr3 -0.00284 0.00218 -0.00361
Sr4 0.00069 -0.00157 -0.00147
Sr5 0.00033 0.00174 -0.00227
Sr6 -0.00234 -0.00100 -0.00271
Eu1 -0.00167 -0.00172 0.00153
Eu2 -0.00186 0.00179 0.00901
Eu3 0.00954 -0.00321 0.01639

Cl17 moved by -0.00283 -0.00093 -0.01470
Cl1 0.00057 0.00009 -0.00127
Cl2 -0.00144 -0.00005 -0.00113
Cl3 -0.00052 0.00037 0.00183
Cl4 -0.00033 0.00560 -0.00080
Cl5 0.00021 0.00206 -0.00253
Cl6 0.00165 -0.00055 -0.00197
Cl7 0.00018 0.00012 -0.00112
Cl8 0.00097 -0.00145 -0.00038
Cl9 -0.00022 -0.00038 -0.00056
Cl10 -0.00634 -0.00008 0.00664
Cl11 0.00115 -0.00096 -0.00255
Cl12 -0.00096 0.00081 -0.00314
Cl13 -0.00046 0.00059 -0.00230
Cl14 0.00040 -0.00719 -0.00980
Cl15 -0.00090 -0.00067 0.00018
Cl16 0.00020 0.00068 -0.00225
Cl17 0.01512 0.00271 0.05489
Cl18 0.00064 -0.00586 -0.01028
Cl19 0.00132 0.00024 -0.00058
Cl20 0.00013 0.00590 -0.00080
Cl21 -0.00045 -0.00131 -0.00061
Cl22 0.00027 0.00123 -0.00092
Cl23 0.00115 -0.00029 0.00223
Cl24 0.00168 0.00067 -0.00209
Mn1 0.00057 -0.00069 0.00222
Mn2 -0.00113 -0.00032 0.00484
Co1 0.00176 -0.00102 0.00212
Sr1 -0.00357 -0.00577 -0.00739
Sr2 0.00237 0.00127 -0.01060
Sr3 -0.00105 0.00151 0.00283
Sr4 -0.00039 0.00080 0.00070
Sr5 -0.00091 0.00184 0.00378
Sr6 -0.00258 -0.00127 0.00289
Eu1 -0.00044 -0.00011 0.00296
Eu2 0.00033 -0.00222 -0.00728
Eu3 -0.00896 0.00374 -0.01784

Cl18 moved by 0.01500 0.00001 0.00000
Cl1 0.03086 0.00046 -0.00109
Cl2 -0.00035 0.00052 -0.00022
Cl3 0.00104 0.00037 -0.00129
Cl4 -0.00018 0.00087 -0.00070
Cl5 0.00073 0.00182 -0.00100
Cl6 0.00155 -0.00060 -0.00067
Cl7 -0.00017 -0.00057 -0.00064
Cl8 0.00023 -0.00121 0.00016
Cl9 0.00035 0.00009 -0.00067
Cl10 0.00027 -0.00086 0.00077
Cl11 0.00086 -0.00076 -0.00141
Cl12 0.00005 0.00004 -0.00080
Cl13 0.00002 0.00074 -0.00038
Cl14 -0.00019 0.00005 0.00059
Cl15 -0.00097 -0.00188 0.00270
Cl16 -0.00009 0.00051 -0.00071
Cl17 -0.00163 0.00075 -0.00071
Cl18 -0.05730 -0.00549 -0.01242
Cl19 0.00112 -0.00011 0.00074
Cl20 -0.00048 0.00091 -0.00136
Cl21 -0.00113 0.00053 0.00189
Cl22 0.00055 0.00145 0.00022
Cl23 -0.00030 0.00116 0.00043
Cl24 0.00164 -0.00029 -0.00113
Mn1 -0.00030 -0.00130 0.00025
Mn2 -0.00090 -0.00039 0.00174
Co1 0.00187 -0.00109 -0.00027
Sr1 0.00480 0.00098 -0.00241
Sr2 0.00836 0.01188 0.00406
Sr3 0.00806 -0.00099 0.01362
Sr4 0.00556 -0.00722 -0.00194
Sr5 -0.00029 0.00180 0.00062
Sr6 -0.00250 -0.00114 -0.00001
Eu1 -0.00099 -0.00098 0.00219
Eu2 -0.00085 -0.00024 0.00030
Eu3 0.00073 0.00019 -0.00051

Cl18 moved by -0.01500 -0.00001 0.00000
Cl1 -0.03003 -0.00014 -0.00122
Cl2 -0.00190 -0.00087 0.00067
Cl3 -0.00027 -0.00013 -0.00008
Cl4 -0.00009 -0.00019 -0.00189
Cl5 0.00069 0.00181 -0.00089
Cl6 0.00157 -0.00061 -0.00079
Cl7 0.00012 0.00025 0.00076
Cl8 0.00097 -0.00116 0.00121
Cl9 0.00041 0.00005 -0.00093
Cl10 -0.00089 0.00010 -0.00025
Cl11 0.00097 -0.00079 -0.00144
Cl12 0.00007 0.00009 -0.00086
Cl13 -0.00003 0.00074 -0.00059
Cl14 -0.00028 -0.00003 0.00038
Cl15 -0.00180 -0.00002 0.00101
Cl16 -0.00011 0.00049 -0.00072
Cl17 0.00200 0.00059 -0.00033
Cl18 0.05755 0.00504 0.01363
Cl19 0.00113 -0.00008 0.00061
Cl20 -0.00013 0.00068 -0.00139
Cl21 0.00075 -0.00205 -0.00056
Cl22 0.00064 0.00170 0.00004
Cl23 0.00113 -0.00130 0.00017
Cl24 0.00027 0.00086 0.00061
Mn1 0.00105 -0.00048 -0.00119
Mn2 -0.00139 -0.00047 0.00233
Co1 0.00178 -0.00142 -0.00074
Sr1 -0.00297 -0.00110 0.00534
Sr2 -0.01024 -0.01249 -0.00533
Sr3 -0.01167 0.00453 -0.01383
Sr4 -0.00547 0.00682 0.00125
Sr5 -0.00028 0.00179 0.00090
Sr6 -0.00241 -0.00114 0.00019
Eu1 -0.00114 -0.00086 0.00233
Eu2 -0.00069 -0.00017 0.00143
Eu3 0.00071 -0.00006 0.00010

Cl18 moved by 0.00606 0.01372 -0.00004
Cl1 0.01278 -0.00361 -0.00120
Cl2 -0.00137 -0.00038 0.00048
Cl3 0.00098 0.00032 -0.00142
Cl4 -0.00076 0.00191 -0.00106
Cl5 0.00093 0.00203 -0.00098
Cl6 0.00154 -0.00059 -0.00069
Cl7 -0.00047 0.00686 -0.00343
Cl8 0.00069 -0.00148 -0.00005
Cl9 0.00039 0.00017 -0.00074
Cl10 0.00049 -0.00048 0.00081
Cl11 0.00088 -0.00080 -0.00147
Cl12 0.00009 0.00000 -0.00078
Cl13 0.00002 0.00078 -0.00042
Cl14 -0.00029 0.00031 0.00068
Cl15 -0.00135 -0.00095 0.00190
Cl16 -0.00007 0.00044 -0.00071
Cl17 -0.00041 0.00123 0.00454
Cl18 -0.02717 -0.05026 -0.00819
Cl19 0.00111 -0.00015 0.00072
Cl20 -0.00050 0.00063 -0.00171
Cl21 0.00088 0.00347 0.00641
Cl22 0.00045 0.00160 0.00040
Cl23 0.00130 0.01126 -0.00458
Cl24 0.00166 0.00107 -0.00098
Mn1 -0.00130 -0.00270 0.00080
Mn2 -0.00111 -0.00060 0.00204
Co1 0.00186 -0.00057 -0.00056
Sr1 0.00312 0.00371 -0.00064
Sr2 0.01140 0.01822 0.00573
Sr3 -0.00093 0.00442 0.00062
Sr4 -0.00150 0.00525 0.00090
Sr5 -0.00028 0.00180 0.00066
Sr6 -0.00253 -0.00111 -0.00006
Eu1 -0.00107 -0.00105 0.00240
Eu2 0.00025 -0.00136 0.00135
Eu3 0.00031 0.00062 -0.00084

Cl18 moved by -0.00606 -0.01372 0.00004
Cl1 -0.01192 0.00381 -0.00109
Cl2 -0.00089 0.00002 -0.00004
Cl3 -0.00023 -0.00009 0.00005
Cl4 0.00050 -0.00125 -0.00154
Cl5 0.00050 0.00160 -0.00091
Cl6 0.00158 -0.00062 -0.00077
Cl7 0.00040 -0.00735 0.00367
Cl8 0.00053 -0.00089 0.00142
Cl9 0.00038 -0.00003 -0.00086
Cl10 -0.00112 -0.00026 -0.00029
Cl11 0.00095 -0.00075 -0.00139
Cl12 0.00003 0.00013 -0.00088
Cl13 -0.00004 0.00070 -0.00055
Cl14 -0.00018 -0.00029 0.00028
Cl15 -0.00143 -0.00092 0.00179
Cl16 -0.00012 0.00057 -0.00073
Cl17 0.00078 0.00011 -0.00566
Cl18 0.02873 0.05067 0.01048
Cl19 0.00115 -0.00004 0.00063
Cl20 -0.00010 0.00096 -0.00104
Cl21 -0.00125 -0.00493 -0.00495
Cl22 0.00073 0.00155 -0.00014
Cl23 -0.00052 -0.01116 0.00500
Cl24 0.00022 -0.00049 0.00048
Mn1 0.00207 0.00090 -0.00176
Mn2 -0.00120 -0.00027 0.00204
Co1 0.00180 -0.00193 -0.00044
Sr1 -0.00135 -0.00388 0.00359
Sr2 -0.01412 -0.01969 -0.00744
Sr3 -0.00300 -0.00076 -0.00149
Sr4 0.00152 -0.00572 -0.00162
Sr5 -0.00030 0.00179 0.00087
Sr6 -0.00238 -0.00116 0.00025
Eu1 -0.00106 -0.00079 0.00213
Eu2 -0.00177 0.00096 0.00040
Eu3 0.00113 -0.00049 0.00044

Cl18 moved by 0.00283 0.00093 0.01470
Cl1 0.00646 -0.00016 -0.00751
Cl2 -0.00035 0.00056 0.00024
Cl3 -0.00011 -0.00029 0.00093
Cl4 -0.00081 0.00070 -0.00311
Cl5 0.00136 0.00157 0.00056
Cl6 0.00156 -0.00062 0.00082
Cl7 -0.00049 -0.00285 -0.00101
Cl8 -0.00042 -0.00176 0.00254
Cl9 0.00049 0.00013 0.00041
Cl10 -0.00049 -0.00036 0.00044
Cl11 0.00071 -0.00063 -0.00025
Cl12 0.00005 0.00008 0.00067
Cl13 0.00027 0.00077 0.00109
Cl14 -0.00024 0.00041 0.00231
Cl15 -0.00129 -0.00228 0.00384
Cl16 -0.00043 0.00035 0.00078
Cl17 -0.00009 0.00640 0.01038
Cl18 -0.02442 -0.00877 -0.05528
Cl19 0.00102 -0.00012 0.00221
Cl20 -0.00040 0.00046 -0.00020
Cl21 0.00098 0.00623 0.00630
Cl22 0.00080 0.00182 0.00121
Cl23 0.00069 -0.00412 -0.00019
Cl24 0.00180 -0.00004 -0.00314
Mn1 -0.00017 -0.00212 -0.00015
Mn2 -0.00093 -0.00052 -0.00088
Co1 0.00237 -0.00178 -0.00300
Sr1 -0.00015 -0.00041 0.00819
Sr2 0.00541 0.00844 0.00950
Sr3 0.01204 -0.00212 0.02395
Sr4 -0.00090 0.00233 0.00778
Sr5 -0.00020 0.00174 -0.00223
Sr6 -0.00252 -0.00110 -0.00271
Eu1 -0.00119 -0.00096 -0.00068
Eu2 -0.00027 -0.00136 -0.00025
Eu3 -0.00013 0.00038 -0.00362

Cl18 moved by -0.00283 -0.00093 -0.01470
Cl1 -0.00565 0.00038 0.00523
Cl2 -0.00189 -0.00088 0.00019
Cl3 0.00087 0.00052 -0.00229
Cl4 0.00054 -0.00003 0.00053
Cl5 0.00007 0.00206 -0.00244
Cl6 0.00156 -0.00060 -0.00227
Cl7 0.00044 0.00248 0.00112
Cl8 0.00161 -0.00063 -0.00113
Cl9 0.00028 0.00001 -0.00200
Cl10 -0.00013 -0.00039 0.00011
Cl11 0.00112 -0.00092 -0.00261
Cl12 0.00007 0.00006 -0.00233
Cl13 -0.00029 0.00071 -0.00206
Cl14 -0.00023 -0.00040 -0.00135
Cl15 -0.00148 0.00037 -0.00012
Cl16 0.00023 0.00066 -0.00221
Cl17 0.00049 -0.00528 -0.01180
Cl18 0.02342 0.00878 0.05581
Cl19 0.00123 -0.00007 -0.00086
Cl20 -0.00020 0.00113 -0.00254
Cl21 -0.00131 -0.00754 -0.00480
Cl22 0.00039 0.00133 -0.00095
Cl23 0.00016 0.00406 0.00081
Cl24 0.00011 0.00060 0.00258
Mn1 0.00091 0.00032 -0.00074
Mn2 -0.00136 -0.00035 0.00495
Co1 0.00129 -0.00073 0.00199
Sr1 0.00207 0.00032 -0.00533
Sr2 -0.00722 -0.00881 -0.01056
Sr3 -0.01486 0.00539 -0.02341
Sr4 0.00117 -0.00305 -0.00857
Sr5 -0.00037 0.00185 0.00374
Sr6 -0.00240 -0.00118 0.00289
Eu1 -0.00094 -0.00088 0.00520
Eu2 -0.00128 0.00097 0.00195
Eu3 0.00159 -0.00025 0.00321

Cl19 moved by 0.01500 0.00001 0.00000
Cl1 0.00040 0.00006 -0.00130
Cl2 -0.00113 -0.00011 0.00005
Cl3 0.00098 -0.00053 -0.00028
Cl4 -0.00018 0.00037 -0.00129
Cl5 0.00047 0.00154 -0.00085
Cl6 -0.00027 -0.00194 -0.00043
Cl7 -0.00003 -0.00018 -0.00002
Cl8 0.00065 -0.00126 0.00063
Cl9 0.00105 0.00064 0.00007
Cl10 0.00090 0.00021 -0.00102
Cl11 0.00177 -0.00032 -0.00170
Cl12 0.03045 0.00006 -0.00115
Cl13 -0.00034 0.00034 -0.00103
Cl14 -0.00146 0.00038 0.00110
Cl15 -0.00137 -0.00104 0.00165
Cl16 -0.00134 0.00011 -0.00296
Cl17 -0.00018 0.00083 -0.00069
Cl18 0.00012 -0.00033 0.00061
Cl19 -0.05015 0.00730 0.01505
Cl20 -0.00224 0.00117 -0.00100
Cl21 -0.00018 -0.00074 0.00062
Cl22 0.00141 0.00143 0.00036
Cl23 0.00047 0.00006 0.00029
Cl24 0.00096 0.00029 -0.00039
Mn1 0.00029 -0.00082 -0.00034
Mn2 -0.00091 -0.00050 0.00256
Co1 0.00149 -0.00144 -0.00011
Sr1 0.00070 0.00018 0.00148
Sr2 -0.00068 -0.00017 -0.00015
Sr3 -0.00192 0.00181 -0.00014
Sr4 0.00014 -0.00035 -0.00022
Sr5 0.00846 -0.00830 -0.00301
Sr6 0.00145 -0.00228 0.00405
Eu1 0.00109 0.00059 0.00226
Eu2 -0.00094 -0.00038 0.00013
Eu3 0.01011 0.00333 -0.01286

Cl19 moved by -0.01500 -0.00001 0.00000
Cl1 0.00042 0.00019 -0.00099
Cl2 -0.00112 -0.00023 0.00040
Cl3 -0.00022 0.00077 -0.00107
Cl4 -0.00010 0.00030 -0.00130
Cl5 0.00096 0.00209 -0.00104
Cl6 0.00340 0.00060 -0.00098
Cl7 -0.00004 -0.00019 0.00016
Cl8 0.00055 -0.00112 0.00075
Cl9 -0.00028 -0.00050 -0.00166
Cl10 -0.00153 -0.00096 0.00156
Cl11 0.00006 -0.00126 -0.00116
Cl12 -0.03032 0.00014 -0.00054
Cl13 0.00032 0.00115 0.00006
Cl14 0.00099 -0.00026 -0.00018
Cl15 -0.00139 -0.00084 0.00205
Cl16 0.00111 0.00090 0.00160
Cl17 0.00055 0.00048 -0.00042
Cl18 0.00013 -0.00028 0.00082
Cl19 0.05242 -0.00716 -0.01382
Cl20 0.00164 0.00038 -0.00181
Cl21 -0.00017 -0.00073 0.00075
Cl22 -0.00023 0.00172 -0.00010
Cl23 0.00037 -0.00013 0.00028
Cl24 0.00095 0.00028 -0.00014
Mn1 0.00047 -0.00097 -0.00059
Mn2 -0.00138 -0.00037 0.00151
Co1 0.00218 -0.00105 -0.00091
Sr1 0.00094 -0.00042 0.00173
Sr2 -0.00094 0.00010 -0.00091
Sr3 -0.00196 0.00187 -0.00064
Sr4 0.00015 -0.00041 -0.00057
Sr5 -0.00870 0.01137 0.00432
Sr6 -0.00659 0.00012 -0.00417
Eu1 -0.00305 -0.00220 0.00232
Eu2 -0.00059 -0.00001 0.00160
Eu3 -0.00895 -0.00337 0.01304

Cl19 moved by 0.00606 0.01372 -0.00004
Cl1 0.00044 0.00005 -0.00118
Cl2 -0.00112 -0.00027 0.00035
Cl3 0.00109 0.00014 -0.00042
Cl4 -0.00012 0.00045 -0.00134
Cl5 0.00040 0.00176 -0.00149
Cl6 0.00011 0.01457 -0.00867
Cl7 -0.00001 -0.00015 0.00000
Cl8 0.00053 -0.00105 0.00081
Cl9 0.00024 0.00127 -0.00066
Cl10 0.00052 0.00011 -0.00081
Cl11 0.00096 0.00031 -0.00117
Cl12 0.01216 -0.00368 -0.00099
Cl13 0.00058 0.00178 -0.00054
Cl14 0.00000 0.01248 -0.00507
Cl15 -0.00133 -0.00082 0.00171
Cl16 -0.00149 -0.00050 0.00241
Cl17 -0.00009 0.00048 -0.00088
Cl18 0.00012 -0.00037 0.00064
Cl19 -0.01333 -0.04503 0.01173
Cl20 -0.00087 0.00291 0.00515
Cl21 -0.00021 -0.00081 0.00059
Cl22 0.00045 0.00134 -0.00007
Cl23 0.00036 0.00031 0.00057
Cl24 0.00095 0.00033 -0.00031
Mn1 0.00047 -0.00105 -0.00015
Mn2 -0.00250 -0.00124 0.00360
Co1 0.00248 -0.00071 -0.00089
Sr1 0.00024 0.00059 0.00102
Sr2 -0.00077 -0.00022 -0.00015
Sr3 -0.00194 0.00181 -0.00032
Sr4 0.00023 -0.00032 -0.00038
Sr5 -0.00440 0.00899 0.00282
Sr6 -0.00161 0.00166 0.00067
Eu1 -0.00080 0.00118 0.00196
Eu2 0.00038 -0.00156 0.00148
Eu3 0.00792 0.00528 -0.01008

Cl19 moved by -0.00606 -0.01372 0.00004
Cl1 0.00037 0.00019 -0.00111
Cl2 -0.00113 -0.00008 0.00010
Cl3 -0.00032 0.00008 -0.00093
Cl4 -0.00015 0.00023 -0.00125
Cl5 0.00103 0.00186 -0.00039
Cl6 0.00294 -0.01540 0.00698
Cl7 -0.00005 -0.00021 0.00015
Cl8 0.00067 -0.00132 0.00057
Cl9 0.00052 -0.00111 -0.00093
Cl10 -0.00113 -0.00086 0.00133
Cl11 0.00087 -0.00185 -0.00169
Cl12 -0.01196 0.00380 -0.00066
Cl13 -0.00059 -0.00030 -0.00045
Cl14 -0.00037 -0.01265 0.00621
Cl15 -0.00144 -0.00106 0.00199
Cl16 0.00129 0.00153 -0.00379
Cl17 0.00046 0.00084 -0.00023
Cl18 0.00014 -0.00024 0.00078
Cl19 0.01491 0.04412 -0.01094
Cl20 0.00026 -0.00134 -0.00784
Cl21 -0.00015 -0.00067 0.00078
Cl22 0.00075 0.00181 0.00034
Cl23 0.00047 -0.00038 0.00001
Cl24 0.00095 0.00025 -0.00021
Mn1 0.00029 -0.00075 -0.00079
Mn2 0.00019 0.00037 0.00050
Co1 0.00119 -0.00179 -0.00013
Sr1 0.00139 -0.00081 0.00218
Sr2 -0.00085 0.00016 -0.00092
Sr3 -0.00194 0.00187 -0.00047
Sr4 0.00006 -0.00044 -0.00043
Sr5 0.00409 -0.00560 -0.00139
Sr6 -0.00329 -0.00391 -0.00048
Eu1 -0.00086 -0.00234 0.00279
Eu2 -0.00192 0.00116 0.00023
Eu3 -0.00666 -0.00512 0.01003

Cl19 moved by 0.00283 0.00093 0.01470
Cl1 0.00052 0.00017 0.00045
Cl2 -0.00077 -0.00053 0.00213
Cl3 -0.00005 0.00035 -0.00079
Cl4 -0.00011 0.00027 -0.00005
Cl5 0.00074 0.00119 0.00006
Cl6 0.00118 -0.00753 -0.00116
Cl7 -0.00027 -0.00014 0.00154
Cl8 -0.00001 -0.00067 0.00188
Cl9 -0.00037 -0.00012 -0.00313
Cl10 -0.00124 -0.00106 0.00258
Cl11 0.00126 -0.00016 -0.00141
Cl12 0.00568 -0.00033 -0.00718
Cl13 0.00023 0.00108 -0.00244
Cl14 -0.00010 -0.00558 0.00012
Cl15 -0.00158 -0.00082 0.00307
Cl16 -0.00351 0.00348 0.01181
Cl17 0.00020 0.00035 0.00066
Cl18 0.00019 -0.00029 0.00221
Cl19 0.00659 0.00369 -0.05363
Cl20 -0.00048 0.00773 0.00834
Cl21 0.00004 -0.00067 0.00172
Cl22 0.00164 0.00102 0.00077
Cl23 0.00033 0.00016 0.00213
Cl24 0.00095 0.00033 0.00127
Mn1 0.00020 -0.00112 -0.00302
Mn2 -0.00060 -0.00061 0.00193
Co1 0.00343 -0.00036 -0.00404
Sr1 0.00012 -0.00012 -0.00158
Sr2 -0.00089 -0.00003 -0.00364
Sr3 -0.00195 0.00184 -0.00315
Sr4 0.00031 -0.00038 -0.00345
Sr5 -0.00274 0.00477 0.00894
Sr6 -0.00003 -0.00204 0.00909
Eu1 -0.00003 0.00048 0.01029
Eu2 -0.00025 -0.00095 -0.00007
Eu3 -0.00862 -0.00339 0.01767

Cl19 moved by -0.00283 -0.00093 -0.01470
Cl1 0.00029 0.00007 -0.00275
Cl2 -0.00148 0.00018 -0.00170
Cl3 0.00080 -0.00011 -0.00059
Cl4 -0.00016 0.00040 -0.00255
Cl5 0.00070 0.00244 -0.00194
Cl6 0.00193 0.00633 -0.00023
Cl7 0.00021 -0.00022 -0.00139
Cl8 0.00122 -0.00170 -0.00051
Cl9 0.00113 0.00026 0.00151
Cl10 0.00061 0.00030 -0.00204
Cl11 0.00055 -0.00142 -0.00144
Cl12 -0.00557 0.00045 0.00553
Cl13 -0.00024 0.00041 0.00149
Cl14 -0.00039 0.00558 0.00078
Cl15 -0.00119 -0.00107 0.00063
Cl16 0.00340 -0.00261 -0.01362
Cl17 0.00016 0.00096 -0.00178
Cl18 0.00007 -0.00032 -0.00079
Cl19 -0.00325 -0.00408 0.05507
Cl20 -0.00014 -0.00593 -0.01082
Cl21 -0.00039 -0.00081 -0.00036
Cl22 -0.00048 0.00214 -0.00052
Cl23 0.00050 -0.00022 -0.00155
Cl24 0.00095 0.00024 -0.00179
Mn1 0.00055 -0.00068 0.00209
Mn2 -0.00169 -0.00026 0.00211
Co1 0.00021 -0.00216 0.00303
Sr1 0.00151 -0.00011 0.00479
Sr2 -0.00074 -0.00003 0.00258
Sr3 -0.00193 0.00184 0.00237
Sr4 -0.00003 -0.00038 0.00266
Sr5 0.00218 -0.00120 -0.00741
Sr6 -0.00538 0.00003 -0.00960
Eu1 -0.00202 -0.00216 -0.00573
Eu2 -0.00127 0.00055 0.00183
Eu3 0.00943 0.00327 -0.01743

Cl20 moved by 0.01500 0.00001 0.00000
Cl1 0.00129 -0.00016 -0.00031
Cl2 -0.00113 -0.00015 0.00021
Cl3 0.03153 0.00002 -0.00075
Cl4 0.00044 0.00087 -0.00179
Cl5 0.00071 0.00181 -0.00103
Cl6 0.00121 -0.00050 -0.00076
Cl7 -0.00003 -0.00019 -0.00009
Cl8 0.00062 -0.00121 0.00065
Cl9 -0.00024 0.00136 -0.00038
Cl10 -0.00018 -0.00094 -0.00034
Cl11 0.00086 -0.00073 -0.00139
Cl12 0.00060 -0.00054 -0.00045
Cl13 0.00081 0.00140 -0.00168
Cl14 0.00034 0.00059 0.00134
Cl15 -0.00136 -0.00092 0.00173
Cl16 -0.00008 0.00054 -0.00066
Cl17 -0.00063 -0.00051 -0.00079
Cl18 -0.00005 -0.00044 0.00065
Cl19 -0.00081 0.00017 0.00090
Cl20 -0.05506 0.00212 0.00463
Cl21 -0.00019 -0.00073 0.00062
Cl22 0.00058 0.00150 0.00008
Cl23 -0.00152 -0.00028 0.00017
Cl24 0.00099 0.00022 -0.00040
Mn1 0.00036 -0.00090 -0.00027
Mn2 -0.00092 -0.00047 0.00230
Co1 0.00184 -0.00120 -0.00044
Sr1 0.00638 -0.00197 0.00821
Sr2 -0.00092 0.00001 0.00015
Sr3 -0.00185 0.00190 -0.00034
Sr4 0.00010 -0.00055 -0.00004
Sr5 -0.00041 0.00171 0.00005
Sr6 -0.00255 -0.00096 -0.00009
Eu1 0.00776 0.00214 -0.00874
Eu2 0.00610 -0.00885 -0.00198
Eu3 0.00544 0.00582 0.00095

Cl20 moved by -0.01500 -0.00001 0.00000
Cl1 -0.00047 0.00040 -0.00198
Cl2 -0.00112 -0.00019 0.00023
Cl3 -0.03081 0.00018 -0.00060
Cl4 -0.00071 -0.00019 -0.00080
Cl5 0.00072 0.00181 -0.00086
Cl6 0.00190 -0.00072 -0.00070
Cl7 -0.00003 -0.00017 0.00023
Cl8 0.00059 -0.00116 0.00073
Cl9 0.00100 -0.00131 -0.00118
Cl10 -0.00044 0.00018 0.00088
Cl11 0.00097 -0.00082 -0.00147
Cl12 -0.00048 0.00067 -0.00121
Cl13 -0.00082 0.00009 0.00070
Cl14 -0.00080 -0.00056 -0.00038
Cl15 -0.00141 -0.00097 0.00197
Cl16 -0.00011 0.00046 -0.00076
Cl17 0.00099 0.00191 -0.00036
Cl18 0.00030 -0.00017 0.00077
Cl19 0.00307 -0.00032 0.00052
Cl20 0.05446 -0.00066 -0.00726
Cl21 -0.00017 -0.00074 0.00075
Cl22 0.00061 0.00165 0.00018
Cl23 0.00236 0.00017 0.00033
Cl24 0.00092 0.00035 -0.00013
Mn1 0.00039 -0.00090 -0.00066
Mn2 -0.00138 -0.00040 0.00177
Co1 0.00182 -0.00130 -0.00058
Sr1 -0.00453 0.00160 -0.00464
Sr2 -0.00070 -0.00007 -0.00122
Sr3 -0.00203 0.00178 -0.00045
Sr4 0.00018 -0.00021 -0.00075
Sr5 -0.00017 0.00187 0.00146
Sr6 -0.00237 -0.00131 0.00027
Eu1 -0.00960 -0.00380 0.01274
Eu2 -0.00789 0.00892 0.00386
Eu3 -0.00420 -0.00606 -0.00146

Cl20 moved by 0.00606 0.01372 -0.00004
Cl1 0.00035 0.00013 -0.00143
Cl2 -0.00116 -0.00022 0.00024
Cl3 0.01297 -0.00398 -0.00071
Cl4 -0.00044 0.00079 -0.00128
Cl5 0.00067 0.00177 -0.00102
Cl6 0.00130 -0.00082 -0.00100
Cl7 -0.00004 -0.00010 0.00003
Cl8 0.00060 -0.00116 0.00069
Cl9 0.00148 0.01225 -0.00555
Cl10 0.00021 0.00056 -0.00001
Cl11 0.00092 -0.00062 -0.00145
Cl12 0.00071 -0.00013 -0.00057
Cl13 0.00054 0.00129 -0.00151
Cl14 -0.00048 0.00125 0.00064
Cl15 -0.00138 -0.00089 0.00179
Cl16 -0.00027 0.00063 -0.00035
Cl17 -0.00114 0.01207 -0.00588
Cl18 0.00017 -0.00058 0.00036
Cl19 0.00070 0.00198 0.00689
Cl20 -0.02065 -0.04591 0.00162
Cl21 -0.00017 -0.00080 0.00067
Cl22 0.00062 0.00145 0.00010
Cl23 -0.00057 0.00049 0.00584
Cl24 0.00103 0.00055 -0.00014
Mn1 0.00034 -0.00090 -0.00045
Mn2 -0.00100 -0.00049 0.00241
Co1 0.00196 -0.00116 -0.00058
Sr1 0.00155 0.00264 0.00244
Sr2 -0.00186 -0.00117 0.00045
Sr3 -0.00187 0.00175 -0.00018
Sr4 0.00056 0.00009 -0.00073
Sr5 0.00074 0.00059 0.00114
Sr6 -0.00298 -0.00053 -0.00049
Eu1 0.00558 0.00424 -0.00613
Eu2 -0.00421 0.00667 0.00267
Eu3 0.00526 0.00827 0.00138

Cl20 moved by -0.00606 -0.01372 0.00004
Cl1 0.00045 0.00012 -0.00088
Cl2 -0.00110 -0.00012 0.00019
Cl3 -0.01225 0.00421 -0.00066
Cl4 0.00016 -0.00014 -0.00132
Cl5 0.00075 0.00186 -0.00087
Cl6 0.00182 -0.00040 -0.00046
Cl7 -0.00002 -0.00026 0.00012
Cl8 0.00060 -0.00122 0.00069
Cl9 -0.00079 -0.01195 0.00379
Cl10 -0.00084 -0.00131 0.00055
Cl11 0.00091 -0.00094 -0.00141
Cl12 -0.00059 0.00028 -0.00110
Cl13 -0.00056 0.00019 0.00054
Cl14 0.00002 -0.00124 0.00032
Cl15 -0.00139 -0.00099 0.00190
Cl16 0.00007 0.00038 -0.00109
Cl17 0.00154 -0.01101 0.00493
Cl18 0.00009 -0.00003 0.00106
Cl19 0.00156 -0.00215 -0.00558
Cl20 0.02103 0.04840 -0.00365
Cl21 -0.00019 -0.00067 0.00069
Cl22 0.00057 0.00170 0.00016
Cl23 0.00137 -0.00061 -0.00526
Cl24 0.00087 0.00002 -0.00039
Mn1 0.00042 -0.00090 -0.00048
Mn2 -0.00130 -0.00038 0.00167
Co1 0.00170 -0.00135 -0.00043
Sr1 0.00007 -0.00289 0.00075
Sr2 0.00026 0.00111 -0.00153
Sr3 -0.00200 0.00193 -0.00059
Sr4 -0.00028 -0.00085 -0.00006
Sr5 -0.00131 0.00299 0.00039
Sr6 -0.00193 -0.00174 0.00068
Eu1 -0.00751 -0.00606 0.01029
Eu2 0.00237 -0.00681 -0.00085
Eu3 -0.00458 -0.00918 -0.00216

Cl20 moved by 0.00283 0.00093 0.01470
Cl1 0.00151 -0.00043 0.00109
Cl2 -0.00086 -0.00036 0.00179
Cl3 0.00613 -0.00018 -0.00699
Cl4 0.00035 0.00062 -0.00146
Cl5 0.00118 0.00159 0.00058
Cl6 0.00152 -0.00085 0.00046
Cl7 -0.00030 -0.00013 0.00123
Cl8 0.00029 -0.00089 0.00165
Cl9 0.00057 -0.00411 -0.00124
Cl10 0.00041 -0.00041 -0.00186
Cl11 0.00082 -0.00072 -0.00055
Cl12 -0.00030 0.00030 -0.00085
Cl13 -0.00038 0.00017 0.00147
Cl14 -0.00101 -0.00011 -0.00176
Cl15 -0.00187 -0.00117 0.00343
Cl16 -0.00058 0.00036 0.00109
Cl17 -0.00048 -0.00445 -0.00108
Cl18 0.00011 -0.00071 0.00187
Cl19 0.00118 0.00679 0.01007
Cl20 -0.00530 -0.00193 -0.05494
Cl21 0.00005 -0.00061 0.00177
Cl22 0.00087 0.00186 0.00105
Cl23 0.00002 0.00614 0.01164
Cl24 0.00104 0.00066 0.00155
Mn1 0.00010 -0.00099 -0.00319
Mn2 -0.00103 -0.00047 -0.00066
Co1 0.00193 -0.00134 -0.00308
Sr1 0.00645 -0.00224 0.01407
Sr2 -0.00131 -0.00109 -0.00131
Sr3 -0.00183 0.00192 -0.00299
Sr4 0.00096 -0.00028 -0.00351
Sr5 0.00022 0.00100 -0.00015
Sr6 -0.00309 -0.00096 -0.00266
Eu1 -0.00834 -0.00373 0.01631
Eu2 -0.00265 0.00250 0.00883
Eu3 0.00363 0.00424 0.00823

Cl20 moved by -0.00283 -0.00093 -0.01470
Cl1 -0.00067 0.00067 -0.00336
Cl2 -0.00140 0.00002 -0.00134
Cl3 -0.00535 0.00041 0.00563
Cl4 -0.00062 0.00006 -0.00116
Cl5 0.00025 0.00203 -0.00247
Cl6 0.00160 -0.00036 -0.00191
Cl7 0.00024 -0.00023 -0.00109
Cl8 0.00091 -0.00148 -0.00027
Cl9 0.00021 0.00426 -0.00031
Cl10 -0.00103 -0.00035 0.00236
Cl11 0.00101 -0.00083 -0.00231
Cl12 0.00043 -0.00017 -0.00080
Cl13 0.00037 0.00132 -0.00244
Cl14 0.00055 0.00013 0.00274
Cl15 -0.00090 -0.00072 0.00027
Cl16 0.00039 0.00065 -0.00252
Cl17 0.00086 0.00573 -0.00008
Cl18 0.00014 0.00009 -0.00045
Cl19 0.00109 -0.00719 -0.00898
Cl20 0.00354 0.00383 0.05184
Cl21 -0.00041 -0.00086 -0.00041
Cl22 0.00032 0.00129 -0.00079
Cl23 0.00081 -0.00602 -0.01075
Cl24 0.00087 -0.00008 -0.00207
Mn1 0.00065 -0.00080 0.00225
Mn2 -0.00126 -0.00040 0.00473
Co1 0.00172 -0.00117 0.00207
Sr1 -0.00418 0.00169 -0.01004
Sr2 -0.00032 0.00101 0.00027
Sr3 -0.00204 0.00176 0.00220
Sr4 -0.00067 -0.00048 0.00271
Sr5 -0.00081 0.00259 0.00163
Sr6 -0.00181 -0.00132 0.00283
Eu1 0.00675 0.00212 -0.01231
Eu2 0.00110 -0.00288 -0.00712
Eu3 -0.00228 -0.00430 -0.00864

Cl21 moved by 0.01500 0.00001 0.00000
Cl1 0.00125 0.00044 -0.00137
Cl2 0.01913 -0.00035 0.00205
Cl3 0.00038 0.00014 -0.00044
Cl4 0.00062 -0.00023 -0.00037
Cl5 0.00422 0.00326 0.00298
Cl6 0.00162 -0.00059 -0.00002
Cl7 0.00368 0.00175 -0.00250
Cl8 0.00190 0.00265 0.00013
Cl9 0.00039 0.00010 -0.00055
Cl10 -0.00036 -0.00041 0.00037
Cl11 0.00086 -0.00058 -0.00125
Cl12 0.00001 0.00008 -0.00064
Cl13 -0.00006 0.00059 -0.00037
Cl14 -0.00022 0.00001 0.00070
Cl15 -0.00133 -0.00169 0.00164
Cl16 0.00013 0.00053 -0.00065
Cl17 0.00022 0.00065 -0.00029
Cl18 -0.00080 0.00129 0.00198
Cl19 0.00112 -0.00013 0.00090
Cl20 -0.00031 0.00081 -0.00114
Cl21 -0.04485 -0.00356 -0.01255
Cl22 0.00149 0.00075 -0.00458
Cl23 0.00007 -0.00025 0.00069
Cl24 -0.00046 -0.00343 0.00037
Mn1 0.00718 0.00931 0.00282
Mn2 -0.00246 -0.00052 0.00150
Co1 -0.00049 -0.00309 0.00059
Sr1 0.00095 -0.00021 0.00136
Sr2 -0.00062 -0.00031 0.00012
Sr3 0.00176 -0.00578 -0.00107
Sr4 0.00831 -0.00112 0.00857
Sr5 -0.00019 0.00166 0.00034
Sr6 -0.00195 -0.00083 -0.00084
Eu1 -0.00117 -0.00088 0.00177
Eu2 -0.00070 -0.00014 0.00031
Eu3 0.00071 0.00005 -0.00063

Cl21 moved by -0.01500 -0.00001 0.00000
Cl1 -0.00045 -0.00022 -0.00092
Cl2 -0.02119 -0.00020 -0.00152
Cl3 0.00038 0.00009 -0.00092
Cl4 -0.00091 0.00091 -0.00224
Cl5 -0.00278 0.00038 -0.00484
Cl6 0.00150 -0.00063 -0.00144
Cl7 -0.00372 -0.00207 0.00263
Cl8 -0.00069 -0.00508 0.00126
Cl9 0.00038 0.00004 -0.00105
Cl10 -0.00027 -0.00034 0.00016
Cl11 0.00097 -0.00098 -0.00161
Cl12 0.00011 0.00005 -0.00103
Cl13 0.00005 0.00090 -0.00060
Cl14 -0.00025 0.00001 0.00025
Cl15 -0.00142 -0.00020 0.00205
Cl16 -0.00033 0.00047 -0.00077
Cl17 0.00015 0.00066 -0.00082
Cl18 0.00108 -0.00188 -0.00053
Cl19 0.00113 -0.00006 0.00045
Cl20 -0.00029 0.00078 -0.00161
Cl21 0.04465 0.00203 0.01432
Cl22 -0.00027 0.00241 0.00488
Cl23 0.00077 0.00018 -0.00012
Cl24 0.00242 0.00393 -0.00083
Mn1 -0.00647 -0.01074 -0.00367
Mn2 0.00016 -0.00035 0.00259
Co1 0.00414 0.00061 -0.00167
Sr1 0.00069 -0.00002 0.00184
Sr2 -0.00099 0.00024 -0.00119
Sr3 -0.00565 0.00928 0.00025
Sr4 -0.00851 0.00044 -0.00995
Sr5 -0.00038 0.00193 0.00118
Sr6 -0.00296 -0.00145 0.00102
Eu1 -0.00096 -0.00096 0.00275
Eu2 -0.00083 -0.00026 0.00142
Eu3 0.00074 0.00008 0.00022

Cl21 moved by 0.00606 0.01372 -0.00004
Cl1 0.00033 0.00116 -0.00081
Cl2 0.00527 -0.00060 0.00006
Cl3 0.00035 0.00008 -0.00044
Cl4 0.00017 -0.00006 -0.00113
Cl5 0.00575 0.00311 0.00463
Cl6 0.00159 -0.00051 0.00023
Cl7 0.00509 0.00304 -0.00319
Cl8 0.00561 0.00960 -0.00109
Cl9 0.00039 0.00013 -0.00056
Cl10 -0.00036 -0.00025 0.00037
Cl11 0.00070 -0.00024 -0.00133
Cl12 0.00003 0.00004 -0.00062
Cl13 -0.00002 0.00061 -0.00032
Cl14 -0.00023 0.00006 0.00072
Cl15 -0.00452 0.00317 0.00307
Cl16 0.00034 0.00062 -0.00115
Cl17 0.00026 0.00098 0.00006
Cl18 0.00093 0.00401 0.00712
Cl19 0.00112 -0.00018 0.00084
Cl20 -0.00030 0.00073 -0.00116
Cl21 -0.02140 -0.07655 -0.01061
Cl22 0.00080 -0.00066 -0.00184
Cl23 0.00035 -0.00064 0.00028
Cl24 -0.00578 0.01550 -0.00997
Mn1 0.01255 0.02935 0.00649
Mn2 -0.00217 -0.00073 0.00055
Co1 -0.00107 -0.00207 0.00403
Sr1 0.00142 0.00046 0.00050
Sr2 -0.00229 -0.00202 0.00135
Sr3 -0.00231 0.00665 0.00151
Sr4 0.00084 0.00499 0.00066
Sr5 -0.00016 0.00154 0.00052
Sr6 -0.00200 -0.00023 -0.00045
Eu1 -0.00119 -0.00085 0.00172
Eu2 -0.00068 -0.00031 0.00060
Eu3 0.00063 0.00008 -0.00069

Cl21 moved by -0.00606 -0.01372 0.00004
Cl1 0.00049 -0.00089 -0.00149
Cl2 -0.00766 0.00029 0.00035
Cl3 0.00041 0.00016 -0.00092
Cl4 -0.00044 0.00072 -0.00145
Cl5 -0.00426 0.00051 -0.00643
Cl6 0.00153 -0.00070 -0.00168
Cl7 -0.00505 -0.00336 0.00326
Cl8 -0.00453 -0.01227 0.00255
Cl9 0.00037 0.00001 -0.00103
Cl10 -0.00026 -0.00050 0.00016
Cl11 0.00112 -0.00131 -0.00152
Cl12 0.00009 0.00009 -0.00104
Cl13 0.00000 0.00087 -0.00065
Cl14 -0.00024 -0.00004 0.00024
Cl15 0.00170 -0.00501 0.00066
Cl16 -0.00054 0.00039 -0.00028
Cl17 0.00011 0.00033 -0.00117
Cl18 -0.00066 -0.00463 -0.00580
Cl19 0.00113 -0.00001 0.00052
Cl20 -0.00030 0.00086 -0.00158
Cl21 0.01971 0.07254 0.01156
Cl22 0.00042 0.00380 0.00204
Cl23 0.00049 0.00056 0.00031
Cl24 0.00756 -0.01469 0.00921
Mn1 -0.01056 -0.02803 -0.00657
Mn2 -0.00014 -0.00013 0.00350
Co1 0.00475 -0.00048 -0.00504
Sr1 0.00021 -0.00070 0.00270
Sr2 0.00067 0.00196 -0.00240
Sr3 -0.00123 -0.00362 -0.00242
Sr4 -0.00058 -0.00570 -0.00149
Sr5 -0.00041 0.00205 0.00099
Sr6 -0.00290 -0.00204 0.00062
Eu1 -0.00095 -0.00098 0.00280
Eu2 -0.00086 -0.00008 0.00112
Eu3 0.00082 0.00005 0.00028

Cl21 moved by 0.00283 0.00093 0.01470
Cl1 0.00078 0.00064 -0.00110
Cl2 0.00340 -0.00038 -0.00361
Cl3 0.00037 0.00014 0.00045
Cl4 0.00042 -0.00027 0.00022
Cl5 0.00553 0.00389 0.00341
Cl6 0.00148 -0.00048 0.00089
Cl7 0.00134 -0.00074 -0.00282
Cl8 0.00073 -0.00254 -0.00096
Cl9 0.00039 0.00012 0.00032
Cl10 -0.00037 -0.00043 0.00122
Cl11 0.00072 -0.00069 -0.00095
Cl12 0.00004 0.00002 0.00036
Cl13 0.00029 0.00105 0.00064
Cl14 -0.00015 0.00005 0.00165
Cl15 -0.00259 0.00151 0.00088
Cl16 -0.00022 0.00010 -0.00044
Cl17 0.00027 0.00076 0.00080
Cl18 0.00121 0.00574 0.00625
Cl19 0.00106 -0.00018 0.00178
Cl20 -0.00037 0.00082 -0.00022
Cl21 -0.02147 -0.01260 -0.03811
Cl22 -0.00406 0.00299 0.00936
Cl23 0.00037 -0.00049 0.00153
Cl24 0.00137 -0.00728 -0.00066
Mn1 0.00434 0.00678 0.00748
Mn2 -0.00201 -0.00219 0.00082
Co1 0.00426 0.00095 0.00111
Sr1 0.00131 -0.00023 -0.00098
Sr2 -0.00106 -0.00070 -0.00090
Sr3 -0.00233 0.00457 0.00630
Sr4 0.00932 -0.00093 0.01337
Sr5 -0.00019 0.00160 -0.00125
Sr6 -0.00288 -0.00060 -0.00267
Eu1 -0.00115 -0.00092 -0.00020
Eu2 -0.00077 -0.00016 -0.00156
Eu3 0.00066 0.00009 -0.00249

Cl21 moved by -0.00283 -0.00093 -0.01470
Cl1 0.00002 -0.00041 -0.00118
Cl2 -0.00564 0.00005 0.00401
Cl3 0.00039 0.00009 -0.00181
Cl4 -0.00071 0.00095 -0.00283
Cl5 -0.00401 -0.00020 -0.00522
Cl6 0.00164 -0.00074 -0.00235
Cl7 -0.00144 0.00036 0.00300
Cl8 0.00049 0.00020 0.00233
Cl9 0.00038 0.00002 -0.00192
Cl10 -0.00026 -0.00032 -0.00069
Cl11 0.00111 -0.00086 -0.00192
Cl12 0.00008 0.00011 -0.00203
Cl13 -0.00031 0.00044 -0.00161
Cl14 -0.00032 -0.00003 -0.00069
Cl15 -0.00018 -0.00338 0.00281
Cl16 0.00003 0.00091 -0.00100
Cl17 0.00009 0.00054 -0.00191
Cl18 -0.00098 -0.00651 -0.00497
Cl19 0.00119 -0.00002 -0.00043
Cl20 -0.00023 0.00078 -0.00253
Cl21 0.02208 0.01071 0.03998
Cl22 0.00509 0.00020 -0.00883
Cl23 0.00046 0.00042 -0.00096
Cl24 0.00053 0.00790 0.00021
Mn1 -0.00353 -0.00837 -0.00851
Mn2 -0.00030 0.00131 0.00327
Co1 -0.00062 -0.00346 -0.00206
Sr1 0.00032 0.00001 0.00419
Sr2 -0.00055 0.00064 -0.00019
Sr3 -0.00156 -0.00084 -0.00707
Sr4 -0.00986 0.00029 -0.01488
Sr5 -0.00039 0.00198 0.00278
Sr6 -0.00204 -0.00167 0.00285
Eu1 -0.00098 -0.00091 0.00473
Eu2 -0.00076 -0.00023 0.00329
Eu3 0.00079 0.00004 0.00209

Cl22 moved by 0.01500 0.00001 0.00000
Cl1 0.00045 0.00023 -0.00051
Cl2 0.00094 0.00131 0.00411
Cl3 0.00036 0.00018 -0.00033
Cl4 -0.00016 0.00032 -0.00096
Cl5 0.01356 0.00177 0.00092
Cl6 0.00331 -0.00085 -0.00208
Cl7 0.00008 -0.00022 0.00036
Cl8 -0.00043 -0.00159 0.00066
Cl9 0.00027 -0.00006 -0.00070
Cl10 -0.00031 -0.00037 0.00060
Cl11 0.00220 -0.00576 -0.00098
Cl12 -0.00032 -0.00017 0.00015
Cl13 -0.00111 0.00567 0.00289
Cl14 -0.00014 -0.00001 0.00085
Cl15 -0.00276 -0.00122 0.00224
Cl16 0.00797 0.01017 -0.00583
Cl17 0.00020 0.00065 -0.00023
Cl18 0.00009 -0.00044 0.00094
Cl19 0.00196 -0.00063 0.00164
Cl20 -0.00031 0.00083 -0.00108
Cl21 0.00068 -0.00094 -0.00416
Cl22 -0.06496 -0.02777 -0.03183
Cl23 0.00039 -0.00004 0.00060
Cl24 0.00089 0.00048 -0.00002
Mn1 -0.00021 -0.00180 -0.00078
Mn2 0.00351 -0.00465 0.00306
Co1 0.02545 0.02718 0.01925
Sr1 0.00075 -0.00009 0.00092
Sr2 -0.00077 -0.00010 -0.00118
Sr3 -0.00270 0.00185 -0.00083
Sr4 0.00095 -0.00015 -0.00129
Sr5 0.00033 0.00188 0.00170
Sr6 0.01060 -0.00444 0.01061
Eu1 -0.00064 -0.00119 0.00197
Eu2 -0.00081 -0.00022 0.00027
Eu3 0.00068 0.00019 -0.00101

Cl22 moved by -0.01500 -0.00001 0.00000
Cl1 0.00036 0.00002 -0.00178
Cl2 -0.00320 -0.00166 -0.00369
Cl3 0.00039 0.00006 -0.00103
Cl4 -0.00012 0.00035 -0.00163
Cl5 -0.01220 0.00201 -0.00289
Cl6 -0.00019 -0.00034 0.00063
Cl7 -0.00014 -0.00014 -0.00021
Cl8 0.00163 -0.00074 0.00073
Cl9 0.00049 0.00020 -0.00090
Cl10 -0.00032 -0.00038 -0.00006
Cl11 -0.00038 0.00416 -0.00187
Cl12 0.00042 0.00030 -0.00181
Cl13 0.00100 -0.00420 -0.00389
Cl14 -0.00032 0.00003 0.00011
Cl15 -0.00002 -0.00073 0.00151
Cl16 -0.00820 -0.00937 0.00442
Cl17 0.00016 0.00066 -0.00088
Cl18 0.00017 -0.00017 0.00048
Cl19 0.00031 0.00042 -0.00027
Cl20 -0.00029 0.00076 -0.00165
Cl21 -0.00108 -0.00055 0.00549
Cl22 0.06564 0.03185 0.03193
Cl23 0.00044 -0.00003 -0.00002
Cl24 0.00101 0.00010 -0.00050
Mn1 0.00098 -0.00002 -0.00012
Mn2 -0.00590 0.00418 0.00109
Co1 -0.02184 -0.03067 -0.02086
Sr1 0.00089 -0.00014 0.00227
Sr2 -0.00085 0.00003 0.00010
Sr3 -0.00117 0.00183 0.00004
Sr4 -0.00067 -0.00061 0.00048
Sr5 -0.00091 0.00171 -0.00017
Sr6 -0.01463 0.00198 -0.00974
Eu1 -0.00150 -0.00065 0.00256
Eu2 -0.00073 -0.00018 0.00145
Eu3 0.00077 -0.00006 0.00059

Cl22 moved by 0.00606 0.01372 -0.00004
Cl1 0.00048 0.00033 -0.00040
Cl2 0.00117 0.00057 0.00410
Cl3 0.00040 0.00004 -0.00029
Cl4 -0.00015 0.00029 -0.00082
Cl5 0.00245 0.00210 -0.00265
Cl6 0.00090 -0.00025 0.00005
Cl7 -0.00014 0.00004 0.00054
Cl8 0.00057 0.00236 0.00297
Cl9 0.00031 0.00023 -0.00053
Cl10 -0.00029 -0.00034 0.00068
Cl11 -0.00206 0.00652 -0.00379
Cl12 -0.00006 -0.00031 -0.00098
Cl13 0.00536 0.01411 0.01485
Cl14 -0.00011 0.00037 0.00153
Cl15 -0.00006 0.01234 -0.00792
Cl16 0.01275 0.01166 -0.00733
Cl17 0.00019 0.00071 -0.00011
Cl18 0.00000 -0.00029 0.00105
Cl19 0.00132 -0.00048 0.00057
Cl20 -0.00037 0.00072 -0.00098
Cl21 -0.00058 -0.00270 0.00030
Cl22 -0.05146 -0.10666 -0.04357
Cl23 0.00040 -0.00011 0.00070
Cl24 0.00103 0.00015 -0.00056
Mn1 -0.00156 -0.00160 0.00203
Mn2 -0.00249 0.00205 0.00394
Co1 0.03543 0.05666 0.03306
Sr1 0.00074 -0.00009 0.00069
Sr2 -0.00088 -0.00017 -0.00130
Sr3 -0.00119 0.00026 -0.00024
Sr4 0.00070 0.00021 -0.00175
Sr5 -0.00100 -0.00093 0.00293
Sr6 -0.00124 0.00256 0.00335
Eu1 -0.00040 -0.00003 0.00060
Eu2 -0.00088 -0.00016 -0.00008
Eu3 0.00077 -0.00014 -0.00070

Cl22 moved by -0.00606 -0.01372 0.00004
Cl1 0.00033 -0.00009 -0.00190
Cl2 -0.00341 -0.00090 -0.00366
Cl3 0.00036 0.00019 -0.00108
Cl4 -0.00012 0.00038 -0.00177
Cl5 -0.00090 0.00152 0.00078
Cl6 0.00223 -0.00099 -0.00152
Cl7 0.00007 -0.00041 -0.00040
Cl8 0.00063 -0.00476 -0.00162
Cl9 0.00045 -0.00009 -0.00107
Cl10 -0.00033 -0.00041 -0.00015
Cl11 0.00396 -0.00818 0.00097
Cl12 0.00019 0.00045 -0.00070
Cl13 -0.00531 -0.01238 -0.01541
Cl14 -0.00036 -0.00035 -0.00056
Cl15 -0.00273 -0.01389 0.01138
Cl16 -0.01327 -0.01093 0.00601
Cl17 0.00017 0.00060 -0.00101
Cl18 0.00026 -0.00032 0.00037
Cl19 0.00093 0.00030 0.00077
Cl20 -0.00023 0.00088 -0.00177
Cl21 0.00020 0.00123 0.00112
Cl22 0.05556 0.11304 0.04634
Cl23 0.00043 0.00004 -0.00013
Cl24 0.00088 0.00042 0.00003
Mn1 0.00231 -0.00017 -0.00297
Mn2 -0.00015 -0.00240 0.00026
Co1 -0.03417 -0.06307 -0.03703
Sr1 0.00089 -0.00014 0.00252
Sr2 -0.00074 0.00010 0.00024
Sr3 -0.00268 0.00340 -0.00052
Sr4 -0.00042 -0.00097 0.00096
Sr5 0.00041 0.00450 -0.00142
Sr6 -0.00371 -0.00486 -0.00318
Eu1 -0.00172 -0.00179 0.00393
Eu2 -0.00066 -0.00024 0.00181
Eu3 0.00068 0.00027 0.00030

Cl22 moved by 0.00283 0.00093 0.01470
Cl1 0.00046 0.00032 0.00023
Cl2 0.00263 0.00187 0.00431
Cl3 0.00036 0.00017 0.00041
Cl4 -0.00018 0.00027 -0.00018
Cl5 0.00326 0.00144 -0.00350
Cl6 0.00110 0.00033 -0.00034
Cl7 -0.00012 -0.00025 0.00074
Cl8 0.00047 0.00144 0.00089
Cl9 0.00029 0.00004 0.00000
Cl10 -0.00030 -0.00036 0.00134
Cl11 0.00148 -0.00279 -0.00296
Cl12 0.00052 -0.00055 0.00128
Cl13 0.00472 0.01470 0.01147
Cl14 -0.00007 0.00016 0.00177
Cl15 -0.00108 -0.00553 0.00125
Cl16 0.00062 0.00041 -0.00631
Cl17 0.00024 0.00067 0.00057
Cl18 0.00020 -0.00008 0.00182
Cl19 0.00150 -0.00052 0.00145
Cl20 -0.00036 0.00079 -0.00037
Cl21 -0.00462 -0.00092 0.00974
Cl22 -0.04479 -0.04437 -0.06197
Cl23 0.00041 -0.00011 0.00139
Cl24 0.00095 0.00011 0.00014
Mn1 0.00055 -0.00024 0.00106
Mn2 -0.00029 0.00068 0.00749
Co1 0.02549 0.03470 0.02704
Sr1 0.00078 -0.00011 -0.00069
Sr2 -0.00079 -0.00019 -0.00258
Sr3 -0.00201 0.00013 -0.00112
Sr4 0.00003 0.00016 -0.00314
Sr5 -0.00053 0.00109 0.00142
Sr6 0.00983 -0.00238 0.01117
Eu1 -0.00044 -0.00103 -0.00021
Eu2 -0.00086 -0.00021 -0.00130
Eu3 0.00057 0.00015 -0.00238

Cl22 moved by -0.00283 -0.00093 -0.01470
Cl1 0.00035 -0.00008 -0.00252
Cl2 -0.00496 -0.00226 -0.00394
Cl3 0.00040 0.00006 -0.00177
Cl4 -0.00009 0.00040 -0.00241
Cl5 -0.00184 0.00218 0.00163
Cl6 0.00202 -0.00153 -0.00114
Cl7 0.00005 -0.00012 -0.00058
Cl8 0.00074 -0.00385 0.00049
Cl9 0.00048 0.00010 -0.00160
Cl10 -0.00033 -0.00039 -0.00081
Cl11 0.00035 0.00123 0.00008
Cl12 -0.00038 0.00067 -0.00290
Cl13 -0.00464 -0.01280 -0.01215
Cl14 -0.00039 -0.00014 -0.00081
Cl15 -0.00169 0.00363 0.00253
Cl16 -0.00073 0.00067 0.00484
Cl17 0.00012 0.00064 -0.00168
Cl18 0.00006 -0.00054 -0.00040
Cl19 0.00076 0.00033 -0.00009
Cl20 -0.00024 0.00080 -0.00237
Cl21 0.00442 -0.00058 -0.00864
Cl22 0.04599 0.04916 0.06237
Cl23 0.00042 0.00005 -0.00081
Cl24 0.00095 0.00047 -0.00065
Mn1 0.00023 -0.00155 -0.00204
Mn2 -0.00200 -0.00156 -0.00340
Co1 -0.02283 -0.03909 -0.02851
Sr1 0.00085 -0.00013 0.00389
Sr2 -0.00083 0.00013 0.00150
Sr3 -0.00187 0.00357 0.00032
Sr4 0.00025 -0.00092 0.00234
Sr5 -0.00005 0.00250 0.00012
Sr6 -0.01408 -0.00003 -0.01069
Eu1 -0.00169 -0.00081 0.00473
Eu2 -0.00068 -0.00019 0.00302
Eu3 0.00088 -0.00002 0.00197

Cl23 moved by 0.01500 0.00001 0.00000
Cl1 0.00105 0.00057 -0.00024
Cl2 -0.00063 0.00041 -0.00056
Cl3 0.00098 0.00061 -0.00125
Cl4 0.03098 0.00011 -0.00128
Cl5 0.00072 0.00178 -0.00093
Cl6 0.00156 -0.00060 -0.00075
Cl7 0.00054 -0.00064 0.00050
Cl8 0.00050 -0.00116 0.00076
Cl9 0.00022 -0.00006 -0.00084
Cl10 -0.00122 -0.00153 0.00006
Cl11 0.00092 -0.00079 -0.00143
Cl12 0.00003 0.00005 -0.00094
Cl13 -0.00001 0.00078 -0.00043
Cl14 0.00085 -0.00035 0.00153
Cl15 -0.00133 -0.00095 0.00188
Cl16 -0.00010 0.00052 -0.00077
Cl17 0.00027 0.00009 -0.00129
Cl18 -0.00058 0.00105 0.00102
Cl19 0.00118 -0.00017 0.00059
Cl20 -0.00224 0.00061 -0.00134
Cl21 -0.00053 -0.00066 0.00070
Cl22 0.00057 0.00157 0.00013
Cl23 -0.05368 0.00407 0.00494
Cl24 -0.00101 -0.00007 -0.00109
Mn1 0.00053 -0.00100 -0.00066
Mn2 -0.00117 -0.00043 0.00202
Co1 0.00203 -0.00132 -0.00039
Sr1 0.00972 -0.01129 -0.00216
Sr2 0.00517 0.00731 0.00121
Sr3 -0.00212 0.00193 -0.00103
Sr4 0.00629 0.00142 -0.00797
Sr5 -0.00017 0.00188 0.00068
Sr6 -0.00247 -0.00115 0.00015
Eu1 -0.00112 -0.00115 0.00256
Eu2 0.00368 -0.00167 0.00608
Eu3 0.00061 0.00020 0.00046

Cl23 moved by -0.01500 -0.00001 0.00000
Cl1 -0.00024 -0.00034 -0.00205
Cl2 -0.00163 -0.00076 0.00101
Cl3 -0.00022 -0.00038 -0.00012
Cl4 -0.03135 0.00061 -0.00134
Cl5 0.00071 0.00184 -0.00096
Cl6 0.00156 -0.00062 -0.00071
Cl7 -0.00061 0.00028 -0.00035
Cl8 0.00070 -0.00122 0.00062
Cl9 0.00055 0.00020 -0.00075
Cl10 0.00060 0.00070 0.00050
Cl11 0.00091 -0.00077 -0.00143
Cl12 0.00009 0.00008 -0.00073
Cl13 -0.00001 0.00070 -0.00054
Cl14 -0.00133 0.00037 -0.00058
Cl15 -0.00144 -0.00094 0.00181
Cl16 -0.00009 0.00049 -0.00066
Cl17 0.00010 0.00122 0.00018
Cl18 0.00085 -0.00159 0.00037
Cl19 0.00108 -0.00001 0.00077
Cl20 0.00164 0.00102 -0.00132
Cl21 0.00017 -0.00081 0.00066
Cl22 0.00062 0.00158 0.00013
Cl23 0.05452 -0.00404 -0.00435
Cl24 0.00292 0.00059 0.00049
Mn1 0.00024 -0.00080 -0.00027
Mn2 -0.00113 -0.00044 0.00206
Co1 0.00162 -0.00119 -0.00063
Sr1 -0.00781 0.01054 0.00519
Sr2 -0.00657 -0.00698 -0.00217
Sr3 -0.00175 0.00176 0.00025
Sr4 -0.00624 -0.00230 0.00757
Sr5 -0.00040 0.00170 0.00083
Sr6 -0.00245 -0.00113 0.00003
Eu1 -0.00100 -0.00068 0.00196
Eu2 -0.00543 0.00140 -0.00469
Eu3 0.00083 -0.00007 -0.00087

Cl23 moved by 0.00606 0.01372 -0.00004
Cl1 0.00009 0.00135 -0.00107
Cl2 -0.00082 0.00032 -0.00059
Cl3 0.00004 0.00048 -0.00057
Cl4 0.01235 -0.00395 -0.00130
Cl5 0.00071 0.00174 -0.00093
Cl6 0.00157 -0.00065 -0.00074
Cl7 0.00078 -0.00046 0.00041
Cl8 0.00070 -0.00096 0.00067
Cl9 0.00044 -0.00020 -0.00113
Cl10 -0.00161 0.01022 -0.00485
Cl11 0.00090 -0.00074 -0.00142
Cl12 0.00003 0.00016 -0.00087
Cl13 -0.00004 0.00069 -0.00044
Cl14 -0.00029 0.00008 0.00021
Cl15 -0.00167 -0.00088 0.00240
Cl16 -0.00009 0.00055 -0.00079
Cl17 0.00083 0.00169 -0.00081
Cl18 0.00099 0.01086 -0.00379
Cl19 0.00123 0.00018 0.00078
Cl20 -0.00128 0.00138 0.00426
Cl21 -0.00052 -0.00122 0.00033
Cl22 0.00058 0.00149 0.00006
Cl23 -0.01826 -0.04924 -0.00208
Cl24 0.00029 0.00291 0.00651
Mn1 -0.00031 -0.00024 -0.00140
Mn2 -0.00105 -0.00033 0.00190
Co1 0.00203 -0.00137 -0.00022
Sr1 -0.00347 0.00792 0.00364
Sr2 0.00618 0.01159 0.00189
Sr3 -0.00086 0.00066 0.00033
Sr4 0.00428 0.00414 -0.00576
Sr5 -0.00022 0.00172 0.00095
Sr6 -0.00248 -0.00112 0.00011
Eu1 -0.00061 -0.00042 0.00187
Eu2 0.00001 0.00273 0.00160
Eu3 -0.00039 -0.00109 0.00077

Cl23 moved by -0.00606 -0.01372 0.00004
Cl1 0.00071 -0.00109 -0.00123
Cl2 -0.00143 -0.00066 0.00103
Cl3 0.00072 -0.00023 -0.00079
Cl4 -0.01258 0.00462 -0.00129
Cl5 0.00072 0.00188 -0.00095
Cl6 0.00155 -0.00056 -0.00072
Cl7 -0.00084 0.00008 -0.00026
Cl8 0.00051 -0.00141 0.00071
Cl9 0.00033 0.00033 -0.00047
Cl10 0.00096 -0.01075 0.00524
Cl11 0.00093 -0.00082 -0.00143
Cl12 0.00009 -0.00002 -0.00079
Cl13 0.00002 0.00080 -0.00053
Cl14 -0.00016 -0.00007 0.00076
Cl15 -0.00111 -0.00101 0.00130
Cl16 -0.00010 0.00046 -0.00064
Cl17 -0.00045 -0.00039 -0.00032
Cl18 -0.00067 -0.01163 0.00537
Cl19 0.00102 -0.00037 0.00058
Cl20 0.00070 0.00026 -0.00701
Cl21 0.00016 -0.00025 0.00103
Cl22 0.00061 0.00166 0.00020
Cl23 0.01800 0.04819 0.00200
Cl24 0.00160 -0.00236 -0.00698
Mn1 0.00107 -0.00155 0.00046
Mn2 -0.00125 -0.00054 0.00217
Co1 0.00163 -0.00114 -0.00080
Sr1 0.00542 -0.00841 -0.00053
Sr2 -0.00697 -0.01051 -0.00256
Sr3 -0.00303 0.00303 -0.00113
Sr4 -0.00415 -0.00493 0.00525
Sr5 -0.00035 0.00187 0.00056
Sr6 -0.00243 -0.00115 0.00006
Eu1 -0.00151 -0.00142 0.00265
Eu2 -0.00153 -0.00311 0.00014
Eu3 0.00183 0.00121 -0.00116

Cl23 moved by 0.00283 0.00093 0.01470
Cl1 -0.00033 0.00007 -0.00350
Cl2 -0.00129 -0.00086 0.00201
Cl3 0.00082 0.00033 -0.00082
Cl4 0.00558 0.00000 -0.00775
Cl5 0.00124 0.00158 0.00065
Cl6 0.00156 -0.00062 0.00083
Cl7 -0.00029 0.00008 0.00017
Cl8 0.00048 -0.00089 0.00153
Cl9 0.00042 -0.00025 0.00026
Cl10 -0.00085 -0.00514 -0.00043
Cl11 0.00066 -0.00063 -0.00029
Cl12 -0.00009 0.00011 0.00036
Cl13 0.00022 0.00077 0.00113
Cl14 0.00105 -0.00062 0.00298
Cl15 -0.00218 -0.00116 0.00389
Cl16 -0.00039 0.00031 0.00088
Cl17 0.00090 0.00065 -0.00276
Cl18 0.00019 -0.00453 0.00024
Cl19 0.00115 0.00021 0.00248
Cl20 -0.00076 0.00672 0.00968
Cl21 0.00014 -0.00095 0.00184
Cl22 0.00089 0.00188 0.00115
Cl23 -0.00446 -0.00721 -0.04922
Cl24 0.00048 0.00803 0.00986
Mn1 -0.00080 -0.00084 -0.00379
Mn2 -0.00093 -0.00049 -0.00096
Co1 0.00183 -0.00137 -0.00308
Sr1 -0.00185 0.00363 0.00998
Sr2 0.00248 0.00489 0.00822
Sr3 -0.00155 0.00108 -0.00132
Sr4 -0.00458 -0.00205 0.01113
Sr5 -0.00013 0.00177 -0.00218
Sr6 -0.00255 -0.00107 -0.00269
Eu1 -0.00032 -0.00081 -0.00105
Eu2 0.00312 -0.00177 0.01142
Eu3 0.00015 -0.00089 -0.00094

Cl23 moved by -0.00283 -0.00093 -0.01470
Cl1 0.00113 0.00017 0.00118
Cl2 -0.00096 0.00051 -0.00157
Cl3 -0.00007 -0.00010 -0.00052
Cl4 -0.00586 0.00067 0.00516
Cl5 0.00019 0.00204 -0.00253
Cl6 0.00156 -0.00059 -0.00230
Cl7 0.00023 -0.00044 -0.00004
Cl8 0.00073 -0.00149 -0.00016
Cl9 0.00035 0.00039 -0.00186
Cl10 0.00022 0.00441 0.00100
Cl11 0.00117 -0.00093 -0.00257
Cl12 0.00021 0.00003 -0.00202
Cl13 -0.00024 0.00071 -0.00211
Cl14 -0.00154 0.00065 -0.00205
Cl15 -0.00060 -0.00073 -0.00019
Cl16 0.00020 0.00069 -0.00232
Cl17 -0.00053 0.00066 0.00167
Cl18 0.00005 0.00391 0.00114
Cl19 0.00110 -0.00041 -0.00114
Cl20 0.00017 -0.00532 -0.01275
Cl21 -0.00050 -0.00053 -0.00048
Cl22 0.00030 0.00126 -0.00089
Cl23 0.00634 0.00677 0.05015
Cl24 0.00138 -0.00723 -0.01012
Mn1 0.00154 -0.00095 0.00286
Mn2 -0.00137 -0.00038 0.00503
Co1 0.00182 -0.00114 0.00207
Sr1 0.00349 -0.00388 -0.00674
Sr2 -0.00401 -0.00477 -0.00929
Sr3 -0.00231 0.00259 0.00056
Sr4 0.00443 0.00112 -0.01144
Sr5 -0.00045 0.00182 0.00370
Sr6 -0.00236 -0.00121 0.00288
Eu1 -0.00182 -0.00103 0.00557
Eu2 -0.00526 0.00170 -0.01048
Eu3 0.00131 0.00103 0.00051

Cl24 moved by 0.01500 0.00001 0.00000
Cl1 -0.00143 0.00086 -0.00121
Cl2 -0.00164 -0.00030 -0.00048
Cl3 0.00035 0.00014 -0.00059
Cl4 0.00054 -0.00026 -0.00104
Cl5 0.00106 0.00168 -0.00056
Cl6 0.00158 -0.00059 -0.00064
Cl7 0.02903 -0.00190 -0.00227
Cl8 0.00235 0.00032 0.00142
Cl9 0.00038 0.00006 -0.00078
Cl10 -0.00071 -0.00023 0.00015
Cl11 0.00097 -0.00078 -0.00131
Cl12 0.00005 0.00008 -0.00081
Cl13 -0.00004 0.00078 -0.00059
Cl14 -0.00023 -0.00004 0.00045
Cl15 -0.00340 -0.00073 -0.00228
Cl16 -0.00016 0.00039 -0.00080
Cl17 0.00110 0.00113 -0.00151
Cl18 0.00082 0.00018 0.00141
Cl19 0.00113 -0.00009 0.00068
Cl20 -0.00026 0.00087 -0.00129
Cl21 -0.00165 -0.00732 0.00179
Cl22 0.00053 0.00169 0.00014
Cl23 -0.00155 0.00014 0.00024
Cl24 -0.05550 0.00977 0.01500
Mn1 0.00755 -0.00208 0.00775
Mn2 -0.00182 -0.00067 0.00223
Co1 0.00260 -0.00170 -0.00052
Sr1 0.00073 -0.00019 0.00089
Sr2 0.01197 0.00323 -0.01469
Sr3 0.00626 -0.00897 -0.00506
Sr4 0.00320 0.00473 0.00084
Sr5 -0.00023 0.00178 0.00077
Sr6 -0.00241 -0.00106 0.00000
Eu1 -0.00109 -0.00090 0.00222
Eu2 -0.00087 -0.00001 0.00050
Eu3 0.00083 -0.00002 -0.00010

Cl24 moved by -0.01500 -0.00001 0.00000
Cl1 0.00224 -0.00073 -0.00104
Cl2 -0.00062 -0.00005 0.00092
Cl3 0.00041 0.00009 -0.00077
Cl4 -0.00082 0.00092 -0.00156
Cl5 0.00036 0.00195 -0.00132
Cl6 0.00154 -0.00062 -0.00082
Cl7 -0.02892 0.00140 0.00250
Cl8 -0.00114 -0.00267 -0.00002
Cl9 0.00038 0.00008 -0.00082
Cl10 0.00009 -0.00052 0.00038
Cl11 0.00086 -0.00079 -0.00155
Cl12 0.00008 0.00005 -0.00085
Cl13 0.00002 0.00071 -0.00039
Cl14 -0.00023 0.00006 0.00050
Cl15 0.00071 -0.00116 0.00589
Cl16 -0.00003 0.00061 -0.00063
Cl17 -0.00072 0.00019 0.00039
Cl18 -0.00056 -0.00079 0.00001
Cl19 0.00112 -0.00010 0.00067
Cl20 -0.00034 0.00073 -0.00145
Cl21 0.00123 0.00596 -0.00046
Cl22 0.00065 0.00147 0.00013
Cl23 0.00238 -0.00016 0.00040
Cl24 0.05683 -0.00934 -0.01569
Mn1 -0.00645 0.00009 -0.00808
Mn2 -0.00049 -0.00021 0.00186
Co1 0.00106 -0.00081 -0.00051
Sr1 0.00090 -0.00005 0.00231
Sr2 -0.01316 -0.00313 0.01294
Sr3 -0.01039 0.01314 0.00451
Sr4 -0.00304 -0.00575 -0.00169
Sr5 -0.00034 0.00180 0.00075
Sr6 -0.00251 -0.00121 0.00019
Eu1 -0.00104 -0.00093 0.00231
Eu2 -0.00067 -0.00038 0.00123
Eu3 0.00062 0.00015 -0.00030

Cl24 moved by 0.00606 0.01372 -0.00004
Cl1 0.00088 0.01598 -0.00839
Cl2 -0.00059 0.00084 -0.00009
Cl3 0.00039 0.00022 -0.00069
Cl4 0.00059 0.00053 -0.00112
Cl5 0.00052 0.00170 -0.00110
Cl6 0.00155 -0.00064 -0.00073
Cl7 0.01013 -0.00315 -0.00103
Cl8 0.00153 -0.00012 0.00188
Cl9 0.00038 0.00001 -0.00080
Cl10 -0.00058 -0.00060 -0.00008
Cl11 0.00092 -0.00069 -0.00126
Cl12 0.00005 0.00009 -0.00083
Cl13 0.00001 0.00070 -0.00043
Cl14 -0.00019 -0.00005 0.00052
Cl15 -0.00266 -0.00294 0.00256
Cl16 -0.00018 0.00051 -0.00070
Cl17 0.00074 0.00094 -0.00134
Cl18 -0.00012 0.00090 0.00074
Cl19 0.00114 -0.00006 0.00071
Cl20 -0.00034 0.00111 -0.00101
Cl21 -0.00407 0.01305 -0.00625
Cl22 0.00074 0.00141 -0.00005
Cl23 -0.00067 0.00280 0.00719
Cl24 -0.01257 -0.05608 0.01030
Mn1 0.00065 0.00275 0.00020
Mn2 -0.00099 -0.00014 0.00173
Co1 0.00168 -0.00219 -0.00055
Sr1 0.00208 -0.00135 0.00243
Sr2 0.00768 0.00421 -0.00996
Sr3 -0.00860 0.01097 0.00402
Sr4 0.00426 0.00924 0.00077
Sr5 -0.00026 0.00179 0.00070
Sr6 -0.00243 -0.00120 0.00023
Eu1 -0.00100 -0.00089 0.00216
Eu2 -0.00134 0.00045 0.00019
Eu3 0.00071 -0.00009 0.00002

Cl24 moved by -0.00606 -0.01372 0.00004
Cl1 -0.00016 -0.01542 0.00585
Cl2 -0.00167 -0.00119 0.00055
Cl3 0.00037 0.00001 -0.00068
Cl4 -0.00087 0.00016 -0.00148
Cl5 0.00091 0.00193 -0.00080
Cl6 0.00157 -0.00058 -0.00073
Cl7 -0.01035 0.00280 0.00120
Cl8 -0.00032 -0.00227 -0.00048
Cl9 0.00039 0.00013 -0.00080
Cl10 -0.00004 -0.00015 0.00061
Cl11 0.00091 -0.00087 -0.00160
Cl12 0.00007 0.00004 -0.00084
Cl13 -0.00003 0.00079 -0.00055
Cl14 -0.00028 0.00007 0.00044
Cl15 -0.00005 0.00105 0.00100
Cl16 -0.00002 0.00049 -0.00073
Cl17 -0.00038 0.00037 0.00023
Cl18 0.00038 -0.00153 0.00069
Cl19 0.00112 -0.00013 0.00064
Cl20 -0.00026 0.00048 -0.00174
Cl21 0.00384 -0.01476 0.00780
Cl22 0.00045 0.00175 0.00032
Cl23 0.00152 -0.00286 -0.00669
Cl24 0.01534 0.05757 -0.01011
Mn1 0.00006 -0.00457 -0.00119
Mn2 -0.00132 -0.00074 0.00237
Co1 0.00198 -0.00031 -0.00048
Sr1 -0.00044 0.00113 0.00079
Sr2 -0.00912 -0.00433 0.00860
Sr3 0.00442 -0.00708 -0.00469
Sr4 -0.00462 -0.01111 -0.00183
Sr5 -0.00031 0.00179 0.00083
Sr6 -0.00248 -0.00108 -0.00004
Eu1 -0.00113 -0.00095 0.00237
Eu2 -0.00019 -0.00085 0.00155
Eu3 0.00073 0.00022 -0.00042

Cl24 moved by 0.00283 0.00093 0.01470
Cl1 -0.00012 -0.00711 -0.00158
Cl2 -0.00106 0.00062 -0.00176
Cl3 0.00045 0.00009 0.00058
Cl4 -0.00044 0.00053 -0.00123
Cl5 0.00106 0.00123 0.00010
Cl6 0.00150 -0.00066 0.00089
Cl7 0.00850 -0.00110 -0.00709
Cl8 0.00228 0.00056 0.00146
Cl9 0.00040 0.00011 0.00068
Cl10 -0.00029 -0.00074 0.00161
Cl11 0.00023 -0.00006 0.00004
Cl12 0.00001 0.00010 0.00066
Cl13 0.00042 0.00060 0.00136
Cl14 -0.00012 0.00005 0.00202
Cl15 -0.01019 0.00156 0.02249
Cl16 -0.00018 0.00065 0.00029
Cl17 -0.00033 0.00013 0.00124
Cl18 -0.00063 -0.00056 -0.00183
Cl19 0.00101 -0.00009 0.00223
Cl20 -0.00043 0.00102 0.00049
Cl21 -0.00009 -0.01144 0.00048
Cl22 0.00083 0.00116 0.00049
Cl23 -0.00073 0.00767 0.01027
Cl24 0.00528 0.00232 -0.06719
Mn1 0.00826 -0.00293 0.01696
Mn2 0.00046 0.00088 -0.00239
Co1 0.00292 -0.00215 -0.00074
Sr1 0.00125 -0.00101 0.00051
Sr2 -0.00919 -0.00190 0.01341
Sr3 -0.00789 0.00864 0.00955
Sr4 0.00141 0.00218 0.00727
Sr5 -0.00021 0.00163 -0.00225
Sr6 -0.00254 -0.00107 -0.00239
Eu1 -0.00100 -0.00087 -0.00090
Eu2 -0.00154 -0.00011 -0.00257
Eu3 0.00071 0.00007 -0.00321

Cl24 moved by -0.00283 -0.00093 -0.01470
Cl1 0.00096 0.00736 -0.00063
Cl2 -0.00120 -0.00096 0.00219
Cl3 0.00031 0.00015 -0.00194
Cl4 0.00017 0.00013 -0.00135
Cl5 0.00035 0.00240 -0.00201
Cl6 0.00161 -0.00056 -0.00235
Cl7 -0.00852 0.00075 0.00719
Cl8 -0.00103 -0.00290 -0.00007
Cl9 0.00036 0.00003 -0.00228
Cl10 -0.00033 -0.00001 -0.00107
Cl11 0.00159 -0.00149 -0.00290
Cl12 0.00011 0.00004 -0.00232
Cl13 -0.00044 0.00089 -0.00233
Cl14 -0.00035 -0.00003 -0.00106
Cl15 0.00718 -0.00335 -0.01819
Cl16 -0.00001 0.00035 -0.00173
Cl17 0.00069 0.00119 -0.00235
Cl18 0.00089 -0.00005 0.00328
Cl19 0.00125 -0.00010 -0.00088
Cl20 -0.00017 0.00057 -0.00323
Cl21 -0.00028 0.00990 0.00083
Cl22 0.00036 0.00198 -0.00023
Cl23 0.00162 -0.00797 -0.00996
Cl24 -0.00478 -0.00127 0.06552
Mn1 -0.00644 0.00068 -0.01657
Mn2 -0.00274 -0.00173 0.00645
Co1 0.00074 -0.00036 -0.00024
Sr1 0.00037 0.00078 0.00267
Sr2 0.00810 0.00198 -0.01491
Sr3 0.00395 -0.00490 -0.01039
Sr4 -0.00117 -0.00304 -0.00807
Sr5 -0.00037 0.00195 0.00376
Sr6 -0.00237 -0.00120 0.00258
Eu1 -0.00113 -0.00096 0.00543
Eu2 0.00001 -0.00028 0.00430
Eu3 0.00074 0.00006 0.00281

Mn1 moved by 0.01500 0.00001 0.00000
Cl1 0.00064 0.00175 -0.00174
Cl2 -0.00016 0.00131 0.00046
Cl3 0.00036 0.00025 -0.00067
Cl4 -0.00026 0.00120 0.00028
Cl5 0.01040 -0.00376 0.01301
Cl6 0.00088 -0.00108 -0.00246
Cl7 0.01224 -0.00046 -0.00921
Cl8 0.00532 0.00225 0.00051
Cl9 0.00036 -0.00005 -0.00102
Cl10 -0.00015 -0.00040 0.00008
Cl11 -0.00040 -0.00025 -0.00084
Cl12 0.00031 0.00013 -0.00100
Cl13 0.00060 0.00043 0.00039
Cl14 -0.00027 0.00003 0.00046
Cl15 0.00544 -0.00719 -0.00055
Cl16 0.00018 0.00154 -0.00081
Cl17 0.00025 0.00059 -0.00076
Cl18 -0.00054 -0.00186 0.00039
Cl19 0.00104 0.00004 0.00051
Cl20 -0.00032 0.00076 -0.00165
Cl21 0.00666 0.00876 0.00274
Cl22 0.00000 -0.00027 0.00052
Cl23 0.00056 -0.00085 -0.00088
Cl24 0.00781 -0.00239 0.00578
Mn1 -0.06238 -0.00582 -0.01277
Mn2 0.00935 0.00465 -0.00371
Co1 0.00039 0.00189 0.00239
Sr1 0.00064 -0.00035 0.00212
Sr2 -0.00676 0.00107 -0.00139
Sr3 0.00518 0.00143 0.00233
Sr4 0.00825 -0.00095 0.00078
Sr5 -0.00056 0.00215 0.00072
Sr6 -0.00483 -0.00357 0.00222
Eu1 -0.00067 -0.00094 0.00255
Eu2 -0.00028 -0.00008 0.00106
Eu3 0.00073 0.00004 0.00010

Mn1 moved by -0.01500 -0.00001 0.00000
Cl1 0.00017 -0.00151 -0.00056
Cl2 -0.00211 -0.00164 -0.00002
Cl3 0.00040 -0.00001 -0.00068
Cl4 -0.00002 -0.00053 -0.00286
Cl5 -0.00870 0.00716 -0.01416
Cl6 0.00223 -0.00013 0.00101
Cl7 -0.01139 0.00015 0.00836
Cl8 -0.00403 -0.00433 0.00092
Cl9 0.00040 0.00020 -0.00058
Cl10 -0.00047 -0.00035 0.00045
Cl11 0.00223 -0.00131 -0.00201
Cl12 -0.00019 0.00000 -0.00066
Cl13 -0.00062 0.00106 -0.00137
Cl14 -0.00020 -0.00001 0.00050
Cl15 -0.00930 0.00593 0.00490
Cl16 -0.00038 -0.00055 -0.00063
Cl17 0.00011 0.00072 -0.00035
Cl18 0.00080 0.00123 0.00103
Cl19 0.00121 -0.00023 0.00084
Cl20 -0.00028 0.00084 -0.00110
Cl21 -0.00699 -0.01049 -0.00145
Cl22 0.00119 0.00344 -0.00027
Cl23 0.00027 0.00079 0.00146
Cl24 -0.00619 0.00311 -0.00685
Mn1 0.06325 0.00335 0.01206
Mn2 -0.01172 -0.00555 0.00784
Co1 0.00331 -0.00441 -0.00341
Sr1 0.00099 0.00012 0.00109
Sr2 0.00513 -0.00113 0.00032
Sr3 -0.00909 0.00232 -0.00314
Sr4 -0.00793 0.00016 -0.00160
Sr5 -0.00001 0.00143 0.00080
Sr6 -0.00007 0.00131 -0.00205
Eu1 -0.00146 -0.00090 0.00198
Eu2 -0.00125 -0.00032 0.00066
Eu3 0.00071 0.00009 -0.00051

Mn1 moved by 0.00606 0.01372 -0.00004
Cl1 0.00058 -0.00002 -0.00147
Cl2 0.00048 -0.00306 0.00242
Cl3 0.00040 0.00016 -0.00076
Cl4 -0.00037 0.00096 -0.00081
Cl5 0.00283 0.00467 -0.00208
Cl6 0.00150 -0.00040 -0.00019
Cl7 0.00633 0.00363 -0.00505
Cl8 0.00688 0.00482 0.00231
Cl9 0.00037 0.00012 -0.00094
Cl10 -0.00022 -0.00042 0.00017
Cl11 0.00046 -0.00082 -0.00280
Cl12 0.00012 -0.00009 -0.00098
Cl13 0.00003 0.00107 -0.00054
Cl14 -0.00023 0.00003 0.00031
Cl15 -0.00269 0.00313 0.00127
Cl16 0.00071 -0.00025 -0.00165
Cl17 0.00015 0.00053 -0.00081
Cl18 -0.00052 -0.00256 -0.00037
Cl19 0.00116 -0.00022 0.00041
Cl20 -0.00031 0.00078 -0.00156
Cl21 0.01112 0.02622 0.00488
Cl22 -0.00045 0.00044 0.00106
Cl23 0.00038 0.00033 -0.00015
Cl24 0.00281 0.00325 0.00057
Mn1 -0.02901 -0.05952 -0.00323
Mn2 -0.00157 -0.00356 0.00300
Co1 -0.00169 0.01085 0.00135
Sr1 0.00059 -0.00024 0.00237
Sr2 -0.00204 0.00080 -0.00264
Sr3 -0.00055 0.01230 -0.00347
Sr4 0.00736 -0.00349 0.00511
Sr5 -0.00042 0.00156 0.00163
Sr6 -0.00320 0.00001 -0.00108
Eu1 -0.00112 -0.00087 0.00241
Eu2 -0.00059 -0.00016 0.00112
Eu3 0.00073 0.00005 0.00015

Mn1 moved by -0.00606 -0.01372 0.00004
Cl1 0.00024 0.00027 -0.00082
Cl2 -0.00273 0.00270 -0.00196
Cl3 0.00036 0.00007 -0.00060
Cl4 0.00009 -0.00029 -0.00179
Cl5 -0.00152 -0.00092 -0.00003
Cl6 0.00162 -0.00081 -0.00126
Cl7 -0.00631 -0.00408 0.00508
Cl8 -0.00486 -0.00568 -0.00058
Cl9 0.00040 0.00002 -0.00065
Cl10 -0.00041 -0.00033 0.00036
Cl11 0.00136 -0.00072 -0.00007
Cl12 0.00000 0.00022 -0.00069
Cl13 -0.00005 0.00041 -0.00043
Cl14 -0.00024 -0.00001 0.00065
Cl15 -0.00002 -0.00510 0.00238
Cl16 -0.00088 0.00125 0.00019
Cl17 0.00022 0.00078 -0.00031
Cl18 0.00078 0.00197 0.00182
Cl19 0.00109 0.00003 0.00094
Cl20 -0.00030 0.00081 -0.00118
Cl21 -0.01272 -0.03084 -0.00429
Cl22 0.00166 0.00267 -0.00084
Cl23 0.00045 -0.00041 0.00073
Cl24 -0.00081 -0.00273 -0.00096
Mn1 0.03005 0.05945 0.00309
Mn2 -0.00074 0.00269 0.00103
Co1 0.00530 -0.01327 -0.00228
Sr1 0.00104 0.00001 0.00083
Sr2 0.00041 -0.00090 0.00160
Sr3 -0.00325 -0.00874 0.00264
Sr4 -0.00712 0.00280 -0.00597
Sr5 -0.00016 0.00202 -0.00010
Sr6 -0.00168 -0.00225 0.00126
Eu1 -0.00101 -0.00096 0.00211
Eu2 -0.00094 -0.00023 0.00061
Eu3 0.00072 0.00008 -0.00056

Mn1 moved by 0.00283 0.00093 0.01470
Cl1 -0.00002 0.00181 -0.00168
Cl2 0.00029 -0.00124 0.00710
Cl3 0.00031 0.00006 -0.00342
Cl4 0.00016 -0.00008 -0.00423
Cl5 0.01620 -0.00904 0.02609
Cl6 0.00120 -0.00107 -0.00538
Cl7 -0.00876 -0.00057 0.01350
Cl8 0.00079 0.00128 0.00591
Cl9 0.00040 -0.00016 -0.00361
Cl10 -0.00043 -0.00007 -0.00259
Cl11 0.00119 -0.00203 -0.00243
Cl12 0.00037 0.00018 -0.00362
Cl13 0.00009 0.00071 -0.00296
Cl14 -0.00045 -0.00007 -0.00224
Cl15 -0.00519 -0.00143 0.01169
Cl16 -0.00059 0.00116 -0.00076
Cl17 0.00023 0.00095 -0.00331
Cl18 0.00068 0.00035 0.00067
Cl19 0.00123 0.00020 -0.00196
Cl20 -0.00011 0.00072 -0.00417
Cl21 0.00489 0.00829 0.00841
Cl22 0.00011 0.00403 0.00170
Cl23 0.00025 -0.00106 -0.00315
Cl24 0.00947 -0.00238 0.01561
Mn1 -0.02446 -0.00363 -0.08051
Mn2 0.00622 0.00375 0.00767
Co1 0.00151 -0.00031 -0.00729
Sr1 0.00085 0.00055 0.00636
Sr2 -0.00328 -0.00285 0.00933
Sr3 0.00019 -0.00223 -0.01340
Sr4 0.00247 0.00790 -0.00060
Sr5 -0.00065 0.00289 0.00561
Sr6 -0.00448 -0.00527 0.00730
Eu1 -0.00064 -0.00111 0.00821
Eu2 -0.00066 -0.00026 0.00688
Eu3 0.00068 0.00004 0.00523

Mn1 moved by -0.00283 -0.00093 -0.01470
Cl1 0.00083 -0.00158 -0.00062
Cl2 -0.00255 0.00091 -0.00666
Cl3 0.00045 0.00017 0.00206
Cl4 -0.00044 0.00075 0.00163
Cl5 -0.01326 0.01178 -0.02595
Cl6 0.00192 -0.00014 0.00392
Cl7 0.00924 0.00025 -0.01367
Cl8 0.00043 -0.00360 -0.00457
Cl9 0.00037 0.00030 0.00202
Cl10 -0.00020 -0.00068 0.00312
Cl11 0.00064 0.00047 -0.00041
Cl12 -0.00025 -0.00005 0.00196
Cl13 -0.00009 0.00078 0.00198
Cl14 -0.00002 0.00009 0.00320
Cl15 0.00234 -0.00046 -0.00803
Cl16 0.00040 -0.00015 -0.00065
Cl17 0.00014 0.00036 0.00220
Cl18 -0.00043 -0.00097 0.00073
Cl19 0.00102 -0.00039 0.00332
Cl20 -0.00049 0.00088 0.00143
Cl21 -0.00528 -0.00989 -0.00695
Cl22 0.00109 -0.00087 -0.00142
Cl23 0.00059 0.00100 0.00374
Cl24 -0.00857 0.00338 -0.01742
Mn1 0.02420 0.00231 0.07911
Mn2 -0.00846 -0.00458 -0.00361
Co1 0.00218 -0.00222 0.00622
Sr1 0.00079 -0.00078 -0.00315
Sr2 0.00170 0.00281 -0.01044
Sr3 -0.00411 0.00594 0.01269
Sr4 -0.00220 -0.00870 -0.00016
Sr5 0.00007 0.00071 -0.00410
Sr6 -0.00043 0.00296 -0.00710
Eu1 -0.00149 -0.00073 -0.00368
Eu2 -0.00088 -0.00014 -0.00516
Eu3 0.00077 0.00009 -0.00564

Mn2 moved by 0.01500 0.00001 0.00000
Cl1 0.00031 -0.00002 -0.00098
Cl2 -0.00085 -0.00121 0.00032
Cl3 0.00050 0.00014 -0.00040
Cl4 -0.00017 0.00031 -0.00127
Cl5 0.00749 0.00802 0.00143
Cl6 0.00847 0.00204 -0.00668
Cl7 0.00057 0.00013 -0.00080
Cl8 0.00001 0.00066 0.00029
Cl9 0.00054 0.00086 0.00034
Cl10 -0.00033 -0.00035 0.00055
Cl11 0.00774 -0.01024 -0.00347
Cl12 -0.00060 0.00158 -0.00051
Cl13 0.01229 0.00109 0.00872
Cl14 -0.00032 -0.00082 -0.00109
Cl15 0.00832 0.00466 -0.01213
Cl16 0.00087 -0.00096 -0.00096
Cl17 0.00017 0.00054 -0.00056
Cl18 0.00037 -0.00037 0.00089
Cl19 0.00136 -0.00166 0.00129
Cl20 -0.00007 0.00086 -0.00130
Cl21 -0.00149 -0.00127 0.00009
Cl22 0.00534 -0.00193 0.00029
Cl23 0.00040 0.00008 0.00051
Cl24 0.00028 0.00077 0.00147
Mn1 0.01088 -0.00598 0.00529
Mn2 -0.06377 0.00448 0.01438
Co1 0.00039 -0.00439 -0.00339
Sr1 0.00086 -0.00010 0.00130
Sr2 -0.00043 -0.00002 -0.00082
Sr3 -0.00432 0.00428 -0.00252
Sr4 -0.00013 -0.00074 -0.00036
Sr5 0.00775 0.00236 -0.00043
Sr6 0.00460 -0.00075 -0.00264
Eu1 -0.00722 -0.00207 0.00316
Eu2 -0.00033 -0.00030 0.00066
Eu3 0.00053 0.00029 -0.00072

Mn2 moved by -0.01500 -0.00001 0.00000
Cl1 0.00050 0.00026 -0.00132
Cl2 -0.00141 0.00087 0.00014
Cl3 0.00026 0.00009 -0.00096
Cl4 -0.00010 0.00036 -0.00133
Cl5 -0.00715 -0.00502 -0.00397
Cl6 -0.00563 -0.00341 0.00576
Cl7 -0.00064 -0.00049 0.00096
Cl8 0.00119 -0.00305 0.00109
Cl9 0.00023 -0.00073 -0.00194
Cl10 -0.00029 -0.00040 -0.00002
Cl11 -0.00588 0.00894 0.00069
Cl12 0.00072 -0.00143 -0.00114
Cl13 -0.01139 0.00034 -0.00869
Cl14 -0.00015 0.00084 0.00204
Cl15 -0.01081 -0.00632 0.01509
Cl16 -0.00108 0.00195 -0.00047
Cl17 0.00019 0.00078 -0.00055
Cl18 -0.00012 -0.00025 0.00054
Cl19 0.00090 0.00148 0.00006
Cl20 -0.00053 0.00073 -0.00144
Cl21 0.00114 -0.00021 0.00127
Cl22 -0.00407 0.00479 -0.00008
Cl23 0.00043 -0.00015 0.00006
Cl24 0.00162 -0.00020 -0.00200
Mn1 -0.01020 0.00421 -0.00628
Mn2 0.06158 -0.00469 -0.01051
Co1 0.00331 0.00189 0.00238
Sr1 0.00078 -0.00013 0.00191
Sr2 -0.00120 -0.00005 -0.00024
Sr3 0.00045 -0.00061 0.00175
Sr4 0.00042 -0.00002 -0.00043
Sr5 -0.00829 0.00125 0.00196
Sr6 -0.00956 -0.00160 0.00285
Eu1 0.00508 0.00022 0.00137
Eu2 -0.00120 -0.00010 0.00107
Eu3 0.00092 -0.00016 0.00031

Mn2 moved by 0.00606 0.01372 -0.00004
Cl1 0.00030 -0.00012 -0.00127
Cl2 -0.00170 -0.00176 -0.00061
Cl3 0.00051 0.00002 -0.00070
Cl4 -0.00017 0.00034 -0.00144
Cl5 0.00754 0.01103 0.00046
Cl6 0.00540 0.00456 -0.00491
Cl7 0.00041 0.00040 -0.00068
Cl8 0.00117 -0.00081 0.00132
Cl9 0.00054 0.00108 -0.00032
Cl10 -0.00032 -0.00037 0.00031
Cl11 -0.00584 0.02057 0.00163
Cl12 0.00017 -0.00097 -0.00168
Cl13 0.00320 0.00481 0.00150
Cl14 -0.00008 -0.00004 -0.00029
Cl15 0.00431 0.00627 -0.01045
Cl16 -0.00093 -0.00356 0.00128
Cl17 0.00015 0.00060 -0.00065
Cl18 0.00026 -0.00051 0.00071
Cl19 0.00116 -0.00152 0.00081
Cl20 -0.00024 0.00078 -0.00136
Cl21 -0.00079 -0.00122 -0.00115
Cl22 -0.00140 0.00397 0.00169
Cl23 0.00042 0.00011 0.00033
Cl24 0.00047 0.00088 0.00168
Mn1 0.00930 -0.00813 0.00515
Mn2 -0.02162 -0.05637 0.00921
Co1 0.00416 0.00826 -0.00105
Sr1 0.00084 -0.00010 0.00169
Sr2 -0.00044 0.00002 -0.00062
Sr3 -0.00311 0.00495 -0.00331
Sr4 0.00005 -0.00090 0.00048
Sr5 -0.00102 -0.00090 0.00539
Sr6 0.00186 0.00970 -0.00513
Eu1 -0.00477 -0.00093 0.00081
Eu2 -0.00058 -0.00027 0.00095
Eu3 0.00080 0.00013 0.00016

Mn2 moved by -0.00606 -0.01372 0.00004
Cl1 0.00051 0.00036 -0.00102
Cl2 -0.00055 0.00143 0.00107
Cl3 0.00025 0.00022 -0.00066
Cl4 -0.00011 0.00033 -0.00115
Cl5 -0.00696 -0.00773 -0.00280
Cl6 -0.00244 -0.00578 0.00372
Cl7 -0.00048 -0.00077 0.00083
Cl8 0.00003 -0.00156 0.00007
Cl9 0.00022 -0.00094 -0.00128
Cl10 -0.00031 -0.00038 0.00023
Cl11 0.00692 -0.02081 -0.00413
Cl12 -0.00005 0.00109 0.00002
Cl13 -0.00322 -0.00337 -0.00247
Cl14 -0.00039 0.00006 0.00126
Cl15 -0.00681 -0.00820 0.01361
Cl16 0.00069 0.00456 -0.00271
Cl17 0.00021 0.00071 -0.00046
Cl18 -0.00001 -0.00010 0.00071
Cl19 0.00109 0.00132 0.00052
Cl20 -0.00036 0.00081 -0.00138
Cl21 0.00043 -0.00026 0.00252
Cl22 0.00288 -0.00133 -0.00156
Cl23 0.00042 -0.00019 0.00025
Cl24 0.00143 -0.00031 -0.00221
Mn1 -0.00859 0.00636 -0.00612
Mn2 0.02060 0.05515 -0.00464
Co1 -0.00045 -0.01079 -0.00001
Sr1 0.00080 -0.00013 0.00151
Sr2 -0.00118 -0.00009 -0.00045
Sr3 -0.00076 -0.00128 0.00253
Sr4 0.00024 0.00015 -0.00128
Sr5 0.00045 0.00443 -0.00384
Sr6 -0.00685 -0.01194 0.00537
Eu1 0.00264 -0.00089 0.00368
Eu2 -0.00095 -0.00013 0.00077
Eu3 0.00065 0.00000 -0.00056

Mn2 moved by 0.00283 0.00093 0.01470
Cl1 0.00031 0.00037 -0.00382
Cl2 -0.00053 0.00010 0.00017
Cl3 0.00025 0.00041 -0.00331
Cl4 0.00006 0.00031 -0.00422
Cl5 0.00689 0.00362 0.00981
Cl6 -0.00522 -0.00258 0.01370
Cl7 0.00016 -0.00015 -0.00274
Cl8 0.00088 0.00195 0.00209
Cl9 0.00059 -0.00070 -0.00357
Cl10 -0.00043 -0.00041 -0.00249
Cl11 -0.00159 0.00465 0.00544
Cl12 -0.00078 0.00132 -0.00059
Cl13 0.01421 0.00050 0.01689
Cl14 -0.00057 -0.00080 -0.00281
Cl15 -0.01201 -0.00903 0.02211
Cl16 -0.00116 -0.00113 0.00610
Cl17 0.00017 0.00060 -0.00336
Cl18 -0.00011 -0.00021 -0.00213
Cl19 0.00168 0.00099 0.00051
Cl20 0.00000 0.00109 -0.00412
Cl21 -0.00097 -0.00220 -0.00058
Cl22 0.00215 0.00282 0.00545
Cl23 0.00040 -0.00015 -0.00266
Cl24 0.00100 -0.00004 -0.00429
Mn1 -0.00299 0.00135 0.00735
Mn2 -0.00105 -0.00155 -0.07313
Co1 0.00166 -0.00146 -0.00830
Sr1 0.00085 -0.00007 0.00716
Sr2 -0.00109 -0.00018 0.00554
Sr3 -0.00081 -0.00139 0.00604
Sr4 0.00040 0.00057 0.00472
Sr5 0.00042 0.01020 -0.00023
Sr6 -0.00190 -0.00499 -0.01410
Eu1 -0.00080 -0.00426 0.01243
Eu2 -0.00069 -0.00024 0.00680
Eu3 0.00061 0.00070 0.00410

Mn2 moved by -0.00283 -0.00093 -0.01470
Cl1 0.00050 -0.00012 0.00152
Cl2 -0.00172 -0.00044 0.00026
Cl3 0.00051 -0.00017 0.00194
Cl4 -0.00033 0.00036 0.00162
Cl5 -0.00606 -0.00028 -0.01189
Cl6 0.00776 0.00112 -0.01452
Cl7 -0.00022 -0.00022 0.00290
Cl8 0.00034 -0.00436 -0.00072
Cl9 0.00018 0.00084 0.00197
Cl10 -0.00020 -0.00035 0.00302
Cl11 0.00346 -0.00634 -0.00839
Cl12 0.00090 -0.00118 -0.00106
Cl13 -0.01291 0.00089 -0.01681
Cl14 0.00010 0.00082 0.00377
Cl15 0.01018 0.00765 -0.01946
Cl16 0.00095 0.00212 -0.00753
Cl17 0.00019 0.00071 0.00225
Cl18 0.00037 -0.00040 0.00355
Cl19 0.00057 -0.00118 0.00085
Cl20 -0.00060 0.00051 0.00138
Cl21 0.00060 0.00073 0.00193
Cl22 -0.00101 0.00043 -0.00515
Cl23 0.00044 0.00008 0.00323
Cl24 0.00091 0.00061 0.00375
Mn1 0.00373 -0.00317 -0.00829
Mn2 -0.00238 0.00089 0.07683
Co1 0.00204 -0.00101 0.00736
Sr1 0.00078 -0.00016 -0.00395
Sr2 -0.00054 0.00011 -0.00660
Sr3 -0.00305 0.00508 -0.00683
Sr4 -0.00011 -0.00134 -0.00551
Sr5 -0.00097 -0.00658 0.00171
Sr6 -0.00303 0.00267 0.01423
Eu1 -0.00133 0.00239 -0.00785
Eu2 -0.00085 -0.00015 -0.00507
Eu3 0.00083 -0.00057 -0.00451

Co1 moved by 0.01500 0.00001 0.00000
Cl1 0.00007 -0.00075 -0.00279
Cl2 0.02986 -0.01316 0.03522
Cl3 0.00035 0.00014 -0.00077
Cl4 -0.00019 0.00055 -0.00117
Cl5 0.00001 0.00490 -0.00183
Cl6 0.00232 -0.00011 -0.00174
Cl7 -0.00198 0.00226 0.00191
Cl8 0.02422 -0.02921 -0.01791
Cl9 0.00059 -0.00007 -0.00075
Cl10 -0.00031 -0.00051 0.00017
Cl11 -0.00141 0.00140 -0.00454
Cl12 0.00010 0.00005 -0.00136
Cl13 -0.00194 -0.00168 -0.00233
Cl14 -0.00028 -0.00020 0.00036
Cl15 -0.00209 -0.00403 0.00273
Cl16 0.03093 0.01352 -0.03570
Cl17 0.00016 0.00064 -0.00047
Cl18 0.00017 -0.00029 0.00125
Cl19 0.00078 0.00077 0.00233
Cl20 -0.00029 0.00093 -0.00127
Cl21 -0.00251 -0.00292 0.00379
Cl22 0.02424 0.02972 0.01881
Cl23 0.00062 0.00010 0.00025
Cl24 0.00172 -0.00022 0.00074
Mn1 -0.00106 -0.00404 -0.00033
Mn2 -0.00259 0.00271 0.00192
Co1 -0.10377 -0.00141 -0.00060
Sr1 0.00117 -0.00026 0.00176
Sr2 -0.00108 0.00038 -0.00126
Sr3 0.00598 0.00401 -0.00079
Sr4 -0.00391 -0.00260 0.00184
Sr5 -0.00435 0.00399 -0.00150
Sr6 0.00545 -0.00329 0.00049
Eu1 -0.00133 -0.00133 0.00299
Eu2 -0.00072 -0.00019 0.00087
Eu3 0.00108 0.00020 -0.00037

Co1 moved by -0.01500 -0.00001 0.00000
Cl1 0.00074 0.00099 0.00049
Cl2 -0.03275 0.01339 -0.03657
Cl3 0.00041 0.00010 -0.00059
Cl4 -0.00009 0.00013 -0.00142
Cl5 0.00144 -0.00132 -0.00005
Cl6 0.00080 -0.00110 0.00026
Cl7 0.00191 -0.00264 -0.00178
Cl8 -0.02300 0.02590 0.01868
Cl9 0.00017 0.00021 -0.00085
Cl10 -0.00031 -0.00024 0.00036
Cl11 0.00321 -0.00291 0.00161
Cl12 0.00002 0.00008 -0.00030
Cl13 0.00192 0.00318 0.00138
Cl14 -0.00019 0.00022 0.00060
Cl15 -0.00067 0.00219 0.00097
Cl16 -0.03177 -0.01308 0.03606
Cl17 0.00021 0.00067 -0.00064
Cl18 0.00009 -0.00032 0.00017
Cl19 0.00147 -0.00096 -0.00097
Cl20 -0.00031 0.00066 -0.00147
Cl21 0.00212 0.00139 -0.00235
Cl22 -0.02304 -0.02563 -0.01793
Cl23 0.00021 -0.00017 0.00033
Cl24 0.00019 0.00078 -0.00125
Mn1 0.00185 0.00229 -0.00061
Mn2 0.00034 -0.00363 0.00216
Co1 0.10868 -0.00110 -0.00042
Sr1 0.00047 0.00002 0.00145
Sr2 -0.00054 -0.00045 0.00019
Sr3 -0.00986 -0.00035 -0.00004
Sr4 0.00417 0.00184 -0.00264
Sr5 0.00374 -0.00040 0.00301
Sr6 -0.01036 0.00103 -0.00027
Eu1 -0.00079 -0.00051 0.00153
Eu2 -0.00082 -0.00021 0.00086
Eu3 0.00037 -0.00006 -0.00004

Co1 moved by 0.00606 0.01372 -0.00004
Cl1 0.00044 0.00039 -0.00099
Cl2 0.00045 0.00545 -0.00340
Cl3 0.00035 0.00012 -0.00092
Cl4 -0.00006 0.00024 -0.00152
Cl5 0.00198 -0.00070 0.00084
Cl6 0.00228 -0.00116 -0.00184
Cl7 -0.00013 -0.00172 -0.00103
Cl8 -0.01570 0.03523 0.01899
Cl9 0.00053 -0.00008 -0.00084
Cl10 -0.00035 -0.00036 0.00015
Cl11 0.00167 0.00003 -0.00029
Cl12 -0.00007 0.00066 -0.00158
Cl13 -0.00145 -0.00273 -0.00308
Cl14 -0.00035 -0.00025 0.00018
Cl15 -0.00319 -0.00596 0.00436
Cl16 0.02356 0.01707 -0.03298
Cl17 0.00018 0.00064 -0.00073
Cl18 0.00030 0.00031 0.00038
Cl19 0.00081 0.00088 0.00219
Cl20 -0.00025 0.00092 -0.00142
Cl21 -0.00284 -0.00166 0.00435
Cl22 0.03774 0.06297 0.03532
Cl23 0.00044 -0.00007 0.00019
Cl24 0.00085 -0.00068 -0.00056
Mn1 0.00270 0.00862 -0.00076
Mn2 -0.00461 0.01165 0.00171
Co1 -0.04281 -0.12315 -0.02609
Sr1 0.00075 -0.00014 0.00185
Sr2 -0.00061 -0.00004 0.00023
Sr3 -0.00426 -0.00222 0.00308
Sr4 -0.00162 0.00003 -0.00184
Sr5 -0.00182 0.00399 -0.00254
Sr6 0.00628 -0.00695 0.00387
Eu1 -0.00149 -0.00128 0.00359
Eu2 -0.00075 -0.00020 0.00119
Eu3 0.00109 0.00015 -0.00012

Co1 moved by -0.00606 -0.01372 0.00004
Cl1 0.00037 -0.00016 -0.00132
Cl2 -0.00236 -0.00605 0.00433
Cl3 0.00041 0.00012 -0.00044
Cl4 -0.00021 0.00043 -0.00108
Cl5 -0.00054 0.00434 -0.00273
Cl6 0.00085 -0.00006 0.00037
Cl7 0.00008 0.00134 0.00116
Cl8 0.01786 -0.03853 -0.01848
Cl9 0.00023 0.00022 -0.00076
Cl10 -0.00027 -0.00039 0.00038
Cl11 0.00016 -0.00161 -0.00257
Cl12 0.00019 -0.00053 -0.00008
Cl13 0.00144 0.00423 0.00212
Cl14 -0.00012 0.00027 0.00078
Cl15 0.00048 0.00411 -0.00066
Cl16 -0.02429 -0.01591 0.03271
Cl17 0.00018 0.00067 -0.00038
Cl18 -0.00004 -0.00092 0.00105
Cl19 0.00144 -0.00107 -0.00084
Cl20 -0.00035 0.00067 -0.00132
Cl21 0.00242 0.00019 -0.00290
Cl22 -0.03414 -0.05575 -0.03203
Cl23 0.00039 0.00000 0.00039
Cl24 0.00105 0.00125 0.00005
Mn1 -0.00186 -0.01040 -0.00022
Mn2 0.00231 -0.01250 0.00244
Co1 0.04320 0.11755 0.02119
Sr1 0.00089 -0.00010 0.00136
Sr2 -0.00101 -0.00002 -0.00129
Sr3 0.00038 0.00593 -0.00388
Sr4 0.00186 -0.00081 0.00104
Sr5 0.00124 -0.00039 0.00405
Sr6 -0.01116 0.00465 -0.00368
Eu1 -0.00064 -0.00056 0.00093
Eu2 -0.00079 -0.00020 0.00054
Eu3 0.00036 -0.00002 -0.00029

Co1 moved by 0.00283 0.00093 0.01470
Cl1 0.00002 -0.00060 -0.00505
Cl2 0.04117 -0.02345 0.06165
Cl3 0.00044 0.00005 -0.00321
Cl4 -0.00006 0.00060 -0.00397
Cl5 0.00273 -0.00033 0.00709
Cl6 0.00171 -0.00057 -0.00120
Cl7 -0.00065 0.00122 -0.00119
Cl8 -0.01610 0.02534 0.02117
Cl9 0.00031 0.00022 -0.00324
Cl10 -0.00030 -0.00048 -0.00243
Cl11 -0.00055 0.00403 -0.00075
Cl12 -0.00019 -0.00008 -0.00341
Cl13 -0.00008 0.00127 -0.00241
Cl14 -0.00034 0.00012 -0.00206
Cl15 -0.00367 -0.00426 0.01022
Cl16 -0.03311 -0.01910 0.04990
Cl17 0.00004 0.00063 -0.00315
Cl18 0.00037 -0.00044 -0.00175
Cl19 0.00144 -0.00048 -0.00253
Cl20 -0.00022 0.00071 -0.00394
Cl21 0.00037 0.00322 0.00251
Cl22 0.02697 0.03990 0.02778
Cl23 0.00057 0.00024 -0.00234
Cl24 0.00106 0.00011 -0.00037
Mn1 0.00315 -0.00008 -0.00780
Mn2 -0.00444 0.00154 -0.00535
Co1 -0.01641 -0.03619 -0.17396
Sr1 0.00113 -0.00025 0.00720
Sr2 -0.00079 0.00068 0.00420
Sr3 0.00059 0.00757 0.00124
Sr4 -0.00274 -0.00367 0.00840
Sr5 0.00103 -0.00065 0.00856
Sr6 -0.00201 0.00380 0.00187
Eu1 -0.00119 -0.00039 0.00702
Eu2 -0.00076 -0.00016 0.00603
Eu3 0.00052 -0.00010 0.00518

Co1 moved by -0.00283 -0.00093 -0.01470
Cl1 0.00080 0.00084 0.00275
Cl2 -0.04667 0.02487 -0.06515
Cl3 0.00032 0.00018 0.00184
Cl4 -0.00021 0.00007 0.00137
Cl5 -0.00129 0.00395 -0.00898
Cl6 0.00142 -0.00064 -0.00027
Cl7 0.00060 -0.00161 0.00132
Cl8 0.01776 -0.02838 -0.01973
Cl9 0.00045 -0.00008 0.00164
Cl10 -0.00032 -0.00027 0.00296
Cl11 0.00234 -0.00554 -0.00211
Cl12 0.00031 0.00021 0.00174
Cl13 0.00007 0.00023 0.00147
Cl14 -0.00013 -0.00010 0.00302
Cl15 0.00090 0.00238 -0.00651
Cl16 0.03100 0.01915 -0.04950
Cl17 0.00032 0.00068 0.00204
Cl18 -0.00012 -0.00018 0.00318
Cl19 0.00082 0.00029 0.00388
Cl20 -0.00038 0.00088 0.00120
Cl21 -0.00074 -0.00470 -0.00116
Cl22 -0.02481 -0.03491 -0.02703
Cl23 0.00027 -0.00031 0.00292
Cl24 0.00084 0.00047 -0.00015
Mn1 -0.00237 -0.00169 0.00689
Mn2 0.00216 -0.00246 0.00940
Co1 0.02385 0.03165 0.17452
Sr1 0.00050 0.00002 -0.00399
Sr2 -0.00083 -0.00075 -0.00526
Sr3 -0.00450 -0.00391 -0.00203
Sr4 0.00301 0.00293 -0.00923
Sr5 -0.00164 0.00421 -0.00701
Sr6 -0.00289 -0.00605 -0.00170
Eu1 -0.00094 -0.00144 -0.00249
Eu2 -0.00078 -0.00024 -0.00430
Eu3 0.00093 0.00023 -0.00559

Sr1 moved by 0.01500 0.00001 0.00000
Cl1 0.00988 -0.00356 0.00991
Cl2 -0.00149 -0.00027 -0.00071
Cl3 0.00838 0.00290 -0.00895
Cl4 0.00454 0.00278 0.00044
Cl5 0.00078 0.00176 -0.00094
Cl6 0.00171 -0.00057 -0.00062
Cl7 0.00004 -0.00102 -0.00042
Cl8 0.00056 -0.00125 0.00084
Cl9 0.00025 0.00110 -0.00031
Cl10 0.00530 -0.00467 -0.00171
Cl11 0.00090 -0.00070 -0.00138
Cl12 0.00005 0.00051 -0.00007
Cl13 0.00006 0.00075 -0.00066
Cl14 -0.00035 -0.00121 0.00001
Cl15 -0.00142 -0.00098 0.00195
Cl16 -0.00006 0.00054 -0.00089
Cl17 0.00700 0.00681 0.00219
Cl18 0.00392 0.00037 -0.00109
Cl19 0.00101 -0.00068 0.00002
Cl20 0.00505 -0.00073 0.00294
Cl21 -0.00005 -0.00013 0.00113
Cl22 0.00052 0.00152 0.00011
Cl23 0.00904 -0.00852 -0.00348
Cl24 0.00087 0.00170 0.00012
Mn1 0.00020 -0.00107 -0.00039
Mn2 -0.00111 -0.00043 0.00207
Co1 0.00218 -0.00148 -0.00024
Sr1 -0.06391 0.00594 -0.00227
Sr2 0.00238 -0.00041 -0.00040
Sr3 -0.00570 0.00168 -0.00043
Sr4 0.00700 -0.00016 -0.00065
Sr5 -0.00055 0.00176 0.00081
Sr6 -0.00224 -0.00113 0.00011
Eu1 -0.00500 -0.00086 0.00232
Eu2 0.00261 -0.00026 0.00076
Eu3 0.00768 -0.00004 -0.00017

Sr1 moved by -0.01500 -0.00001 0.00000
Cl1 -0.00879 0.00365 -0.01169
Cl2 -0.00076 -0.00007 0.00116
Cl3 -0.00734 -0.00252 0.00713
Cl4 -0.00460 -0.00180 -0.00294
Cl5 0.00065 0.00186 -0.00095
Cl6 0.00141 -0.00064 -0.00084
Cl7 -0.00010 0.00065 0.00057
Cl8 0.00064 -0.00112 0.00053
Cl9 0.00052 -0.00096 -0.00129
Cl10 -0.00571 0.00357 0.00213
Cl11 0.00093 -0.00086 -0.00148
Cl12 0.00007 -0.00037 -0.00159
Cl13 -0.00008 0.00073 -0.00031
Cl14 -0.00011 0.00123 0.00095
Cl15 -0.00135 -0.00091 0.00174
Cl16 -0.00014 0.00046 -0.00054
Cl17 -0.00690 -0.00593 -0.00345
Cl18 -0.00385 -0.00108 0.00276
Cl19 0.00124 0.00048 0.00133
Cl20 -0.00586 0.00244 -0.00601
Cl21 -0.00031 -0.00134 0.00024
Cl22 0.00066 0.00162 0.00015
Cl23 -0.00850 0.00895 0.00423
Cl24 0.00104 -0.00113 -0.00064
Mn1 0.00056 -0.00073 -0.00054
Mn2 -0.00119 -0.00044 0.00201
Co1 0.00148 -0.00103 -0.00078
Sr1 0.06550 -0.00621 0.00547
Sr2 -0.00400 0.00030 -0.00065
Sr3 0.00182 0.00200 -0.00035
Sr4 -0.00672 -0.00059 -0.00011
Sr5 -0.00002 0.00183 0.00071
Sr6 -0.00267 -0.00115 0.00007
Eu1 0.00287 -0.00098 0.00221
Eu2 -0.00414 -0.00010 0.00095
Eu3 -0.00624 0.00015 -0.00027

Sr1 moved by 0.00606 0.01372 -0.00004
Cl1 0.00109 0.00276 -0.00062
Cl2 -0.00095 0.00012 0.00015
Cl3 0.00602 0.00510 -0.00701
Cl4 0.00629 0.00688 0.00161
Cl5 0.00071 0.00183 -0.00100
Cl6 0.00172 -0.00070 -0.00066
Cl7 0.00027 -0.00141 -0.00111
Cl8 0.00048 -0.00149 0.00080
Cl9 0.00024 -0.00067 -0.00139
Cl10 -0.00404 0.00515 0.00201
Cl11 0.00093 -0.00075 -0.00142
Cl12 -0.00011 0.00077 -0.00040
Cl13 -0.00008 0.00065 -0.00055
Cl14 -0.00017 -0.00173 -0.00033
Cl15 -0.00129 -0.00107 0.00184
Cl16 -0.00011 0.00051 -0.00078
Cl17 0.01022 0.01249 0.00363
Cl18 0.00259 0.00333 -0.00074
Cl19 0.00135 0.00025 0.00033
Cl20 0.00028 0.00362 -0.00128
Cl21 -0.00021 0.00013 0.00073
Cl22 0.00059 0.00157 0.00013
Cl23 -0.00615 0.00913 0.00339
Cl24 0.00086 -0.00036 -0.00085
Mn1 0.00008 -0.00100 0.00022
Mn2 -0.00112 -0.00043 0.00207
Co1 0.00184 -0.00131 -0.00052
Sr1 -0.01959 -0.05913 0.00019
Sr2 0.00042 0.01148 -0.00432
Sr3 -0.00364 0.00275 -0.00261
Sr4 0.00250 -0.00534 0.00500
Sr5 -0.00038 0.00171 0.00121
Sr6 -0.00234 -0.00118 0.00009
Eu1 -0.00258 0.00009 0.00003
Eu2 0.00070 0.01119 -0.00359
Eu3 0.00357 -0.00495 0.00571

Sr1 moved by -0.00606 -0.01372 0.00004
Cl1 -0.00037 -0.00247 -0.00182
Cl2 -0.00130 -0.00046 0.00030
Cl3 -0.00510 -0.00484 0.00540
Cl4 -0.00589 -0.00525 -0.00391
Cl5 0.00072 0.00179 -0.00088
Cl6 0.00140 -0.00052 -0.00080
Cl7 -0.00033 0.00103 0.00124
Cl8 0.00073 -0.00089 0.00058
Cl9 0.00053 0.00082 -0.00020
Cl10 0.00361 -0.00612 -0.00157
Cl11 0.00090 -0.00081 -0.00144
Cl12 0.00023 -0.00064 -0.00126
Cl13 0.00006 0.00084 -0.00042
Cl14 -0.00030 0.00177 0.00131
Cl15 -0.00148 -0.00081 0.00186
Cl16 -0.00009 0.00049 -0.00065
Cl17 -0.01076 -0.01239 -0.00518
Cl18 -0.00247 -0.00401 0.00233
Cl19 0.00090 -0.00044 0.00102
Cl20 -0.00083 -0.00207 -0.00137
Cl21 -0.00015 -0.00160 0.00063
Cl22 0.00060 0.00158 0.00013
Cl23 0.00673 -0.00897 -0.00272
Cl24 0.00105 0.00093 0.00033
Mn1 0.00066 -0.00080 -0.00115
Mn2 -0.00118 -0.00044 0.00200
Co1 0.00182 -0.00119 -0.00050
Sr1 0.02151 0.05918 0.00328
Sr2 -0.00213 -0.01149 0.00333
Sr3 -0.00022 0.00094 0.00182
Sr4 -0.00219 0.00454 -0.00576
Sr5 -0.00020 0.00188 0.00029
Sr6 -0.00257 -0.00110 0.00009
Eu1 0.00044 -0.00195 0.00451
Eu2 -0.00216 -0.01164 0.00526
Eu3 -0.00216 0.00513 -0.00615

Sr1 moved by 0.00283 0.00093 0.01470
Cl1 0.01467 -0.00547 0.02116
Cl2 -0.00211 -0.00007 -0.00343
Cl3 -0.00717 -0.00241 0.01257
Cl4 0.00200 0.00173 0.00750
Cl5 -0.00027 0.00221 -0.00412
Cl6 0.00142 -0.00041 -0.00386
Cl7 0.00062 -0.00016 -0.00102
Cl8 0.00139 -0.00144 -0.00136
Cl9 -0.00035 0.00078 -0.00160
Cl10 -0.00128 0.00128 0.00837
Cl11 0.00133 -0.00108 -0.00365
Cl12 0.00037 -0.00037 -0.00386
Cl13 -0.00037 0.00090 -0.00348
Cl14 0.00046 0.00058 -0.00047
Cl15 -0.00056 -0.00031 -0.00117
Cl16 0.00057 0.00089 -0.00394
Cl17 0.00454 0.00523 0.00851
Cl18 -0.00299 -0.00057 0.00799
Cl19 0.00100 -0.00074 -0.00258
Cl20 0.00661 -0.00096 0.00990
Cl21 -0.00039 -0.00166 -0.00171
Cl22 -0.00008 0.00087 -0.00199
Cl23 -0.00220 0.00299 0.00865
Cl24 0.00023 0.00166 -0.00126
Mn1 0.00083 -0.00031 0.00421
Mn2 -0.00144 -0.00019 0.00764
Co1 0.00204 -0.00108 0.00509
Sr1 -0.01509 -0.00325 -0.07421
Sr2 0.00001 -0.00363 -0.01195
Sr3 -0.00265 -0.00053 0.00812
Sr4 0.00160 0.00565 0.00157
Sr5 -0.00031 0.00235 0.00595
Sr6 -0.00242 -0.00130 0.00580
Eu1 -0.00173 -0.00333 0.01134
Eu2 -0.00022 -0.00375 -0.01063
Eu3 0.00197 0.00590 0.00182

Sr1 moved by -0.00283 -0.00093 -0.01470
Cl1 -0.01286 0.00528 -0.02218
Cl2 -0.00014 -0.00027 0.00387
Cl3 0.00838 0.00284 -0.01444
Cl4 -0.00220 -0.00097 -0.01008
Cl5 0.00170 0.00141 0.00224
Cl6 0.00170 -0.00080 0.00240
Cl7 -0.00069 -0.00021 0.00118
Cl8 -0.00018 -0.00093 0.00273
Cl9 0.00112 -0.00065 -0.00001
Cl10 0.00063 -0.00197 -0.00780
Cl11 0.00050 -0.00048 0.00080
Cl12 -0.00025 0.00050 0.00220
Cl13 0.00035 0.00058 0.00251
Cl14 -0.00093 -0.00056 0.00141
Cl15 -0.00221 -0.00158 0.00487
Cl16 -0.00077 0.00011 0.00250
Cl17 -0.00430 -0.00409 -0.00963
Cl18 0.00301 -0.00017 -0.00624
Cl19 0.00126 0.00055 0.00393
Cl20 -0.00783 0.00286 -0.01347
Cl21 0.00004 0.00019 0.00307
Cl22 0.00126 0.00228 0.00225
Cl23 0.00305 -0.00311 -0.00814
Cl24 0.00167 -0.00108 0.00075
Mn1 -0.00008 -0.00148 -0.00515
Mn2 -0.00086 -0.00068 -0.00357
Co1 0.00162 -0.00143 -0.00610
Sr1 0.01618 0.00316 0.07715
Sr2 -0.00162 0.00352 0.01081
Sr3 -0.00124 0.00418 -0.00887
Sr4 -0.00129 -0.00638 -0.00240
Sr5 -0.00027 0.00123 -0.00443
Sr6 -0.00249 -0.00097 -0.00562
Eu1 -0.00039 0.00152 -0.00684
Eu2 -0.00132 0.00338 0.01243
Eu3 -0.00054 -0.00580 -0.00219

Sr2 moved by 0.01500 0.00001 0.00000
Cl1 0.00315 0.00030 -0.00187
Cl2 -0.00086 0.00028 0.00073
Cl3 0.00030 0.00135 -0.00024
Cl4 0.00839 -0.00776 -0.00456
Cl5 0.00068 0.00193 -0.00135
Cl6 0.00154 -0.00068 -0.00079
Cl7 0.00493 -0.00110 0.00134
Cl8 0.00102 -0.00170 0.00018
Cl9 0.00034 -0.00042 -0.00152
Cl10 0.00808 -0.00345 0.00916
Cl11 0.00081 -0.00069 -0.00137
Cl12 0.00017 0.00007 -0.00064
Cl13 0.00007 0.00074 -0.00028
Cl14 -0.00032 0.00061 0.00121
Cl15 -0.00220 -0.00087 0.00327
Cl16 -0.00005 0.00052 -0.00069
Cl17 0.00605 0.00253 -0.00540
Cl18 0.00957 0.00981 0.00484
Cl19 0.00126 -0.00011 0.00057
Cl20 -0.00041 -0.00031 -0.00178
Cl21 0.00000 -0.00244 0.00049
Cl22 0.00063 0.00148 0.00015
Cl23 0.00618 0.00439 0.00213
Cl24 0.01330 0.00381 -0.01142
Mn1 -0.00556 0.00038 -0.00194
Mn2 -0.00077 -0.00021 0.00167
Co1 0.00156 -0.00091 -0.00046
Sr1 0.00401 -0.00011 0.00181
Sr2 -0.06859 -0.00890 0.00294
Sr3 0.00438 0.00100 0.00057
Sr4 0.00301 0.00074 -0.00007
Sr5 -0.00007 0.00179 0.00064
Sr6 -0.00248 -0.00119 0.00004
Eu1 -0.00133 -0.00090 0.00215
Eu2 0.00648 0.00002 0.00072
Eu3 -0.00323 0.00000 -0.00029

Sr2 moved by -0.01500 -0.00001 0.00000
Cl1 -0.00251 0.00015 -0.00036
Cl2 -0.00140 -0.00063 -0.00029
Cl3 0.00046 -0.00111 -0.00112
Cl4 -0.00834 0.00793 0.00180
Cl5 0.00075 0.00170 -0.00053
Cl6 0.00158 -0.00054 -0.00067
Cl7 -0.00487 0.00065 -0.00101
Cl8 0.00018 -0.00068 0.00119
Cl9 0.00043 0.00056 -0.00008
Cl10 -0.00898 0.00285 -0.00912
Cl11 0.00102 -0.00086 -0.00149
Cl12 -0.00005 0.00006 -0.00103
Cl13 -0.00008 0.00075 -0.00069
Cl14 -0.00014 -0.00059 -0.00025
Cl15 -0.00056 -0.00102 0.00042
Cl16 -0.00014 0.00048 -0.00074
Cl17 -0.00545 -0.00109 0.00394
Cl18 -0.00903 -0.00990 -0.00322
Cl19 0.00100 -0.00008 0.00078
Cl20 -0.00019 0.00191 -0.00096
Cl21 -0.00036 0.00097 0.00087
Cl22 0.00056 0.00167 0.00011
Cl23 -0.00556 -0.00481 -0.00166
Cl24 -0.01183 -0.00340 0.01152
Mn1 0.00633 -0.00218 0.00101
Mn2 -0.00153 -0.00067 0.00240
Co1 0.00210 -0.00159 -0.00056
Sr1 -0.00238 -0.00009 0.00138
Sr2 0.06710 0.00891 -0.00397
Sr3 -0.00826 0.00270 -0.00132
Sr4 -0.00273 -0.00153 -0.00071
Sr5 -0.00050 0.00180 0.00087
Sr6 -0.00243 -0.00108 0.00014
Eu1 -0.00080 -0.00094 0.00238
Eu2 -0.00802 -0.00043 0.00098
Eu3 0.00468 0.00013 -0.00012

Sr2 moved by 0.00606 0.01372 -0.00004
Cl1 -0.00047 0.00238 -0.00045
Cl2 -0.00157 -0.00052 -0.00059
Cl3 0.00035 -0.00062 -0.00127
Cl4 -0.00550 0.00839 0.00085
Cl5 0.00074 0.00169 -0.00085
Cl6 0.00153 -0.00062 -0.00074
Cl7 0.00050 0.00277 -0.00059
Cl8 0.00102 -0.00041 0.00035
Cl9 0.00057 0.00046 -0.00100
Cl10 0.00036 0.00249 0.00061
Cl11 0.00084 -0.00069 -0.00142
Cl12 0.00018 -0.00005 -0.00076
Cl13 0.00005 0.00074 -0.00041
Cl14 -0.00051 0.00089 0.00078
Cl15 -0.00203 -0.00054 0.00280
Cl16 -0.00004 0.00057 -0.00084
Cl17 0.00456 0.00529 -0.00451
Cl18 0.01557 0.01844 0.00763
Cl19 0.00106 -0.00024 0.00067
Cl20 -0.00031 -0.00081 -0.00244
Cl21 -0.00036 -0.00332 0.00014
Cl22 0.00055 0.00143 0.00001
Cl23 0.00891 0.00940 0.00359
Cl24 0.00889 0.00474 -0.00739
Mn1 -0.00101 0.00003 -0.00396
Mn2 -0.00098 -0.00029 0.00173
Co1 0.00210 -0.00130 0.00011
Sr1 0.00181 0.01148 -0.00232
Sr2 -0.03657 -0.06546 0.00054
Sr3 0.00130 -0.00284 0.00583
Sr4 0.00122 0.01123 -0.00397
Sr5 -0.00019 0.00174 0.00072
Sr6 -0.00245 -0.00107 0.00009
Eu1 -0.00119 -0.00103 0.00276
Eu2 0.00205 -0.00548 0.00688
Eu3 -0.00096 0.00112 -0.00262

Sr2 moved by -0.00606 -0.01372 0.00004
Cl1 0.00117 -0.00196 -0.00179
Cl2 -0.00068 0.00017 0.00103
Cl3 0.00040 0.00086 -0.00009
Cl4 0.00545 -0.00793 -0.00353
Cl5 0.00069 0.00193 -0.00103
Cl6 0.00159 -0.00060 -0.00073
Cl7 -0.00058 -0.00310 0.00070
Cl8 0.00019 -0.00196 0.00103
Cl9 0.00019 -0.00033 -0.00061
Cl10 -0.00091 -0.00328 0.00003
Cl11 0.00099 -0.00086 -0.00143
Cl12 -0.00006 0.00019 -0.00090
Cl13 -0.00007 0.00074 -0.00056
Cl14 0.00005 -0.00087 0.00019
Cl15 -0.00075 -0.00134 0.00090
Cl16 -0.00015 0.00044 -0.00059
Cl17 -0.00404 -0.00392 0.00318
Cl18 -0.01421 -0.01759 -0.00562
Cl19 0.00120 0.00005 0.00068
Cl20 -0.00029 0.00242 -0.00028
Cl21 0.00000 0.00183 0.00121
Cl22 0.00063 0.00172 0.00025
Cl23 -0.00890 -0.01065 -0.00337
Cl24 -0.00715 -0.00415 0.00709
Mn1 0.00178 -0.00181 0.00300
Mn2 -0.00132 -0.00058 0.00234
Co1 0.00156 -0.00121 -0.00112
Sr1 -0.00010 -0.01177 0.00546
Sr2 0.03450 0.06508 -0.00187
Sr3 -0.00514 0.00649 -0.00657
Sr4 -0.00101 -0.01193 0.00324
Sr5 -0.00038 0.00185 0.00079
Sr6 -0.00246 -0.00121 0.00009
Eu1 -0.00094 -0.00081 0.00176
Eu2 -0.00362 0.00512 -0.00519
Eu3 0.00239 -0.00101 0.00223

Sr2 moved by 0.00283 0.00093 0.01470
Cl1 0.00050 0.00023 0.00687
Cl2 -0.00156 0.00007 -0.00084
Cl3 -0.00031 0.00116 -0.00160
Cl4 -0.00215 0.00264 0.00687
Cl5 -0.00033 0.00262 -0.00461
Cl6 0.00155 -0.00068 -0.00399
Cl7 0.00455 -0.00150 0.00832
Cl8 0.00101 -0.00288 -0.00182
Cl9 0.00009 -0.00059 -0.00408
Cl10 0.01112 -0.00453 0.01769
Cl11 0.00138 -0.00114 -0.00385
Cl12 0.00012 0.00022 -0.00377
Cl13 -0.00056 0.00069 -0.00357
Cl14 -0.00011 -0.00045 -0.00248
Cl15 -0.00027 -0.00068 -0.00153
Cl16 0.00053 0.00080 -0.00382
Cl17 -0.00523 -0.00102 0.00997
Cl18 0.00732 0.00767 0.01064
Cl19 0.00152 0.00013 -0.00254
Cl20 0.00035 0.00127 -0.00248
Cl21 0.00049 0.00054 0.00003
Cl22 -0.00003 0.00100 -0.00176
Cl23 0.00358 0.00300 0.00916
Cl24 -0.01027 -0.00283 0.01464
Mn1 -0.00153 -0.00252 0.00925
Mn2 -0.00136 -0.00034 0.00808
Co1 0.00109 -0.00005 0.00434
Sr1 0.00152 -0.00350 -0.00973
Sr2 -0.01050 -0.00643 -0.07559
Sr3 -0.00025 0.00655 0.00136
Sr4 0.00083 -0.00320 -0.01110
Sr5 -0.00025 0.00190 0.00694
Sr6 -0.00248 -0.00137 0.00571
Eu1 -0.00099 -0.00042 0.00775
Eu2 0.00077 0.00587 0.00263
Eu3 -0.00009 -0.00226 0.00883

Sr2 moved by -0.00283 -0.00093 -0.01470
Cl1 0.00033 -0.00003 -0.00918
Cl2 -0.00069 -0.00042 0.00129
Cl3 0.00108 -0.00093 0.00022
Cl4 0.00184 -0.00192 -0.00942
Cl5 0.00176 0.00101 0.00273
Cl6 0.00157 -0.00054 0.00253
Cl7 -0.00419 0.00083 -0.00748
Cl8 0.00019 0.00049 0.00319
Cl9 0.00068 0.00073 0.00249
Cl10 -0.01261 0.00418 -0.01824
Cl11 0.00045 -0.00042 0.00098
Cl12 0.00001 -0.00009 0.00211
Cl13 0.00054 0.00079 0.00260
Cl14 -0.00036 0.00047 0.00344
Cl15 -0.00250 -0.00120 0.00524
Cl16 -0.00073 0.00020 0.00238
Cl17 0.00595 0.00250 -0.01151
Cl18 -0.00689 -0.00803 -0.00922
Cl19 0.00073 -0.00032 0.00389
Cl20 -0.00095 0.00033 -0.00027
Cl21 -0.00083 -0.00201 0.00134
Cl22 0.00122 0.00215 0.00202
Cl23 -0.00283 -0.00318 -0.00859
Cl24 0.01166 0.00324 -0.01471
Mn1 0.00225 0.00069 -0.01014
Mn2 -0.00094 -0.00054 -0.00401
Co1 0.00256 -0.00244 -0.00535
Sr1 0.00011 0.00331 0.01301
Sr2 0.00943 0.00609 0.07485
Sr3 -0.00359 -0.00284 -0.00217
Sr4 -0.00054 0.00242 0.01023
Sr5 -0.00033 0.00169 -0.00543
Sr6 -0.00243 -0.00090 -0.00553
Eu1 -0.00114 -0.00142 -0.00322
Eu2 -0.00233 -0.00630 -0.00086
Eu3 0.00155 0.00241 -0.00927

Sr3 moved by 0.01500 0.00001 0.00000
Cl1 0.00441 0.00091 -0.00323
Cl2 0.00753 0.01166 0.00336
Cl3 0.00045 0.00009 -0.00071
Cl4 -0.00008 -0.00077 -0.00151
Cl5 0.00177 0.00052 0.00015
Cl6 0.00161 -0.00061 -0.00063
Cl7 0.00012 -0.00289 -0.00018
Cl8 0.01274 0.00293 -0.00896
Cl9 0.00037 0.00010 -0.00070
Cl10 -0.00037 0.00015 0.00094
Cl11 0.00142 -0.00105 -0.00089
Cl12 0.00001 0.00013 -0.00078
Cl13 -0.00012 0.00085 -0.00082
Cl14 -0.00023 -0.00007 0.00036
Cl15 0.00201 -0.00357 0.00506
Cl16 -0.00065 0.00079 -0.00099
Cl17 0.00017 0.00014 -0.00144
Cl18 0.00986 -0.00342 0.01245
Cl19 0.00114 -0.00010 0.00066
Cl20 -0.00021 0.00083 -0.00128
Cl21 0.00351 -0.00288 -0.00027
Cl22 -0.00017 0.00271 0.00013
Cl23 0.00023 0.00123 0.00063
Cl24 0.00941 -0.01079 -0.00734
Mn1 0.00748 -0.00261 0.00046
Mn2 -0.00352 -0.00066 0.00365
Co1 0.00975 -0.00726 0.00099
Sr1 -0.00294 -0.00032 0.00163
Sr2 0.00550 0.00068 -0.00011
Sr3 -0.07165 0.01517 -0.00340
Sr4 0.00411 -0.00142 -0.00082
Sr5 -0.00001 0.00180 0.00069
Sr6 -0.00253 -0.00123 -0.00007
Eu1 -0.00111 -0.00094 0.00228
Eu2 -0.00100 -0.00014 0.00081
Eu3 0.00100 0.00004 -0.00019

Sr3 moved by -0.01500 -0.00001 0.00000
Cl1 -0.00337 -0.00057 0.00066
Cl2 -0.00919 -0.01135 -0.00263
Cl3 0.00031 0.00014 -0.00065
Cl4 -0.00020 0.00144 -0.00109
Cl5 -0.00033 0.00311 -0.00204
Cl6 0.00151 -0.00060 -0.00083
Cl7 -0.00030 0.00244 0.00032
Cl8 -0.01253 -0.00551 0.01107
Cl9 0.00039 0.00004 -0.00090
Cl10 -0.00025 -0.00090 -0.00041
Cl11 0.00040 -0.00051 -0.00198
Cl12 0.00011 0.00000 -0.00088
Cl13 0.00010 0.00064 -0.00015
Cl14 -0.00023 0.00009 0.00059
Cl15 -0.00477 0.00159 -0.00126
Cl16 0.00046 0.00022 -0.00045
Cl17 0.00020 0.00117 0.00032
Cl18 -0.00987 0.00296 -0.01159
Cl19 0.00111 -0.00009 0.00069
Cl20 -0.00039 0.00077 -0.00146
Cl21 -0.00390 0.00156 0.00166
Cl22 0.00136 0.00042 0.00013
Cl23 0.00060 -0.00130 -0.00005
Cl24 -0.00724 0.01084 0.00657
Mn1 -0.00679 0.00072 -0.00138
Mn2 0.00125 -0.00021 0.00041
Co1 -0.00610 0.00481 -0.00193
Sr1 0.00458 0.00009 0.00158
Sr2 -0.00713 -0.00077 -0.00099
Sr3 0.06812 -0.01164 0.00259
Sr4 -0.00381 0.00071 -0.00001
Sr5 -0.00057 0.00179 0.00083
Sr6 -0.00239 -0.00105 0.00025
Eu1 -0.00102 -0.00090 0.00225
Eu2 -0.00054 -0.00025 0.00092
Eu3 0.00044 0.00009 -0.00021

Sr3 moved by 0.00606 0.01372 -0.00004
Cl1 0.00308 0.00377 -0.00303
Cl2 0.01091 0.01595 0.00345
Cl3 0.00034 -0.00001 -0.00059
Cl4 -0.00002 -0.00104 -0.00204
Cl5 0.00040 -0.00022 -0.00073
Cl6 0.00151 -0.00070 -0.00062
Cl7 -0.00202 -0.00299 0.00061
Cl8 0.00855 0.00557 -0.00413
Cl9 0.00039 0.00012 -0.00067
Cl10 -0.00044 0.00037 0.00072
Cl11 0.00083 -0.00011 -0.00079
Cl12 0.00004 0.00012 -0.00076
Cl13 0.00013 0.00048 -0.00014
Cl14 -0.00025 0.00003 0.00056
Cl15 -0.00363 0.00321 -0.00307
Cl16 -0.00030 0.00155 -0.00146
Cl17 0.00033 0.00094 -0.00066
Cl18 0.00159 0.00212 0.00231
Cl19 0.00111 -0.00012 0.00068
Cl20 -0.00021 0.00069 -0.00126
Cl21 -0.00573 0.00686 0.00369
Cl22 0.00030 0.00045 -0.00138
Cl23 0.00042 -0.00074 -0.00022
Cl24 -0.00566 0.00930 0.00425
Mn1 0.00279 0.00915 -0.00444
Mn2 0.00014 0.00161 -0.00092
Co1 0.00705 -0.00866 0.00539
Sr1 -0.00086 0.00076 -0.00063
Sr2 0.00096 -0.00404 0.00443
Sr3 -0.01825 -0.05295 0.00111
Sr4 0.00012 0.00909 -0.00390
Sr5 -0.00007 0.00161 0.00058
Sr6 -0.00240 -0.00101 0.00087
Eu1 -0.00103 -0.00085 0.00203
Eu2 -0.00087 -0.00037 0.00111
Eu3 0.00082 0.00006 -0.00044

Sr3 moved by -0.00606 -0.01372 0.00004
Cl1 -0.00213 -0.00347 0.00058
Cl2 -0.01213 -0.01542 -0.00259
Cl3 0.00041 0.00024 -0.00078
Cl4 -0.00025 0.00172 -0.00054
Cl5 0.00103 0.00383 -0.00118
Cl6 0.00161 -0.00051 -0.00085
Cl7 0.00176 0.00224 -0.00054
Cl8 -0.00766 -0.00792 0.00571
Cl9 0.00038 0.00002 -0.00093
Cl10 -0.00018 -0.00112 -0.00019
Cl11 0.00100 -0.00145 -0.00206
Cl12 0.00008 0.00002 -0.00091
Cl13 -0.00015 0.00100 -0.00083
Cl14 -0.00022 -0.00001 0.00039
Cl15 0.00095 -0.00515 0.00693
Cl16 0.00011 -0.00054 0.00001
Cl17 0.00003 0.00037 -0.00047
Cl18 -0.00125 -0.00273 -0.00079
Cl19 0.00114 -0.00007 0.00067
Cl20 -0.00039 0.00090 -0.00149
Cl21 0.00507 -0.00772 -0.00217
Cl22 0.00089 0.00269 0.00163
Cl23 0.00041 0.00068 0.00079
Cl24 0.00783 -0.00895 -0.00490
Mn1 -0.00213 -0.01090 0.00356
Mn2 -0.00241 -0.00246 0.00498
Co1 -0.00334 0.00612 -0.00635
Sr1 0.00248 -0.00101 0.00386
Sr2 -0.00260 0.00402 -0.00553
Sr3 0.01360 0.05572 -0.00255
Sr4 0.00025 -0.00990 0.00302
Sr5 -0.00050 0.00197 0.00094
Sr6 -0.00251 -0.00127 -0.00068
Eu1 -0.00110 -0.00099 0.00250
Eu2 -0.00066 -0.00002 0.00062
Eu3 0.00063 0.00007 0.00004

Sr3 moved by 0.00283 0.00093 0.01470
Cl1 -0.00243 -0.00046 0.00676
Cl2 0.00597 0.00493 0.00947
Cl3 0.00049 0.00030 -0.00333
Cl4 0.00036 0.00086 -0.00221
Cl5 0.00109 0.00232 -0.00101
Cl6 0.00161 -0.00041 -0.00318
Cl7 -0.00188 -0.00180 0.00756
Cl8 -0.00686 -0.00098 0.00780
Cl9 0.00032 -0.00001 -0.00341
Cl10 -0.00014 -0.00077 -0.00248
Cl11 0.00190 -0.00094 -0.00387
Cl12 0.00012 -0.00005 -0.00351
Cl13 -0.00056 0.00098 -0.00337
Cl14 -0.00033 -0.00010 -0.00224
Cl15 0.00289 -0.00769 0.01567
Cl16 -0.00021 0.00046 -0.00318
Cl17 -0.00012 0.00005 -0.00383
Cl18 0.01475 -0.00519 0.02348
Cl19 0.00137 -0.00013 -0.00213
Cl20 -0.00022 0.00098 -0.00396
Cl21 -0.00059 0.00178 0.00736
Cl22 0.00003 0.00202 -0.00062
Cl23 -0.00024 0.00118 -0.00058
Cl24 -0.00285 0.00594 0.00941
Mn1 0.00438 -0.00499 -0.01390
Mn2 -0.00354 -0.00253 0.00907
Co1 0.00311 0.00117 0.00156
Sr1 0.00007 -0.00241 0.01009
Sr2 0.00123 0.00602 0.00108
Sr3 -0.01706 0.00336 -0.07083
Sr4 0.00116 -0.00484 -0.01164
Sr5 -0.00038 0.00175 0.00635
Sr6 -0.00232 -0.00019 0.00486
Eu1 -0.00102 -0.00090 0.00764
Eu2 -0.00081 0.00039 0.00564
Eu3 0.00075 -0.00007 0.00540

Sr3 moved by -0.00283 -0.00093 -0.01470
Cl1 0.00350 0.00082 -0.00941
Cl2 -0.00798 -0.00504 -0.00902
Cl3 0.00026 -0.00007 0.00198
Cl4 -0.00064 -0.00018 -0.00039
Cl5 0.00036 0.00130 -0.00085
Cl6 0.00151 -0.00080 0.00173
Cl7 0.00181 0.00142 -0.00746
Cl8 0.00789 -0.00143 -0.00641
Cl9 0.00045 0.00015 0.00181
Cl10 -0.00049 0.00002 0.00301
Cl11 -0.00006 -0.00061 0.00100
Cl12 0.00000 0.00018 0.00185
Cl13 0.00054 0.00051 0.00241
Cl14 -0.00013 0.00012 0.00321
Cl15 -0.00534 0.00518 -0.01128
Cl16 -0.00001 0.00055 0.00176
Cl17 0.00049 0.00126 0.00273
Cl18 -0.01554 0.00502 -0.02340
Cl19 0.00088 -0.00006 0.00348
Cl20 -0.00038 0.00061 0.00122
Cl21 0.00025 -0.00330 -0.00605
Cl22 0.00116 0.00113 0.00090
Cl23 0.00108 -0.00126 0.00115
Cl24 0.00476 -0.00535 -0.00986
Mn1 -0.00362 0.00318 0.01291
Mn2 0.00125 0.00163 -0.00500
Co1 0.00059 -0.00367 -0.00263
Sr1 0.00158 0.00220 -0.00692
Sr2 -0.00289 -0.00614 -0.00212
Sr3 0.01354 0.00025 0.07104
Sr4 -0.00088 0.00412 0.01092
Sr5 -0.00020 0.00183 -0.00484
Sr6 -0.00260 -0.00206 -0.00468
Eu1 -0.00111 -0.00094 -0.00312
Eu2 -0.00072 -0.00079 -0.00391
Eu3 0.00070 0.00021 -0.00582

Sr4 moved by 0.01500 0.00001 0.00000
Cl1 0.00899 0.00828 0.00254
Cl2 0.00466 0.00148 -0.00386
Cl3 0.00035 -0.00037 -0.00137
Cl4 0.00403 -0.00049 0.00131
Cl5 -0.00017 0.00183 -0.00099
Cl6 0.00161 -0.00061 -0.00081
Cl7 0.00776 -0.00896 -0.00319
Cl8 0.00122 -0.00012 0.00099
Cl9 0.00050 0.00005 -0.00094
Cl10 -0.00036 -0.00164 -0.00017
Cl11 0.00101 -0.00088 -0.00150
Cl12 0.00005 0.00005 -0.00092
Cl13 -0.00010 0.00070 -0.00053
Cl14 -0.00011 0.00003 0.00064
Cl15 -0.00055 -0.00149 0.00085
Cl16 -0.00021 0.00031 0.00017
Cl17 0.00011 0.00181 -0.00007
Cl18 0.00574 -0.00456 -0.00120
Cl19 0.00112 0.00000 0.00084
Cl20 -0.00034 0.00127 -0.00056
Cl21 0.00849 -0.00370 0.00933
Cl22 0.00140 0.00182 -0.00016
Cl23 0.00680 0.00185 -0.00582
Cl24 0.00415 0.00389 0.00026
Mn1 0.00847 0.00347 0.00010
Mn2 -0.00143 -0.00041 0.00235
Co1 -0.00222 -0.00138 -0.00265
Sr1 0.00768 -0.00059 0.00177
Sr2 0.00206 -0.00006 -0.00040
Sr3 0.00203 0.00000 0.00001
Sr4 -0.06529 -0.00125 0.00022
Sr5 -0.00038 0.00189 0.00062
Sr6 -0.00218 -0.00125 0.00024
Eu1 -0.00081 -0.00093 0.00226
Eu2 -0.00451 -0.00008 0.00079
Eu3 0.00042 0.00005 -0.00023

Sr4 moved by -0.01500 -0.00001 0.00000
Cl1 -0.00852 -0.00857 -0.00503
Cl2 -0.00702 -0.00196 0.00453
Cl3 0.00041 0.00061 0.00000
Cl4 -0.00451 0.00126 -0.00418
Cl5 0.00160 0.00179 -0.00090
Cl6 0.00151 -0.00060 -0.00066
Cl7 -0.00827 0.00916 0.00357
Cl8 -0.00002 -0.00224 0.00039
Cl9 0.00026 0.00009 -0.00066
Cl10 -0.00026 0.00089 0.00070
Cl11 0.00082 -0.00068 -0.00135
Cl12 0.00007 0.00009 -0.00074
Cl13 0.00008 0.00079 -0.00044
Cl14 -0.00035 -0.00001 0.00032
Cl15 -0.00222 -0.00040 0.00285
Cl16 0.00002 0.00070 -0.00160
Cl17 0.00025 -0.00050 -0.00104
Cl18 -0.00528 0.00361 0.00252
Cl19 0.00113 -0.00019 0.00051
Cl20 -0.00026 0.00032 -0.00218
Cl21 -0.00833 0.00212 -0.00737
Cl22 -0.00021 0.00132 0.00041
Cl23 -0.00574 -0.00180 0.00601
Cl24 -0.00210 -0.00307 -0.00073
Mn1 -0.00771 -0.00521 -0.00101
Mn2 -0.00087 -0.00045 0.00172
Co1 0.00586 -0.00113 0.00164
Sr1 -0.00604 0.00035 0.00140
Sr2 -0.00368 0.00002 -0.00069
Sr3 -0.00589 0.00363 -0.00077
Sr4 0.06556 0.00052 -0.00116
Sr5 -0.00019 0.00170 0.00090
Sr6 -0.00274 -0.00103 -0.00006
Eu1 -0.00132 -0.00091 0.00226
Eu2 0.00297 -0.00032 0.00094
Eu3 0.00102 0.00008 -0.00017

Sr4 moved by 0.00606 0.01372 -0.00004
Cl1 0.01248 0.01429 0.00411
Cl2 0.00483 0.00244 -0.00412
Cl3 0.00052 0.00050 -0.00091
Cl4 0.00015 0.00355 -0.00170
Cl5 0.00026 0.00256 -0.00150
Cl6 0.00159 -0.00061 -0.00090
Cl7 -0.00483 0.00601 0.00165
Cl8 0.00076 -0.00355 0.00032
Cl9 0.00035 -0.00008 -0.00089
Cl10 -0.00030 -0.00212 -0.00073
Cl11 0.00108 -0.00102 -0.00160
Cl12 0.00005 0.00008 -0.00090
Cl13 -0.00010 0.00078 -0.00062
Cl14 -0.00009 -0.00014 0.00052
Cl15 -0.00035 -0.00178 -0.00017
Cl16 -0.00022 0.00013 0.00014
Cl17 0.00006 -0.00006 -0.00137
Cl18 -0.00396 0.00624 0.00311
Cl19 0.00115 -0.00001 0.00074
Cl20 -0.00047 0.00153 -0.00094
Cl21 0.00247 0.00376 0.00322
Cl22 0.00113 0.00218 0.00046
Cl23 0.00473 0.00451 -0.00429
Cl24 0.00734 0.01033 0.00104
Mn1 0.00316 -0.00209 0.00781
Mn2 -0.00159 -0.00081 0.00313
Co1 -0.00184 0.00001 -0.00417
Sr1 0.00377 -0.00531 0.00754
Sr2 0.00142 0.01104 -0.00400
Sr3 -0.00135 0.01106 -0.00479
Sr4 -0.02692 -0.06396 -0.00250
Sr5 -0.00042 0.00194 0.00070
Sr6 -0.00235 -0.00136 0.00010
Eu1 -0.00096 -0.00095 0.00228
Eu2 -0.00217 0.00103 -0.00127
Eu3 0.00064 -0.00013 0.00041

Sr4 moved by -0.00606 -0.01372 0.00004
Cl1 -0.01270 -0.01531 -0.00691
Cl2 -0.00727 -0.00288 0.00485
Cl3 0.00024 -0.00027 -0.00045
Cl4 -0.00040 -0.00292 -0.00084
Cl5 0.00118 0.00106 -0.00038
Cl6 0.00153 -0.00061 -0.00057
Cl7 0.00461 -0.00629 -0.00145
Cl8 0.00044 0.00117 0.00105
Cl9 0.00042 0.00022 -0.00071
Cl10 -0.00032 0.00138 0.00127
Cl11 0.00076 -0.00053 -0.00127
Cl12 0.00008 0.00006 -0.00076
Cl13 0.00009 0.00071 -0.00036
Cl14 -0.00038 0.00016 0.00044
Cl15 -0.00241 -0.00011 0.00383
Cl16 0.00003 0.00087 -0.00157
Cl17 0.00031 0.00138 0.00026
Cl18 0.00443 -0.00711 -0.00179
Cl19 0.00110 -0.00018 0.00061
Cl20 -0.00013 0.00006 -0.00180
Cl21 -0.00284 -0.00523 -0.00188
Cl22 0.00005 0.00097 -0.00019
Cl23 -0.00376 -0.00454 0.00465
Cl24 -0.00476 -0.00860 -0.00134
Mn1 -0.00235 0.00023 -0.00869
Mn2 -0.00071 -0.00007 0.00095
Co1 0.00550 -0.00251 0.00315
Sr1 -0.00217 0.00512 -0.00438
Sr2 -0.00296 -0.01117 0.00287
Sr3 -0.00259 -0.00733 0.00407
Sr4 0.02751 0.06360 0.00190
Sr5 -0.00016 0.00165 0.00082
Sr6 -0.00256 -0.00091 0.00008
Eu1 -0.00118 -0.00089 0.00224
Eu2 0.00062 -0.00145 0.00302
Eu3 0.00081 0.00026 -0.00082

Sr4 moved by 0.00283 0.00093 0.01470
Cl1 0.00620 0.00609 0.00856
Cl2 -0.00690 -0.00189 0.01042
Cl3 0.00017 -0.00048 -0.00388
Cl4 0.00513 -0.00084 0.00823
Cl5 -0.00033 0.00157 -0.00379
Cl6 0.00151 -0.00066 -0.00386
Cl7 -0.00396 0.00203 0.00793
Cl8 -0.00018 0.00071 0.00098
Cl9 0.00047 0.00021 -0.00367
Cl10 0.00026 0.00019 -0.00084
Cl11 0.00136 -0.00088 -0.00345
Cl12 0.00019 -0.00001 -0.00381
Cl13 -0.00048 0.00061 -0.00349
Cl14 -0.00050 0.00019 -0.00245
Cl15 -0.00085 -0.00152 0.00094
Cl16 0.00046 0.00114 -0.00411
Cl17 -0.00040 0.00163 -0.00157
Cl18 -0.00084 0.00158 0.00894
Cl19 0.00130 -0.00013 -0.00238
Cl20 0.00003 0.00040 -0.00436
Cl21 0.01086 -0.00380 0.01513
Cl22 -0.00011 0.00058 -0.00240
Cl23 -0.00570 -0.00185 0.01170
Cl24 0.00312 0.00237 0.00727
Mn1 0.00305 0.00517 -0.00064
Mn2 -0.00119 0.00049 0.00721
Co1 0.00311 -0.00369 0.00746
Sr1 0.00184 0.00533 0.00372
Sr2 0.00011 -0.00330 -0.01117
Sr3 -0.00165 -0.00141 -0.01164
Sr4 -0.01169 -0.00762 -0.06663
Sr5 -0.00018 0.00184 0.00661
Sr6 -0.00234 -0.00129 0.00591
Eu1 -0.00090 -0.00093 0.00848
Eu2 -0.00154 -0.00233 0.00958
Eu3 0.00061 0.00049 0.00498

Sr4 moved by -0.00283 -0.00093 -0.01470
Cl1 -0.00555 -0.00606 -0.01087
Cl2 0.00431 0.00128 -0.00948
Cl3 0.00059 0.00072 0.00253
Cl4 -0.00594 0.00178 -0.01157
Cl5 0.00177 0.00205 0.00191
Cl6 0.00161 -0.00056 0.00240
Cl7 0.00391 -0.00244 -0.00785
Cl8 0.00138 -0.00306 0.00041
Cl9 0.00030 -0.00007 0.00208
Cl10 -0.00089 -0.00094 0.00136
Cl11 0.00047 -0.00067 0.00060
Cl12 -0.00006 0.00014 0.00215
Cl13 0.00046 0.00088 0.00252
Cl14 0.00004 -0.00017 0.00341
Cl15 -0.00193 -0.00038 0.00277
Cl16 -0.00065 -0.00014 0.00269
Cl17 0.00077 -0.00032 0.00045
Cl18 0.00108 -0.00214 -0.00748
Cl19 0.00095 -0.00006 0.00373
Cl20 -0.00063 0.00119 0.00162
Cl21 -0.01038 0.00217 -0.01302
Cl22 0.00129 0.00257 0.00265
Cl23 0.00693 0.00196 -0.01161
Cl24 -0.00119 -0.00175 -0.00780
Mn1 -0.00225 -0.00692 -0.00035
Mn2 -0.00111 -0.00136 -0.00314
Co1 0.00053 0.00115 -0.00845
Sr1 -0.00023 -0.00560 -0.00048
Sr2 -0.00174 0.00326 0.01019
Sr3 -0.00223 0.00506 0.01079
Sr4 0.01174 0.00698 0.06585
Sr5 -0.00040 0.00175 -0.00510
Sr6 -0.00257 -0.00098 -0.00573
Eu1 -0.00124 -0.00091 -0.00396
Eu2 0.00002 0.00195 -0.00788
Eu3 0.00084 -0.00036 -0.00539

Sr5 moved by 0.01500 0.00001 0.00000
Cl1 0.00040 0.00003 -0.00131
Cl2 -0.00124 0.00002 -0.00066
Cl3 0.00026 -0.00096 -0.00120
Cl4 -0.00002 0.00032 -0.00145
Cl5 0.00155 0.00237 0.00004
Cl6 0.00465 -0.00412 -0.00132
Cl7 -0.00012 -0.00014 0.00012
Cl8 0.00141 -0.00143 0.00098
Cl9 0.00693 -0.00201 0.00571
Cl10 -0.00039 -0.00087 -0.00047
Cl11 0.00978 0.00222 -0.01027
Cl12 0.00554 0.00433 0.00098
Cl13 0.00767 0.00948 0.00284
Cl14 0.00398 0.00098 -0.00243
Cl15 -0.00227 -0.00097 0.00190
Cl16 0.00574 -0.00120 0.00348
Cl17 0.00012 0.00117 0.00006
Cl18 0.00012 -0.00029 0.00080
Cl19 0.00954 -0.00827 -0.00286
Cl20 -0.00042 0.00197 -0.00090
Cl21 -0.00008 -0.00064 0.00076
Cl22 0.00122 0.00052 -0.00017
Cl23 0.00053 -0.00002 0.00042
Cl24 0.00100 0.00029 -0.00019
Mn1 0.00011 -0.00092 -0.00078
Mn2 0.00688 -0.00481 0.00147
Co1 -0.00222 -0.00113 0.00163
Sr1 0.00055 -0.00010 0.00163
Sr2 -0.00060 -0.00002 -0.00053
Sr3 -0.00166 0.00195 -0.00055
Sr4 0.00005 -0.00048 -0.00026
Sr5 -0.06559 0.00251 0.00014
Sr6 0.00147 0.00072 -0.00029
Eu1 0.00188 -0.00078 0.00212
Eu2 -0.00445 -0.00032 0.00094
Eu3 0.00771 0.00059 -0.00044

Sr5 moved by -0.01500 -0.00001 0.00000
Cl1 0.00041 0.00021 -0.00098
Cl2 -0.00101 -0.00036 0.00110
Cl3 0.00050 0.00119 -0.00016
Cl4 -0.00025 0.00035 -0.00114
Cl5 -0.00011 0.00126 -0.00192
Cl6 -0.00139 0.00266 -0.00020
Cl7 0.00005 -0.00023 0.00003
Cl8 -0.00020 -0.00094 0.00041
Cl9 -0.00593 0.00203 -0.00692
Cl10 -0.00024 0.00012 0.00100
Cl11 -0.00743 -0.00368 0.00681
Cl12 -0.00522 -0.00387 -0.00254
Cl13 -0.00813 -0.00856 -0.00405
Cl14 -0.00465 -0.00107 0.00367
Cl15 -0.00050 -0.00092 0.00180
Cl16 -0.00604 0.00233 -0.00515
Cl17 0.00025 0.00015 -0.00117
Cl18 0.00014 -0.00032 0.00062
Cl19 -0.00762 0.00860 0.00441
Cl20 -0.00018 -0.00038 -0.00185
Cl21 -0.00027 -0.00083 0.00061
Cl22 -0.00003 0.00262 0.00043
Cl23 0.00030 -0.00005 0.00015
Cl24 0.00090 0.00028 -0.00033
Mn1 0.00065 -0.00088 -0.00015
Mn2 -0.00918 0.00389 0.00258
Co1 0.00587 -0.00137 -0.00264
Sr1 0.00108 -0.00013 0.00157
Sr2 -0.00103 -0.00004 -0.00053
Sr3 -0.00222 0.00173 -0.00024
Sr4 0.00024 -0.00028 -0.00053
Sr5 0.06499 0.00104 0.00152
Sr6 -0.00637 -0.00295 0.00045
Eu1 -0.00401 -0.00108 0.00243
Eu2 0.00292 -0.00007 0.00079
Eu3 -0.00627 -0.00045 0.00006

Sr5 moved by 0.00606 0.01372 -0.00004
Cl1 0.00039 0.00012 -0.00122
Cl2 -0.00110 -0.00038 0.00035
Cl3 0.00047 -0.00149 -0.00173
Cl4 -0.00019 0.00020 -0.00137
Cl5 0.00038 0.00143 -0.00212
Cl6 -0.00169 0.00578 0.00006
Cl7 -0.00001 -0.00011 -0.00002
Cl8 0.00072 -0.00079 0.00123
Cl9 0.00128 0.00287 -0.00047
Cl10 -0.00012 -0.00002 -0.00002
Cl11 0.00524 0.00598 -0.00583
Cl12 0.00907 0.01051 0.00310
Cl13 0.01054 0.01367 0.00370
Cl14 0.00286 0.00385 -0.00233
Cl15 -0.00164 -0.00022 0.00134
Cl16 -0.00142 0.00174 -0.00189
Cl17 -0.00006 0.00145 -0.00034
Cl18 0.00013 -0.00030 0.00070
Cl19 -0.00451 0.00785 0.00304
Cl20 -0.00042 0.00010 -0.00183
Cl21 -0.00026 -0.00090 0.00058
Cl22 0.00093 -0.00160 -0.00048
Cl23 0.00055 -0.00014 0.00032
Cl24 0.00096 0.00029 -0.00037
Mn1 0.00060 -0.00128 0.00037
Mn2 0.00257 -0.00506 0.00970
Co1 0.00219 0.00008 -0.00239
Sr1 0.00067 -0.00018 0.00214
Sr2 -0.00073 -0.00008 -0.00045
Sr3 -0.00182 0.00170 -0.00049
Sr4 0.00019 -0.00031 -0.00034
Sr5 -0.02583 -0.06023 -0.00152
Sr6 0.00012 0.00932 -0.00443
Eu1 -0.00098 0.01016 -0.00146
Eu2 -0.00238 0.00073 -0.00120
Eu3 0.00333 -0.00475 0.00561

Sr5 moved by -0.00606 -0.01372 0.00004
Cl1 0.00043 0.00012 -0.00108
Cl2 -0.00115 0.00004 0.00008
Cl3 0.00029 0.00172 0.00035
Cl4 -0.00009 0.00047 -0.00122
Cl5 0.00105 0.00219 0.00025
Cl6 0.00504 -0.00731 -0.00161
Cl7 -0.00005 -0.00026 0.00017
Cl8 0.00049 -0.00159 0.00014
Cl9 -0.00057 -0.00271 -0.00121
Cl10 -0.00050 -0.00072 0.00056
Cl11 -0.00327 -0.00755 0.00284
Cl12 -0.00817 -0.00923 -0.00438
Cl13 -0.01156 -0.01321 -0.00512
Cl14 -0.00347 -0.00389 0.00348
Cl15 -0.00113 -0.00168 0.00237
Cl16 0.00126 -0.00077 0.00050
Cl17 0.00043 -0.00013 -0.00077
Cl18 0.00013 -0.00032 0.00072
Cl19 0.00654 -0.00786 -0.00160
Cl20 -0.00018 0.00149 -0.00091
Cl21 -0.00010 -0.00057 0.00079
Cl22 0.00027 0.00476 0.00076
Cl23 0.00029 0.00007 0.00025
Cl24 0.00094 0.00028 -0.00015
Mn1 0.00016 -0.00051 -0.00131
Mn2 -0.00493 0.00421 -0.00568
Co1 0.00143 -0.00262 0.00140
Sr1 0.00096 -0.00005 0.00107
Sr2 -0.00089 0.00002 -0.00062
Sr3 -0.00206 0.00198 -0.00029
Sr4 0.00009 -0.00045 -0.00046
Sr5 0.02552 0.06394 0.00306
Sr6 -0.00493 -0.01164 0.00454
Eu1 -0.00122 -0.01195 0.00605
Eu2 0.00086 -0.00111 0.00292
Eu3 -0.00185 0.00484 -0.00599

Sr5 moved by 0.00283 0.00093 0.01470
Cl1 0.00028 0.00005 -0.00424
Cl2 -0.00170 0.00053 -0.00342
Cl3 0.00102 0.00050 -0.00170
Cl4 0.00016 0.00059 -0.00437
Cl5 0.00054 0.00144 -0.00134
Cl6 0.00071 0.00004 0.00667
Cl7 0.00043 -0.00035 -0.00280
Cl8 0.00158 -0.00225 -0.00165
Cl9 0.00963 -0.00283 0.01388
Cl10 -0.00061 -0.00095 -0.00296
Cl11 -0.00645 -0.00270 0.00948
Cl12 0.00305 0.00371 0.00793
Cl13 0.00669 0.00614 0.00875
Cl14 -0.00436 -0.00109 0.00969
Cl15 -0.00071 -0.00121 -0.00084
Cl16 0.00752 -0.00160 0.01063
Cl17 0.00033 0.00027 -0.00347
Cl18 -0.00001 -0.00037 -0.00223
Cl19 -0.00144 0.00292 0.00884
Cl20 -0.00102 0.00165 -0.00212
Cl21 -0.00058 -0.00081 -0.00125
Cl22 0.00162 0.00310 0.00038
Cl23 0.00037 0.00019 -0.00263
Cl24 0.00097 0.00021 -0.00326
Mn1 0.00031 0.00003 0.00434
Mn2 -0.00078 0.00401 0.00141
Co1 -0.00100 -0.00366 0.00806
Sr1 0.00081 0.00037 0.00679
Sr2 -0.00089 -0.00001 0.00568
Sr3 -0.00195 0.00170 0.00520
Sr4 -0.00001 -0.00038 0.00551
Sr5 -0.01331 -0.00462 -0.06619
Sr6 -0.00125 -0.00377 -0.01138
Eu1 -0.00090 -0.00421 -0.00878
Eu2 -0.00140 -0.00245 0.00954
Eu3 0.00232 0.00578 0.00177

Sr5 moved by -0.00283 -0.00093 -0.01470
Cl1 0.00053 0.00019 0.00195
Cl2 -0.00055 -0.00088 0.00386
Cl3 -0.00026 -0.00027 0.00035
Cl4 -0.00044 0.00008 0.00178
Cl5 0.00088 0.00220 -0.00055
Cl6 0.00238 -0.00118 -0.00811
Cl7 -0.00050 -0.00002 0.00295
Cl8 -0.00039 -0.00013 0.00303
Cl9 -0.00814 0.00265 -0.01454
Cl10 -0.00002 0.00019 0.00349
Cl11 0.00866 0.00121 -0.01262
Cl12 -0.00284 -0.00344 -0.00958
Cl13 -0.00690 -0.00487 -0.00972
Cl14 0.00359 0.00096 -0.00833
Cl15 -0.00205 -0.00067 0.00453
Cl16 -0.00826 0.00305 -0.01292
Cl17 0.00004 0.00104 0.00236
Cl18 0.00027 -0.00025 0.00365
Cl19 0.00372 -0.00315 -0.00754
Cl20 0.00042 -0.00005 -0.00061
Cl21 0.00022 -0.00067 0.00261
Cl22 -0.00045 0.00002 -0.00014
Cl23 0.00046 -0.00026 0.00321
Cl24 0.00094 0.00036 0.00274
Mn1 0.00045 -0.00183 -0.00528
Mn2 -0.00153 -0.00489 0.00273
Co1 0.00467 0.00118 -0.00912
Sr1 0.00082 -0.00060 -0.00359
Sr2 -0.00073 -0.00006 -0.00674
Sr3 -0.00192 0.00198 -0.00598
Sr4 0.00029 -0.00038 -0.00630
Sr5 0.01260 0.00821 0.06753
Sr6 -0.00368 0.00151 0.01163
Eu1 -0.00123 0.00233 0.01322
Eu2 -0.00015 0.00203 -0.00778
Eu3 -0.00085 -0.00561 -0.00221

Sr6 moved by 0.01500 0.00001 0.00000
Cl1 0.00043 0.00013 -0.00113
Cl2 -0.00168 -0.00046 0.00049
Cl3 0.00035 0.00064 0.00013
Cl4 -0.00014 0.00041 -0.00118
Cl5 0.00410 0.00444 -0.00417
Cl6 0.00998 0.01054 0.00625
Cl7 -0.00014 -0.00029 0.00041
Cl8 -0.00016 -0.00232 0.00069
Cl9 0.00016 -0.00108 -0.00112
Cl10 -0.00018 -0.00037 0.00011
Cl11 0.00456 0.00132 -0.00049
Cl12 0.00995 0.00333 -0.01272
Cl13 0.00016 0.00329 -0.00019
Cl14 -0.00019 0.00103 0.00068
Cl15 -0.00033 0.00035 0.00077
Cl16 0.00853 -0.01129 -0.00388
Cl17 0.00029 0.00066 -0.00046
Cl18 0.00008 -0.00037 0.00067
Cl19 0.00526 -0.00099 0.00282
Cl20 -0.00039 0.00026 -0.00198
Cl21 0.00033 -0.00047 0.00014
Cl22 0.01271 -0.00251 0.00981
Cl23 0.00041 -0.00006 0.00020
Cl24 0.00100 0.00029 -0.00036
Mn1 -0.00199 -0.00068 -0.00208
Mn2 0.00590 0.00125 0.00113
Co1 0.00973 0.00475 -0.00200
Sr1 0.00104 -0.00009 0.00159
Sr2 -0.00083 -0.00002 -0.00055
Sr3 -0.00201 0.00193 -0.00024
Sr4 0.00042 -0.00039 -0.00034
Sr5 0.00364 0.00281 0.00119
Sr6 -0.07217 -0.01438 0.00312
Eu1 0.00534 -0.00167 0.00187
Eu2 -0.00098 -0.00025 0.00090
Eu3 -0.00317 0.00026 -0.00018

Sr6 moved by -0.01500 -0.00001 0.00000
Cl1 0.00038 0.00012 -0.00116
Cl2 -0.00057 0.00011 -0.00004
Cl3 0.00041 -0.00040 -0.00149
Cl4 -0.00014 0.00026 -0.00141
Cl5 -0.00265 -0.00073 0.00218
Cl6 -0.00659 -0.01122 -0.00747
Cl7 0.00008 -0.00008 -0.00027
Cl8 0.00136 -0.00003 0.00069
Cl9 0.00061 0.00122 -0.00048
Cl10 -0.00044 -0.00038 0.00042
Cl11 -0.00277 -0.00303 -0.00240
Cl12 -0.01010 -0.00335 0.01162
Cl13 -0.00029 -0.00172 -0.00077
Cl14 -0.00028 -0.00101 0.00028
Cl15 -0.00244 -0.00224 0.00294
Cl16 -0.00813 0.01164 0.00217
Cl17 0.00007 0.00065 -0.00066
Cl18 0.00017 -0.00025 0.00076
Cl19 -0.00278 0.00071 -0.00119
Cl20 -0.00021 0.00133 -0.00077
Cl21 -0.00069 -0.00101 0.00123
Cl22 -0.01252 0.00587 -0.01027
Cl23 0.00043 -0.00001 0.00038
Cl24 0.00090 0.00028 -0.00016
Mn1 0.00277 -0.00112 0.00117
Mn2 -0.00826 -0.00203 0.00293
Co1 -0.00608 -0.00732 0.00091
Sr1 0.00060 -0.00014 0.00161
Sr2 -0.00079 -0.00005 -0.00051
Sr3 -0.00187 0.00175 -0.00054
Sr4 -0.00014 -0.00037 -0.00046
Sr5 -0.00420 0.00073 0.00035
Sr6 0.06760 0.01225 -0.00292
Eu1 -0.00748 -0.00016 0.00268
Eu2 -0.00056 -0.00014 0.00082
Eu3 0.00461 -0.00013 -0.00023

Sr6 moved by 0.00606 0.01372 -0.00004
Cl1 0.00043 0.00011 -0.00114
Cl2 -0.00137 0.00064 -0.00032
Cl3 0.00014 0.00086 -0.00020
Cl4 -0.00012 0.00041 -0.00114
Cl5 0.00585 0.00826 -0.00882
Cl6 0.01546 0.01792 0.00965
Cl7 -0.00026 -0.00052 0.00067
Cl8 0.00029 -0.00323 -0.00081
Cl9 0.00018 -0.00157 -0.00153
Cl10 -0.00034 -0.00049 0.00030
Cl11 0.00889 0.00747 0.00210
Cl12 0.00663 0.00509 -0.00889
Cl13 0.00201 0.00046 0.00027
Cl14 -0.00029 -0.00049 -0.00007
Cl15 -0.00022 -0.00191 0.00118
Cl16 -0.00480 0.00687 -0.00012
Cl17 0.00032 0.00054 -0.00039
Cl18 0.00011 -0.00030 0.00074
Cl19 0.00163 0.00285 0.00048
Cl20 -0.00018 0.00112 -0.00150
Cl21 0.00031 0.00015 0.00086
Cl22 0.00273 0.00490 0.00333
Cl23 0.00040 -0.00002 0.00032
Cl24 0.00104 0.00020 -0.00024
Mn1 -0.00282 0.00130 -0.00470
Mn2 0.00214 0.01084 -0.00265
Co1 0.00302 -0.00372 0.00420
Sr1 0.00092 -0.00015 0.00143
Sr2 -0.00087 0.00007 -0.00077
Sr3 -0.00204 0.00204 0.00053
Sr4 0.00016 -0.00057 -0.00050
Sr5 0.00292 0.01199 -0.00241
Sr6 -0.04313 -0.06620 0.00440
Eu1 0.00237 -0.00566 0.00702
Eu2 -0.00083 -0.00031 0.00115
Eu3 -0.00067 0.00107 -0.00251

Sr6 moved by -0.00606 -0.01372 0.00004
Cl1 0.00038 0.00013 -0.00115
Cl2 -0.00089 -0.00098 0.00075
Cl3 0.00061 -0.00062 -0.00116
Cl4 -0.00015 0.00027 -0.00145
Cl5 -0.00418 -0.00430 0.00641
Cl6 -0.01127 -0.01777 -0.01043
Cl7 0.00020 0.00016 -0.00052
Cl8 0.00093 0.00085 0.00220
Cl9 0.00058 0.00170 -0.00009
Cl10 -0.00028 -0.00026 0.00023
Cl11 -0.00769 -0.01052 -0.00528
Cl12 -0.00666 -0.00497 0.00748
Cl13 -0.00209 0.00116 -0.00122
Cl14 -0.00018 0.00050 0.00103
Cl15 -0.00257 0.00003 0.00253
Cl16 0.00472 -0.00588 -0.00133
Cl17 0.00005 0.00077 -0.00072
Cl18 0.00015 -0.00031 0.00069
Cl19 0.00060 -0.00301 0.00083
Cl20 -0.00042 0.00048 -0.00123
Cl21 -0.00067 -0.00162 0.00050
Cl22 -0.00152 -0.00172 -0.00304
Cl23 0.00043 -0.00005 0.00025
Cl24 0.00086 0.00038 -0.00028
Mn1 0.00357 -0.00310 0.00374
Mn2 -0.00435 -0.01178 0.00664
Co1 0.00059 0.00125 -0.00520
Sr1 0.00072 -0.00008 0.00178
Sr2 -0.00075 -0.00013 -0.00030
Sr3 -0.00183 0.00165 -0.00132
Sr4 0.00013 -0.00019 -0.00029
Sr5 -0.00359 -0.00834 0.00399
Sr6 0.03765 0.06353 -0.00428
Eu1 -0.00447 0.00377 -0.00246
Eu2 -0.00071 -0.00009 0.00058
Eu3 0.00213 -0.00092 0.00207

Sr6 moved by 0.00283 0.00093 0.01470
Cl1 0.00022 0.00007 -0.00401
Cl2 -0.00124 -0.00032 -0.00216
Cl3 0.00065 -0.00033 -0.00343
Cl4 -0.00005 0.00034 -0.00414
Cl5 -0.00199 -0.00344 0.01115
Cl6 0.00863 0.00932 0.01153
Cl7 0.00052 -0.00003 -0.00269
Cl8 0.00089 -0.00117 -0.00008
Cl9 0.00103 0.00069 -0.00162
Cl10 -0.00024 -0.00016 -0.00247
Cl11 0.00269 0.00247 0.00565
Cl12 -0.01188 -0.00407 0.01845
Cl13 0.00187 0.00018 0.00718
Cl14 -0.00077 0.00084 -0.00018
Cl15 -0.00136 0.00005 0.00137
Cl16 -0.00391 0.00114 0.00742
Cl17 -0.00001 0.00088 -0.00330
Cl18 0.00003 -0.00045 -0.00207
Cl19 0.00609 -0.00129 0.00996
Cl20 -0.00048 0.00018 -0.00416
Cl21 -0.00097 -0.00082 -0.00196
Cl22 0.01239 0.00032 0.01087
Cl23 0.00048 -0.00004 -0.00252
Cl24 0.00087 0.00046 -0.00276
Mn1 0.00188 -0.00286 0.00592
Mn2 -0.00248 -0.00387 -0.01177
Co1 0.00354 0.00343 0.00107
Sr1 0.00088 -0.00010 0.00730
Sr2 -0.00087 0.00001 0.00508
Sr3 -0.00211 0.00277 0.00444
Sr4 0.00033 -0.00043 0.00540
Sr5 0.00021 -0.00204 -0.01057
Sr6 -0.01331 -0.00469 -0.07008
Eu1 -0.00069 0.00491 0.00331
Eu2 -0.00081 0.00025 0.00566
Eu3 0.00000 -0.00219 0.00815

Sr6 moved by -0.00283 -0.00093 -0.01470
Cl1 0.00059 0.00017 0.00171
Cl2 -0.00102 -0.00002 0.00259
Cl3 0.00012 0.00057 0.00206
Cl4 -0.00023 0.00033 0.00154
Cl5 0.00366 0.00749 -0.01348
Cl6 -0.00529 -0.01023 -0.01296
Cl7 -0.00058 -0.00034 0.00282
Cl8 0.00032 -0.00120 0.00144
Cl9 -0.00026 -0.00055 0.00003
Cl10 -0.00038 -0.00059 0.00299
Cl11 -0.00088 -0.00413 -0.00846
Cl12 0.01139 0.00397 -0.01944
Cl13 -0.00188 0.00129 -0.00813
Cl14 0.00030 -0.00082 0.00115
Cl15 -0.00140 -0.00194 0.00230
Cl16 0.00373 -0.00011 -0.00880
Cl17 0.00038 0.00043 0.00219
Cl18 0.00023 -0.00016 0.00349
Cl19 -0.00334 0.00087 -0.00794
Cl20 -0.00012 0.00142 0.00141
Cl21 0.00062 -0.00067 0.00334
Cl22 -0.01191 0.00297 -0.01094
Cl23 0.00036 -0.00003 0.00309
Cl24 0.00103 0.00011 0.00223
Mn1 -0.00111 0.00109 -0.00684
Mn2 0.00017 0.00303 0.01588
Co1 0.00009 -0.00596 -0.00203
Sr1 0.00076 -0.00013 -0.00409
Sr2 -0.00075 -0.00008 -0.00613
Sr3 -0.00176 0.00089 -0.00523
Sr4 -0.00005 -0.00033 -0.00619
Sr5 -0.00077 0.00560 0.01200
Sr6 0.00878 0.00209 0.06957
Eu1 -0.00144 -0.00671 0.00119
Eu2 -0.00073 -0.00064 -0.00393
Eu3 0.00144 0.00230 -0.00852

Eu1 moved by 0.01500 0.00001 0.00000
Cl1 0.00049 0.00017 -0.00112
Cl2 -0.00108 -0.00019 0.00019
Cl3 0.00596 -0.00168 0.00420
Cl4 -0.00024 -0.00029 -0.00207
Cl5 -0.00012 0.00174 -0.00242
Cl6 0.01393 -0.00409 0.01051
Cl7 0.00005 -0.00018 -0.00014
Cl8 0.00064 -0.00109 0.00067
Cl9 0.00564 -0.00384 -0.00250
Cl10 -0.00046 0.00080 0.00074
Cl11 0.00109 0.00097 -0.00124
Cl12 0.00913 -0.00981 -0.00494
Cl13 0.00471 0.00155 -0.00150
Cl14 0.00814 0.00803 0.00373
Cl15 -0.00141 -0.00106 0.00226
Cl16 0.00018 0.00002 -0.00122
Cl17 0.00005 -0.00065 -0.00108
Cl18 0.00020 -0.00034 0.00057
Cl19 0.00312 -0.00107 0.00132
Cl20 0.00824 0.00401 -0.01071
Cl21 -0.00028 -0.00082 0.00062
Cl22 0.00102 0.00211 0.00065
Cl23 0.00035 0.00049 0.00103
Cl24 0.00093 0.00037 -0.00019
Mn1 0.00077 -0.00113 -0.00009
Mn2 -0.00729 -0.00177 0.00357
Co1 0.00156 -0.00160 -0.00056
Sr1 -0.00312 -0.00003 0.00167
Sr2 -0.00108 -0.00006 -0.00041
Sr3 -0.00198 0.00190 -0.00034
Sr4 0.00039 -0.00037 -0.00027
Sr5 0.00266 0.00065 0.00042
Sr6 0.00395 -0.00024 -0.00083
Eu1 -0.06676 0.00789 -0.00113
Eu2 0.00664 -0.00038 0.00106
Eu3 0.00396 0.00002 -0.00048

Eu1 moved by -0.01500 -0.00001 0.00000
Cl1 0.00032 0.00008 -0.00117
Cl2 -0.00117 -0.00015 0.00025
Cl3 -0.00495 0.00179 -0.00520
Cl4 -0.00004 0.00097 -0.00053
Cl5 0.00156 0.00188 0.00053
Cl6 -0.01124 0.00305 -0.01260
Cl7 -0.00011 -0.00018 0.00029
Cl8 0.00056 -0.00128 0.00071
Cl9 -0.00508 0.00431 0.00100
Cl10 -0.00016 -0.00155 -0.00021
Cl11 0.00073 -0.00254 -0.00162
Cl12 -0.00873 0.00943 0.00309
Cl13 -0.00460 0.00001 0.00035
Cl14 -0.00828 -0.00750 -0.00260
Cl15 -0.00136 -0.00083 0.00144
Cl16 -0.00037 0.00098 -0.00021
Cl17 0.00031 0.00196 -0.00004
Cl18 0.00006 -0.00027 0.00085
Cl19 -0.00103 0.00070 -0.00003
Cl20 -0.00912 -0.00258 0.00846
Cl21 -0.00007 -0.00065 0.00075
Cl22 0.00016 0.00104 -0.00039
Cl23 0.00048 -0.00056 -0.00045
Cl24 0.00098 0.00021 -0.00033
Mn1 -0.00002 -0.00066 -0.00084
Mn2 0.00501 0.00090 0.00050
Co1 0.00210 -0.00091 -0.00045
Sr1 0.00475 -0.00020 0.00154
Sr2 -0.00055 -0.00001 -0.00066
Sr3 -0.00190 0.00178 -0.00044
Sr4 -0.00011 -0.00039 -0.00052
Sr5 -0.00323 0.00297 0.00108
Sr6 -0.00887 -0.00205 0.00098
Eu1 0.06465 -0.00986 0.00565
Eu2 -0.00817 0.00000 0.00070
Eu3 -0.00252 0.00009 0.00009

Eu1 moved by 0.00606 0.01372 -0.00004
Cl1 0.00054 0.00001 -0.00110
Cl2 -0.00115 -0.00013 0.00009
Cl3 0.00058 0.00316 -0.00108
Cl4 0.00007 0.00071 -0.00159
Cl5 0.00068 0.00215 -0.00116
Cl6 0.00396 0.00074 0.00151
Cl7 -0.00003 -0.00018 0.00000
Cl8 0.00067 -0.00125 0.00056
Cl9 -0.00387 0.00591 0.00103
Cl10 -0.00047 -0.00112 -0.00036
Cl11 0.00124 -0.00198 -0.00183
Cl12 -0.00714 0.00988 0.00252
Cl13 0.00336 0.00431 -0.00211
Cl14 0.01256 0.01504 0.00540
Cl15 -0.00144 -0.00116 0.00229
Cl16 0.00057 -0.00023 -0.00191
Cl17 0.00021 -0.00116 -0.00146
Cl18 0.00010 -0.00043 0.00064
Cl19 0.00301 0.00040 0.00174
Cl20 0.00586 0.00606 -0.00865
Cl21 -0.00018 -0.00072 0.00065
Cl22 0.00052 0.00279 0.00023
Cl23 0.00017 0.00077 0.00070
Cl24 0.00095 0.00034 -0.00019
Mn1 0.00052 -0.00094 -0.00051
Mn2 -0.00469 -0.00055 -0.00029
Co1 0.00135 -0.00158 0.00003
Sr1 -0.00071 0.00092 -0.00074
Sr2 -0.00090 -0.00016 -0.00002
Sr3 -0.00197 0.00194 -0.00037
Sr4 0.00024 -0.00040 -0.00037
Sr5 0.00107 0.01230 -0.00315
Sr6 -0.00057 -0.00516 0.00554
Eu1 -0.01981 -0.05649 0.00130
Eu2 0.00239 -0.00573 0.00704
Eu3 0.00232 0.01196 -0.00445

Eu1 moved by -0.00606 -0.01372 0.00004
Cl1 0.00027 0.00023 -0.00119
Cl2 -0.00111 -0.00022 0.00035
Cl3 0.00011 -0.00287 -0.00039
Cl4 -0.00034 -0.00003 -0.00100
Cl5 0.00075 0.00147 -0.00074
Cl6 -0.00071 -0.00196 -0.00284
Cl7 -0.00003 -0.00018 0.00015
Cl8 0.00053 -0.00113 0.00082
Cl9 0.00444 -0.00555 -0.00254
Cl10 -0.00015 0.00037 0.00089
Cl11 0.00059 0.00044 -0.00103
Cl12 0.00753 -0.01000 -0.00429
Cl13 -0.00325 -0.00274 0.00096
Cl14 -0.01198 -0.01368 -0.00398
Cl15 -0.00133 -0.00072 0.00141
Cl16 -0.00076 0.00123 0.00050
Cl17 0.00015 0.00246 0.00033
Cl18 0.00016 -0.00019 0.00078
Cl19 -0.00122 -0.00128 -0.00058
Cl20 -0.00665 -0.00450 0.00619
Cl21 -0.00018 -0.00075 0.00072
Cl22 0.00067 0.00036 0.00004
Cl23 0.00066 -0.00084 -0.00013
Cl24 0.00095 0.00023 -0.00034
Mn1 0.00024 -0.00086 -0.00042
Mn2 0.00237 -0.00034 0.00439
Co1 0.00232 -0.00092 -0.00105
Sr1 0.00236 -0.00114 0.00393
Sr2 -0.00072 0.00009 -0.00103
Sr3 -0.00190 0.00174 -0.00041
Sr4 0.00005 -0.00036 -0.00042
Sr5 -0.00157 -0.00876 0.00460
Sr6 -0.00437 0.00293 -0.00539
Eu1 0.01698 0.05395 0.00287
Eu2 -0.00390 0.00528 -0.00528
Eu3 -0.00094 -0.01177 0.00411

Eu1 moved by 0.00283 0.00093 0.01470
Cl1 0.00015 0.00036 -0.00426
Cl2 -0.00170 0.00011 -0.00276
Cl3 0.00829 -0.00241 0.01218
Cl4 -0.00030 -0.00032 -0.00471
Cl5 -0.00067 0.00202 -0.00478
Cl6 0.01681 -0.00487 0.01783
Cl7 0.00057 -0.00028 -0.00299
Cl8 0.00121 -0.00169 -0.00111
Cl9 -0.00037 0.00130 0.00700
Cl10 -0.00107 0.00048 -0.00065
Cl11 0.00030 0.00120 -0.00191
Cl12 -0.00355 0.00423 0.00756
Cl13 -0.00238 -0.00007 0.00688
Cl14 0.00488 0.00548 0.00965
Cl15 -0.00041 -0.00019 -0.00152
Cl16 0.00042 0.00057 -0.00182
Cl17 0.00090 0.00118 -0.00160
Cl18 0.00007 -0.00015 -0.00225
Cl19 0.00155 -0.00062 0.00890
Cl20 -0.00925 -0.00252 0.01344
Cl21 -0.00068 -0.00112 -0.00168
Cl22 0.00037 0.00008 -0.00208
Cl23 0.00069 -0.00045 -0.00290
Cl24 0.00090 0.00020 -0.00340
Mn1 0.00073 -0.00088 0.00548
Mn2 -0.00150 -0.00254 0.01218
Co1 0.00247 -0.00021 0.00407
Sr1 0.00012 -0.00244 0.01070
Sr2 -0.00098 0.00056 0.00499
Sr3 -0.00193 0.00161 0.00501
Sr4 0.00019 -0.00034 0.00584
Sr5 0.00013 -0.00165 -0.01024
Sr6 -0.00170 0.00398 0.00114
Eu1 -0.01600 -0.00282 -0.07324
Eu2 0.00047 0.00588 0.00293
Eu3 0.00128 -0.00364 -0.01193

Eu1 moved by -0.00283 -0.00093 -0.01470
Cl1 0.00066 -0.00012 0.00197
Cl2 -0.00055 -0.00045 0.00320
Cl3 -0.00687 0.00231 -0.01269
Cl4 0.00002 0.00099 0.00212
Cl5 0.00211 0.00161 0.00289
Cl6 -0.01475 0.00399 -0.02036
Cl7 -0.00063 -0.00009 0.00314
Cl8 -0.00001 -0.00069 0.00249
Cl9 0.00119 -0.00125 -0.00864
Cl10 0.00044 -0.00123 0.00119
Cl11 0.00153 -0.00278 -0.00095
Cl12 0.00364 -0.00403 -0.00914
Cl13 0.00262 0.00174 -0.00826
Cl14 -0.00523 -0.00529 -0.00870
Cl15 -0.00237 -0.00169 0.00522
Cl16 -0.00061 0.00044 0.00038
Cl17 -0.00053 0.00013 0.00051
Cl18 0.00019 -0.00046 0.00368
Cl19 0.00065 0.00037 -0.00757
Cl20 0.00816 0.00390 -0.01567
Cl21 0.00032 -0.00035 0.00304
Cl22 0.00081 0.00308 0.00235
Cl23 0.00015 0.00038 0.00348
Cl24 0.00100 0.00037 0.00288
Mn1 0.00003 -0.00091 -0.00642
Mn2 -0.00079 0.00170 -0.00817
Co1 0.00119 -0.00230 -0.00508
Sr1 0.00150 0.00218 -0.00747
Sr2 -0.00065 -0.00063 -0.00606
Sr3 -0.00194 0.00207 -0.00580
Sr4 0.00010 -0.00042 -0.00664
Sr5 -0.00070 0.00527 0.01183
Sr6 -0.00323 -0.00628 -0.00092
Eu1 0.01436 0.00094 0.07791
Eu2 -0.00198 -0.00624 -0.00124
Eu3 0.00017 0.00375 0.01146

Eu2 moved by 0.01500 0.00001 0.00000
Cl1 0.00030 -0.00130 -0.00156
Cl2 -0.00112 -0.00016 0.00011
Cl3 0.00522 0.00332 0.00096
Cl4 0.00761 0.00312 -0.00955
Cl5 0.00078 0.00179 -0.00079
Cl6 0.00142 -0.00001 -0.00008
Cl7 -0.00035 0.00019 0.00101
Cl8 0.00056 -0.00108 0.00077
Cl9 0.00502 0.00141 -0.00455
Cl10 0.00689 0.00652 0.00340
Cl11 0.00098 -0.00084 -0.00141
Cl12 -0.00009 -0.00097 -0.00133
Cl13 -0.00035 0.00034 -0.00135
Cl14 0.00764 -0.00296 0.00906
Cl15 -0.00132 -0.00092 0.00169
Cl16 -0.00009 0.00049 -0.00060
Cl17 0.00497 -0.00234 -0.00236
Cl18 0.00005 0.00083 0.00117
Cl19 0.00095 0.00124 0.00115
Cl20 0.00683 -0.00611 -0.00428
Cl21 -0.00011 -0.00067 0.00066
Cl22 0.00055 0.00147 0.00005
Cl23 0.00507 -0.00125 0.00390
Cl24 0.00085 -0.00030 -0.00099
Mn1 0.00086 -0.00092 -0.00045
Mn2 -0.00071 -0.00043 0.00203
Co1 0.00188 -0.00125 -0.00051
Sr1 0.00419 -0.00005 0.00151
Sr2 0.00644 -0.00013 -0.00032
Sr3 -0.00217 0.00182 -0.00039
Sr4 -0.00360 -0.00025 -0.00048
Sr5 -0.00397 0.00165 0.00084
Sr6 -0.00267 -0.00111 0.00009
Eu1 0.00634 -0.00076 0.00207
Eu2 -0.06306 -0.00044 0.00057
Eu3 0.00417 0.00003 -0.00009

Eu2 moved by -0.01500 -0.00001 0.00000
Cl1 0.00051 0.00154 -0.00074
Cl2 -0.00113 -0.00018 0.00033
Cl3 -0.00468 -0.00341 -0.00242
Cl4 -0.00816 -0.00259 0.00741
Cl5 0.00066 0.00184 -0.00109
Cl6 0.00170 -0.00120 -0.00138
Cl7 0.00029 -0.00055 -0.00086
Cl8 0.00064 -0.00129 0.00061
Cl9 -0.00406 -0.00117 0.00265
Cl10 -0.00726 -0.00684 -0.00273
Cl11 0.00085 -0.00072 -0.00145
Cl12 0.00021 0.00110 -0.00032
Cl13 0.00033 0.00114 0.00038
Cl14 -0.00839 0.00312 -0.00857
Cl15 -0.00145 -0.00097 0.00201
Cl16 -0.00010 0.00052 -0.00083
Cl17 -0.00482 0.00398 0.00135
Cl18 0.00021 -0.00144 0.00025
Cl19 0.00130 -0.00143 0.00021
Cl20 -0.00717 0.00727 0.00139
Cl21 -0.00024 -0.00080 0.00070
Cl22 0.00063 0.00167 0.00021
Cl23 -0.00404 0.00107 -0.00304
Cl24 0.00105 0.00087 0.00047
Mn1 -0.00011 -0.00088 -0.00049
Mn2 -0.00158 -0.00045 0.00204
Co1 0.00178 -0.00125 -0.00051
Sr1 -0.00256 -0.00021 0.00172
Sr2 -0.00806 0.00008 -0.00071
Sr3 -0.00171 0.00186 -0.00039
Sr4 0.00388 -0.00051 -0.00032
Sr5 0.00340 0.00194 0.00067
Sr6 -0.00225 -0.00117 0.00009
Eu1 -0.00847 -0.00109 0.00243
Eu2 0.06150 0.00001 0.00121
Eu3 -0.00272 0.00012 -0.00033

Eu2 moved by 0.00606 0.01372 -0.00004
Cl1 0.00045 -0.00180 -0.00211
Cl2 -0.00123 -0.00026 0.00014
Cl3 0.00739 0.00736 0.00204
Cl4 0.00545 0.00553 -0.00768
Cl5 0.00075 0.00181 -0.00090
Cl6 0.00127 0.00018 -0.00051
Cl7 -0.00039 0.00043 0.00072
Cl8 0.00061 -0.00107 0.00072
Cl9 0.00361 0.00403 -0.00393
Cl10 0.01113 0.01352 0.00543
Cl11 0.00088 -0.00090 -0.00136
Cl12 0.00008 -0.00149 -0.00186
Cl13 0.00014 0.00107 -0.00066
Cl14 0.00060 0.00271 0.00098
Cl15 -0.00138 -0.00091 0.00178
Cl16 0.00000 0.00042 -0.00067
Cl17 -0.00301 0.00580 0.00116
Cl18 0.00007 -0.00100 -0.00011
Cl19 0.00088 -0.00084 0.00028
Cl20 -0.00548 0.00831 0.00084
Cl21 -0.00009 -0.00085 0.00071
Cl22 0.00056 0.00158 0.00010
Cl23 0.00081 0.00306 0.00004
Cl24 0.00108 0.00063 -0.00054
Mn1 0.00068 -0.00092 -0.00055
Mn2 -0.00106 -0.00046 0.00200
Co1 0.00186 -0.00126 -0.00048
Sr1 0.00206 0.01140 -0.00241
Sr2 0.00234 -0.00549 0.00554
Sr3 -0.00198 0.00164 0.00015
Sr4 -0.00126 0.00087 -0.00256
Sr5 -0.00190 0.00270 -0.00135
Sr6 -0.00259 -0.00121 0.00051
Eu1 0.00174 -0.00626 0.00820
Eu2 -0.02627 -0.05991 0.00098
Eu3 0.00221 0.01160 -0.00464

Eu2 moved by -0.00606 -0.01372 0.00004
Cl1 0.00036 0.00203 -0.00020
Cl2 -0.00102 -0.00008 0.00030
Cl3 -0.00739 -0.00820 -0.00373
Cl4 -0.00588 -0.00489 0.00532
Cl5 0.00068 0.00181 -0.00099
Cl6 0.00185 -0.00140 -0.00095
Cl7 0.00033 -0.00079 -0.00057
Cl8 0.00059 -0.00130 0.00066
Cl9 -0.00271 -0.00384 0.00215
Cl10 -0.01079 -0.01297 -0.00445
Cl11 0.00095 -0.00065 -0.00149
Cl12 0.00005 0.00164 0.00022
Cl13 -0.00016 0.00041 -0.00032
Cl14 -0.00098 -0.00273 0.00011
Cl15 -0.00139 -0.00097 0.00192
Cl16 -0.00019 0.00059 -0.00076
Cl17 0.00321 -0.00429 -0.00220
Cl18 0.00019 0.00038 0.00153
Cl19 0.00136 0.00066 0.00107
Cl20 0.00511 -0.00694 -0.00367
Cl21 -0.00026 -0.00062 0.00065
Cl22 0.00063 0.00156 0.00017
Cl23 -0.00004 -0.00308 0.00043
Cl24 0.00083 -0.00005 0.00002
Mn1 0.00007 -0.00088 -0.00038
Mn2 -0.00123 -0.00041 0.00208
Co1 0.00180 -0.00125 -0.00053
Sr1 -0.00050 -0.01157 0.00568
Sr2 -0.00393 0.00538 -0.00656
Sr3 -0.00189 0.00204 -0.00093
Sr4 0.00155 -0.00162 0.00175
Sr5 0.00131 0.00087 0.00288
Sr6 -0.00232 -0.00106 -0.00033
Eu1 -0.00390 0.00446 -0.00370
Eu2 0.02441 0.05925 0.00058
Eu3 -0.00068 -0.01151 0.00418

Eu2 moved by 0.00283 0.00093 0.01470
Cl1 0.00096 0.00091 -0.00221
Cl2 -0.00158 0.00036 -0.00281
Cl3 0.00296 0.00258 0.00791
Cl4 -0.00869 -0.00289 0.01375
Cl5 -0.00035 0.00225 -0.00421
Cl6 0.00187 -0.00101 -0.00390
Cl7 0.00070 -0.00060 -0.00307
Cl8 0.00117 -0.00193 -0.00130
Cl9 -0.00371 -0.00088 0.00812
Cl10 0.00440 0.00454 0.00955
Cl11 0.00147 -0.00084 -0.00374
Cl12 0.00072 0.00038 -0.00200
Cl13 -0.00085 0.00020 -0.00394
Cl14 0.01078 -0.00410 0.01802
Cl15 -0.00030 -0.00049 -0.00148
Cl16 0.00036 0.00103 -0.00370
Cl17 -0.00039 0.00148 0.00754
Cl18 -0.00044 0.00059 -0.00031
Cl19 0.00036 0.00105 -0.00015
Cl20 -0.00241 0.00344 0.00668
Cl21 -0.00071 -0.00078 -0.00164
Cl22 0.00001 0.00079 -0.00189
Cl23 0.00675 -0.00168 0.01126
Cl24 0.00059 -0.00037 -0.00373
Mn1 0.00067 -0.00070 0.00550
Mn2 -0.00128 -0.00023 0.00800
Co1 0.00184 -0.00089 0.00464
Sr1 0.00136 -0.00407 -0.00994
Sr2 0.00045 0.00613 0.00125
Sr3 -0.00203 0.00213 0.00441
Sr4 -0.00064 -0.00253 0.00834
Sr5 -0.00091 -0.00037 0.00940
Sr6 -0.00246 -0.00084 0.00489
Eu1 0.00048 0.00526 0.00430
Eu2 -0.01264 -0.00417 -0.07190
Eu3 0.00149 -0.00372 -0.01169

Eu2 moved by -0.00283 -0.00093 -0.01470
Cl1 -0.00014 -0.00067 -0.00007
Cl2 -0.00067 -0.00070 0.00326
Cl3 -0.00227 -0.00244 -0.00927
Cl4 0.00793 0.00335 -0.01580
Cl5 0.00178 0.00137 0.00233
Cl6 0.00125 -0.00021 0.00244
Cl7 -0.00076 0.00024 0.00322
Cl8 0.00003 -0.00045 0.00268
Cl9 0.00478 0.00117 -0.01010
Cl10 -0.00491 -0.00513 -0.00903
Cl11 0.00036 -0.00071 0.00088
Cl12 -0.00060 -0.00024 0.00032
Cl13 0.00084 0.00129 0.00297
Cl14 -0.01213 0.00451 -0.01818
Cl15 -0.00247 -0.00140 0.00518
Cl16 -0.00055 -0.00003 0.00227
Cl17 0.00079 -0.00024 -0.00869
Cl18 0.00070 -0.00119 0.00174
Cl19 0.00190 -0.00125 0.00149
Cl20 0.00177 -0.00178 -0.00936
Cl21 0.00035 -0.00069 0.00300
Cl22 0.00118 0.00236 0.00215
Cl23 -0.00534 0.00132 -0.00990
Cl24 0.00131 0.00094 0.00320
Mn1 0.00009 -0.00110 -0.00643
Mn2 -0.00102 -0.00064 -0.00393
Co1 0.00182 -0.00161 -0.00565
Sr1 0.00028 0.00381 0.01308
Sr2 -0.00205 -0.00616 -0.00235
Sr3 -0.00185 0.00156 -0.00520
Sr4 0.00091 0.00175 -0.00911
Sr5 0.00035 0.00398 -0.00791
Sr6 -0.00245 -0.00144 -0.00471
Eu1 -0.00264 -0.00713 0.00026
Eu2 0.01150 0.00369 0.07388
Eu3 -0.00005 0.00388 0.01135

Eu3 moved by 0.01500 0.00001 0.00000
Cl1 0.00032 0.00072 -0.00038
Cl2 -0.00108 -0.00021 0.00042
Cl3 0.00696 -0.00577 -0.00359
Cl4 -0.00025 0.00170 -0.00080
Cl5 0.00068 0.00184 -0.00105
Cl6 0.00142 -0.00208 -0.00117
Cl7 0.00002 -0.00016 0.00020
Cl8 0.00053 -0.00114 0.00071
Cl9 0.00868 0.00833 0.00286
Cl10 0.00465 0.00097 -0.00379
Cl11 0.00105 -0.00139 -0.00189
Cl12 0.00361 -0.00052 0.00082
Cl13 0.00005 0.00159 0.00007
Cl14 0.00396 -0.00183 -0.00111
Cl15 -0.00132 -0.00089 0.00186
Cl16 -0.00048 0.00060 0.00027
Cl17 0.00813 -0.00205 0.00778
Cl18 0.00014 -0.00076 -0.00014
Cl19 0.01080 0.00372 -0.01087
Cl20 0.00463 0.00421 0.00056
Cl21 -0.00019 -0.00083 0.00063
Cl22 0.00055 0.00164 -0.00003
Cl23 0.00031 -0.00120 -0.00021
Cl24 0.00106 0.00023 -0.00030
Mn1 0.00039 -0.00090 -0.00051
Mn2 -0.00135 -0.00027 0.00195
Co1 0.00219 -0.00101 -0.00080
Sr1 0.00778 -0.00005 0.00156
Sr2 -0.00476 -0.00012 -0.00060
Sr3 -0.00166 0.00182 -0.00042
Sr4 -0.00016 -0.00034 -0.00046
Sr5 0.00670 0.00153 0.00103
Sr6 -0.00634 -0.00095 0.00009
Eu1 0.00218 -0.00055 0.00217
Eu2 0.00268 -0.00015 0.00098
Eu3 -0.06178 -0.00575 0.00408

Eu3 moved by -0.01500 -0.00001 0.00000
Cl1 0.00049 -0.00048 -0.00192
Cl2 -0.00117 -0.00013 0.00002
Cl3 -0.00646 0.00642 0.00237
Cl4 -0.00003 -0.00103 -0.00180
Cl5 0.00075 0.00178 -0.00083
Cl6 0.00170 0.00087 -0.00029
Cl7 -0.00008 -0.00021 -0.00005
Cl8 0.00067 -0.00124 0.00067
Cl9 -0.00820 -0.00868 -0.00462
Cl10 -0.00548 -0.00183 0.00463
Cl11 0.00078 -0.00016 -0.00097
Cl12 -0.00367 0.00074 -0.00272
Cl13 -0.00007 -0.00010 -0.00104
Cl14 -0.00422 0.00156 0.00198
Cl15 -0.00145 -0.00100 0.00184
Cl16 0.00028 0.00040 -0.00170
Cl17 -0.00747 0.00321 -0.00842
Cl18 0.00012 0.00015 0.00156
Cl19 -0.00825 -0.00375 0.01169
Cl20 -0.00502 -0.00230 -0.00321
Cl21 -0.00016 -0.00064 0.00074
Cl22 0.00064 0.00150 0.00029
Cl23 0.00052 0.00113 0.00078
Cl24 0.00085 0.00034 -0.00023
Mn1 0.00037 -0.00090 -0.00042
Mn2 -0.00095 -0.00060 0.00212
Co1 0.00147 -0.00149 -0.00021
Sr1 -0.00615 -0.00016 0.00168
Sr2 0.00314 0.00005 -0.00047
Sr3 -0.00222 0.00186 -0.00036
Sr4 0.00044 -0.00042 -0.00033
Sr5 -0.00728 0.00204 0.00045
Sr6 0.00143 -0.00132 0.00009
Eu1 -0.00431 -0.00126 0.00234
Eu2 -0.00422 -0.00027 0.00076
Eu3 0.06325 0.00593 -0.00446

Eu3 moved by 0.00606 0.01372 -0.00004
Cl1 0.00017 0.00094 -0.00079
Cl2 -0.00107 -0.00019 0.00037
Cl3 -0.00464 0.00744 0.00161
Cl4 -0.00032 -0.00044 -0.00179
Cl5 0.00061 0.00171 -0.00099
Cl6 0.00165 -0.00244 -0.00157
Cl7 0.00007 -0.00027 0.00014
Cl8 0.00053 -0.00116 0.00073
Cl9 0.01320 0.01498 0.00491
Cl10 0.00326 0.00352 -0.00317
Cl11 0.00106 -0.00043 -0.00173
Cl12 0.00070 0.00291 -0.00090
Cl13 -0.00032 0.00016 -0.00113
Cl14 -0.00254 0.00355 0.00163
Cl15 -0.00134 -0.00090 0.00183
Cl16 -0.00058 0.00087 0.00001
Cl17 0.00091 0.00342 -0.00041
Cl18 0.00025 0.00002 0.00062
Cl19 0.00815 0.00526 -0.00800
Cl20 0.00746 0.00898 0.00208
Cl21 -0.00020 -0.00075 0.00069
Cl22 0.00069 0.00135 0.00014
Cl23 0.00049 -0.00172 -0.00076
Cl24 0.00091 0.00014 -0.00024
Mn1 0.00035 -0.00090 -0.00052
Mn2 -0.00102 -0.00039 0.00254
Co1 0.00209 -0.00113 -0.00082
Sr1 0.00356 -0.00512 0.00738
Sr2 -0.00246 0.00103 -0.00283
Sr3 -0.00185 0.00184 -0.00054
Sr4 0.00001 -0.00056 -0.00003
Sr5 0.00300 -0.00330 0.00639
Sr6 -0.00386 -0.00015 -0.00211
Eu1 0.00024 0.01108 -0.00196
Eu2 0.00054 0.01143 -0.00330
Eu3 -0.02963 -0.06077 0.00247

Eu3 moved by -0.00606 -0.01372 0.00004
Cl1 0.00063 -0.00070 -0.00151
Cl2 -0.00118 -0.00015 0.00007
Cl3 0.00518 -0.00698 -0.00289
Cl4 0.00005 0.00110 -0.00081
Cl5 0.00082 0.00192 -0.00090
Cl6 0.00147 0.00124 0.00013
Cl7 -0.00013 -0.00009 0.00001
Cl8 0.00067 -0.00122 0.00064
Cl9 -0.01351 -0.01625 -0.00702
Cl10 -0.00401 -0.00432 0.00388
Cl11 0.00077 -0.00113 -0.00113
Cl12 -0.00052 -0.00282 -0.00068
Cl13 0.00030 0.00133 0.00017
Cl14 0.00222 -0.00372 -0.00074
Cl15 -0.00143 -0.00099 0.00187
Cl16 0.00039 0.00013 -0.00144
Cl17 -0.00063 -0.00208 -0.00082
Cl18 0.00001 -0.00063 0.00081
Cl19 -0.00574 -0.00545 0.00910
Cl20 -0.00730 -0.00631 -0.00449
Cl21 -0.00016 -0.00072 0.00068
Cl22 0.00050 0.00180 0.00011
Cl23 0.00034 0.00164 0.00132
Cl24 0.00099 0.00043 -0.00029
Mn1 0.00040 -0.00090 -0.00041
Mn2 -0.00127 -0.00048 0.00152
Co1 0.00157 -0.00138 -0.00019
Sr1 -0.00190 0.00484 -0.00414
Sr2 0.00086 -0.00108 0.00175
Sr3 -0.00202 0.00184 -0.00024
Sr4 0.00028 -0.00021 -0.00076
Sr5 -0.00361 0.00693 -0.00491
Sr6 -0.00106 -0.00214 0.00231
Eu1 -0.00230 -0.01297 0.00643
Eu2 -0.00215 -0.01177 0.00509
Eu3 0.03153 0.06128 -0.00255

Eu3 moved by 0.00283 0.00093 0.01470
Cl1 0.00049 -0.00035 -0.00425
Cl2 -0.00176 0.00019 -0.00286
Cl3 -0.00126 0.00221 0.00722
Cl4 -0.00084 0.00154 -0.00213
Cl5 -0.00008 0.00244 -0.00388
Cl6 0.00234 0.00021 -0.00175
Cl7 0.00040 -0.00006 -0.00274
Cl8 0.00123 -0.00183 -0.00136
Cl9 0.00611 0.00641 0.00880
Cl10 -0.00536 -0.00161 0.01011
Cl11 0.00119 -0.00195 -0.00392
Cl12 0.00408 -0.00007 0.00639
Cl13 -0.00070 0.00103 -0.00122
Cl14 -0.00049 0.00053 0.00840
Cl15 -0.00042 -0.00053 -0.00120
Cl16 0.00074 0.00063 -0.00396
Cl17 0.01140 -0.00319 0.01680
Cl18 -0.00016 -0.00092 -0.00276
Cl19 -0.00927 -0.00412 0.01828
Cl20 0.00219 0.00328 0.00728
Cl21 -0.00060 -0.00110 -0.00152
Cl22 -0.00019 0.00138 -0.00190
Cl23 0.00106 0.00041 -0.00076
Cl24 0.00106 0.00045 -0.00330
Mn1 0.00068 -0.00063 0.00488
Mn2 -0.00168 0.00021 0.00643
Co1 0.00174 -0.00103 0.00483
Sr1 0.00218 0.00591 0.00357
Sr2 -0.00165 -0.00253 0.00855
Sr3 -0.00188 0.00159 0.00522
Sr4 0.00006 0.00031 0.00476
Sr5 0.00080 0.00772 0.00284
Sr6 -0.00315 -0.00347 0.00841
Eu1 -0.00073 -0.00453 -0.00936
Eu2 0.00001 -0.00423 -0.01068
Eu3 -0.00753 -0.00429 -0.07321

Eu3 moved by -0.00283 -0.00093 -0.01470
Cl1 0.00032 0.00059 0.00196
Cl2 -0.00049 -0.00053 0.00330
Cl3 0.00205 -0.00203 -0.00863
Cl4 0.00056 -0.00086 -0.00045
Cl5 0.00151 0.00118 0.00199
Cl6 0.00077 -0.00143 0.00028
Cl7 -0.00046 -0.00030 0.00289
Cl8 -0.00003 -0.00054 0.00274
Cl9 -0.00547 -0.00646 -0.01037
Cl10 0.00441 0.00070 -0.00918
Cl11 0.00064 0.00040 0.00107
Cl12 -0.00443 0.00044 -0.00868
Cl13 0.00069 0.00045 0.00024
Cl14 -0.00002 -0.00045 -0.00741
Cl15 -0.00235 -0.00135 0.00490
Cl16 -0.00094 0.00038 0.00252
Cl17 -0.01020 0.00412 -0.01686
Cl18 0.00041 0.00031 0.00418
Cl19 0.01211 0.00417 -0.01756
Cl20 -0.00272 -0.00159 -0.01002
Cl21 0.00024 -0.00038 0.00288
Cl22 0.00138 0.00177 0.00216
Cl23 -0.00022 -0.00048 0.00134
Cl24 0.00084 0.00012 0.00278
Mn1 0.00008 -0.00116 -0.00582
Mn2 -0.00062 -0.00109 -0.00235
Co1 0.00191 -0.00148 -0.00584
Sr1 -0.00052 -0.00611 -0.00039
Sr2 0.00001 0.00244 -0.00958
Sr3 -0.00200 0.00209 -0.00600
Sr4 0.00023 -0.00106 -0.00556
Sr5 -0.00140 -0.00416 -0.00130
Sr6 -0.00175 0.00122 -0.00826
Eu1 -0.00140 0.00272 0.01396
Eu2 -0.00154 0.00380 0.01234
Eu3 0.00843 0.00456 0.07271
```

### The stretched cell

Its vectors, as rows in Å, are:

```
 6.9008   0.0043   0.0011
 3.4482   7.8055  -0.0364
 3.4473   1.0998  17.9033
```

It returned this stress in GPa, positive in tension:

```
 0.4618   0.0008  -0.0004
 0.0008   0.4587  -0.0012
-0.0004  -0.0012   0.4627
```

So its pressure is -0.4640 GPa from the relaxed cell's 0.0029, at a volume +1.20% from it. The largest force left on an atom is 2.7 meV/Å. Its displaced cells returned these forces in eV/Å, with the shifts in Å:

```
at rest
Cl1 0.00040 0.00013 -0.00116
Cl2 -0.00118 -0.00010 0.00032
Cl3 0.00037 0.00012 -0.00068
Cl4 -0.00014 0.00033 -0.00130
Cl5 0.00069 0.00173 -0.00095
Cl6 0.00153 -0.00058 -0.00068
Cl7 -0.00005 -0.00019 0.00009
Cl8 0.00060 -0.00112 0.00065
Cl9 0.00037 0.00007 -0.00080
Cl10 -0.00031 -0.00037 0.00027
Cl11 0.00086 -0.00078 -0.00142
Cl12 0.00008 0.00007 -0.00083
Cl13 -0.00002 0.00076 -0.00050
Cl14 -0.00023 0.00001 0.00049
Cl15 -0.00141 -0.00087 0.00185
Cl16 -0.00010 0.00043 -0.00077
Cl17 0.00018 0.00065 -0.00056
Cl18 0.00014 -0.00031 0.00072
Cl19 0.00112 -0.00010 0.00070
Cl20 -0.00030 0.00079 -0.00138
Cl21 -0.00023 -0.00072 0.00067
Cl22 0.00059 0.00149 0.00016
Cl23 0.00041 -0.00003 0.00029
Cl24 0.00093 0.00027 -0.00031
Mn1 0.00038 -0.00089 -0.00046
Mn2 -0.00114 -0.00047 0.00205
Co1 0.00192 -0.00124 -0.00053
Sr1 0.00080 -0.00012 0.00161
Sr2 -0.00078 -0.00003 -0.00053
Sr3 -0.00187 0.00176 -0.00039
Sr4 0.00015 -0.00035 -0.00043
Sr5 -0.00029 0.00174 0.00079
Sr6 -0.00239 -0.00105 0.00007
Eu1 -0.00106 -0.00090 0.00226
Eu2 -0.00076 -0.00019 0.00087
Eu3 0.00071 0.00006 -0.00018

Cl1 moved by 0.01500 0.00001 0.00000
Cl1 -0.04695 -0.00630 -0.01500
Cl2 -0.00233 0.00022 0.00261
Cl3 -0.00004 -0.00006 -0.00043
Cl4 -0.00157 0.00023 -0.00186
Cl5 0.00069 0.00183 -0.00078
Cl6 0.00154 -0.00059 -0.00058
Cl7 -0.00037 0.00019 0.00061
Cl8 0.00137 -0.00100 0.00042
Cl9 0.00042 0.00001 -0.00080
Cl10 -0.00215 -0.00060 0.00000
Cl11 0.00086 -0.00077 -0.00137
Cl12 0.00008 0.00008 -0.00074
Cl13 -0.00002 0.00075 -0.00042
Cl14 -0.00027 -0.00002 0.00049
Cl15 -0.00162 -0.00062 0.00175
Cl16 -0.00010 0.00037 -0.00061
Cl17 0.00083 0.00130 -0.00088
Cl18 0.02887 -0.00032 0.00105
Cl19 0.00111 -0.00006 0.00082
Cl20 0.00054 0.00037 -0.00045
Cl21 0.00065 -0.00120 0.00090
Cl22 0.00064 0.00156 0.00020
Cl23 0.00110 -0.00065 -0.00055
Cl24 -0.00082 0.00151 -0.00053
Mn1 0.00062 -0.00080 -0.00091
Mn2 -0.00122 -0.00054 0.00195
Co1 0.00155 -0.00104 -0.00089
Sr1 0.00949 -0.00298 0.01278
Sr2 0.00165 -0.00142 -0.00059
Sr3 0.00114 0.00244 -0.00285
Sr4 0.00818 0.00845 0.00287
Sr5 -0.00030 0.00172 0.00065
Sr6 -0.00237 -0.00103 -0.00013
Eu1 -0.00097 -0.00080 0.00196
Eu2 -0.00088 -0.00011 0.00142
Eu3 0.00064 -0.00014 -0.00009

Cl1 moved by -0.01500 -0.00001 0.00000
Cl1 0.04775 0.00625 0.01280
Cl2 -0.00006 -0.00043 -0.00203
Cl3 0.00080 0.00030 -0.00093
Cl4 0.00130 0.00034 -0.00070
Cl5 0.00069 0.00163 -0.00112
Cl6 0.00153 -0.00058 -0.00079
Cl7 0.00027 -0.00058 -0.00043
Cl8 -0.00018 -0.00125 0.00088
Cl9 0.00033 0.00013 -0.00080
Cl10 0.00153 -0.00011 0.00061
Cl11 0.00087 -0.00078 -0.00147
Cl12 0.00008 0.00005 -0.00092
Cl13 -0.00002 0.00076 -0.00057
Cl14 -0.00020 0.00004 0.00049
Cl15 -0.00119 -0.00112 0.00196
Cl16 -0.00010 0.00049 -0.00093
Cl17 -0.00047 0.00000 -0.00025
Cl18 -0.02859 -0.00036 0.00042
Cl19 0.00113 -0.00015 0.00057
Cl20 -0.00114 0.00122 -0.00231
Cl21 -0.00112 -0.00023 0.00045
Cl22 0.00053 0.00142 0.00011
Cl23 -0.00029 0.00059 0.00112
Cl24 0.00270 -0.00086 -0.00014
Mn1 0.00016 -0.00098 -0.00001
Mn2 -0.00105 -0.00040 0.00214
Co1 0.00230 -0.00144 -0.00016
Sr1 -0.00817 0.00288 -0.01009
Sr2 -0.00305 0.00115 -0.00052
Sr3 -0.00509 0.00100 0.00233
Sr4 -0.00757 -0.00867 -0.00354
Sr5 -0.00029 0.00176 0.00093
Sr6 -0.00241 -0.00107 0.00028
Eu1 -0.00114 -0.00100 0.00257
Eu2 -0.00065 -0.00028 0.00031
Eu3 0.00078 0.00026 -0.00028

Cl1 moved by 0.00606 0.01372 -0.00006
Cl1 -0.02492 -0.04647 -0.00214
Cl2 -0.00086 -0.00093 0.00497
Cl3 0.00034 -0.00025 -0.00093
Cl4 -0.00107 0.01178 -0.00737
Cl5 0.00066 0.00192 -0.00093
Cl6 0.00153 -0.00055 -0.00064
Cl7 -0.00092 0.00126 0.00055
Cl8 0.00137 -0.00125 0.00027
Cl9 0.00046 0.00034 -0.00053
Cl10 -0.00117 0.00133 0.00594
Cl11 0.00089 -0.00084 -0.00146
Cl12 0.00009 0.00002 -0.00082
Cl13 -0.00003 0.00078 -0.00051
Cl14 -0.00028 0.00010 0.00043
Cl15 -0.00128 -0.00070 0.00120
Cl16 -0.00011 0.00030 -0.00051
Cl17 0.00000 0.00124 -0.00059
Cl18 0.01204 -0.00394 0.00079
Cl19 0.00106 -0.00012 0.00080
Cl20 -0.00019 0.00072 -0.00145
Cl21 0.00042 -0.00005 0.00120
Cl22 0.00070 0.00168 0.00032
Cl23 0.00111 0.00077 -0.00027
Cl24 0.00078 0.01470 -0.00770
Mn1 0.00194 -0.00168 0.00064
Mn2 -0.00130 -0.00068 0.00227
Co1 0.00103 -0.00058 -0.00123
Sr1 0.00136 0.00282 0.00197
Sr2 0.00110 0.00046 -0.00096
Sr3 -0.00036 0.00526 -0.00176
Sr4 0.01025 0.01373 0.00397
Sr5 -0.00038 0.00177 0.00069
Sr6 -0.00238 -0.00105 -0.00005
Eu1 -0.00098 -0.00098 0.00237
Eu2 -0.00211 -0.00150 0.00218
Eu3 0.00121 0.00055 -0.00072

Cl1 moved by -0.00606 -0.01372 0.00006
Cl1 0.02465 0.04589 -0.00096
Cl2 -0.00152 0.00070 -0.00435
Cl3 0.00040 0.00047 -0.00042
Cl4 0.00078 -0.01087 0.00459
Cl5 0.00073 0.00154 -0.00097
Cl6 0.00153 -0.00061 -0.00072
Cl7 0.00082 -0.00163 -0.00037
Cl8 -0.00018 -0.00100 0.00103
Cl9 0.00028 -0.00020 -0.00107
Cl10 0.00058 -0.00203 -0.00543
Cl11 0.00083 -0.00071 -0.00137
Cl12 0.00007 0.00011 -0.00083
Cl13 -0.00001 0.00073 -0.00048
Cl14 -0.00018 -0.00007 0.00055
Cl15 -0.00154 -0.00103 0.00251
Cl16 -0.00009 0.00056 -0.00103
Cl17 0.00037 0.00009 -0.00054
Cl18 -0.01180 0.00336 0.00064
Cl19 0.00119 -0.00008 0.00060
Cl20 -0.00039 0.00085 -0.00129
Cl21 -0.00087 -0.00142 0.00015
Cl22 0.00047 0.00130 -0.00001
Cl23 -0.00027 -0.00085 0.00083
Cl24 0.00116 -0.01447 0.00732
Mn1 -0.00119 -0.00010 -0.00159
Mn2 -0.00097 -0.00026 0.00181
Co1 0.00283 -0.00190 0.00017
Sr1 0.00029 -0.00307 0.00132
Sr2 -0.00250 -0.00072 -0.00012
Sr3 -0.00351 -0.00179 0.00120
Sr4 -0.00899 -0.01332 -0.00432
Sr5 -0.00021 0.00171 0.00089
Sr6 -0.00240 -0.00104 0.00019
Eu1 -0.00113 -0.00081 0.00215
Eu2 0.00056 0.00111 -0.00043
Eu3 0.00020 -0.00044 0.00034

Cl1 moved by 0.00283 0.00090 0.01470
Cl1 -0.02202 0.00096 -0.05563
Cl2 0.00188 0.00276 0.01375
Cl3 0.00013 -0.00032 0.00078
Cl4 -0.00077 -0.00516 -0.00198
Cl5 0.00092 0.00187 0.00037
Cl6 0.00156 -0.00055 0.00091
Cl7 -0.00036 0.00026 -0.00154
Cl8 -0.00007 -0.00161 0.00122
Cl9 0.00048 0.00030 0.00096
Cl10 -0.00085 0.00568 0.00872
Cl11 0.00063 -0.00069 -0.00035
Cl12 0.00002 0.00010 0.00068
Cl13 0.00021 0.00079 0.00102
Cl14 -0.00026 -0.00002 0.00169
Cl15 -0.00156 -0.00137 0.00286
Cl16 -0.00047 0.00005 0.00125
Cl17 0.00084 0.00115 -0.00061
Cl18 0.00567 -0.00066 -0.00544
Cl19 0.00096 -0.00006 0.00233
Cl20 0.00060 0.00010 0.00079
Cl21 -0.00029 -0.00028 0.00080
Cl22 0.00124 0.00206 0.00140
Cl23 0.00145 -0.00041 -0.00238
Cl24 0.00067 -0.00571 -0.00087
Mn1 -0.00005 -0.00104 -0.00089
Mn2 -0.00099 -0.00072 -0.00062
Co1 0.00019 -0.00028 -0.00429
Sr1 0.01146 -0.00373 0.02162
Sr2 -0.00074 0.00052 0.00747
Sr3 -0.00217 0.00153 0.00626
Sr4 0.00534 0.00571 0.00900
Sr5 -0.00045 0.00173 -0.00227
Sr6 -0.00237 -0.00106 -0.00280
Eu1 -0.00103 -0.00086 -0.00087
Eu2 -0.00126 -0.00109 0.00010
Eu3 0.00147 0.00009 -0.00343

Cl1 moved by -0.00283 -0.00090 -0.01470
Cl1 0.02384 -0.00122 0.05404
Cl2 -0.00418 -0.00283 -0.01269
Cl3 0.00063 0.00055 -0.00213
Cl4 0.00049 0.00584 -0.00056
Cl5 0.00046 0.00160 -0.00228
Cl6 0.00150 -0.00061 -0.00228
Cl7 0.00026 -0.00064 0.00171
Cl8 0.00126 -0.00065 0.00006
Cl9 0.00027 -0.00016 -0.00257
Cl10 0.00025 -0.00660 -0.00840
Cl11 0.00110 -0.00087 -0.00249
Cl12 0.00014 0.00003 -0.00234
Cl13 -0.00026 0.00073 -0.00202
Cl14 -0.00021 0.00004 -0.00071
Cl15 -0.00125 -0.00036 0.00083
Cl16 0.00027 0.00081 -0.00278
Cl17 -0.00048 0.00014 -0.00049
Cl18 -0.00538 0.00007 0.00686
Cl19 0.00129 -0.00014 -0.00094
Cl20 -0.00122 0.00150 -0.00357
Cl21 -0.00019 -0.00115 0.00052
Cl22 -0.00006 0.00092 -0.00108
Cl23 -0.00064 0.00036 0.00298
Cl24 0.00118 0.00624 0.00019
Mn1 0.00083 -0.00073 0.00001
Mn2 -0.00128 -0.00021 0.00473
Co1 0.00363 -0.00217 0.00324
Sr1 -0.01082 0.00388 -0.01961
Sr2 -0.00080 -0.00063 -0.00856
Sr3 -0.00184 0.00187 -0.00669
Sr4 -0.00486 -0.00615 -0.00985
Sr5 -0.00013 0.00175 0.00386
Sr6 -0.00241 -0.00104 0.00295
Eu1 -0.00109 -0.00093 0.00541
Eu2 -0.00025 0.00072 0.00161
Eu3 -0.00006 0.00004 0.00306

Cl2 moved by 0.01500 0.00001 0.00000
Cl1 -0.00072 0.00101 0.00211
Cl2 -0.07156 0.01061 -0.04413
Cl3 0.00037 0.00009 -0.00038
Cl4 -0.00035 0.00025 -0.00124
Cl5 0.00064 -0.00112 -0.00321
Cl6 0.00147 -0.00052 -0.00060
Cl7 0.00030 -0.00068 -0.00014
Cl8 0.00859 -0.01167 0.00228
Cl9 0.00037 0.00008 -0.00052
Cl10 -0.00030 -0.00018 0.00077
Cl11 0.00106 -0.00112 -0.00126
Cl12 0.00009 0.00005 -0.00050
Cl13 0.00007 0.00108 -0.00008
Cl14 -0.00021 0.00002 0.00079
Cl15 -0.00121 0.00072 0.00033
Cl16 -0.00139 0.00062 -0.00073
Cl17 0.00019 0.00069 -0.00025
Cl18 0.00094 -0.00088 0.00135
Cl19 0.00111 -0.00009 0.00106
Cl20 -0.00030 0.00077 -0.00110
Cl21 0.01772 -0.00254 0.00159
Cl22 0.00267 0.00317 0.00361
Cl23 0.00087 0.00006 0.00005
Cl24 0.00041 0.00108 -0.00019
Mn1 0.00138 0.00048 0.00075
Mn2 -0.00087 -0.00125 0.00262
Co1 0.03229 -0.01254 0.03831
Sr1 0.00043 0.00021 0.00066
Sr2 -0.00049 -0.00061 -0.00096
Sr3 0.00546 0.00935 0.00389
Sr4 0.00534 0.00324 -0.00637
Sr5 -0.00040 0.00181 0.00023
Sr6 -0.00295 -0.00104 0.00003
Eu1 -0.00101 -0.00094 0.00166
Eu2 -0.00077 -0.00030 0.00041
Eu3 0.00075 0.00010 -0.00085

Cl2 moved by -0.01500 -0.00001 0.00000
Cl1 0.00156 -0.00075 -0.00440
Cl2 0.06918 -0.00983 0.04357
Cl3 0.00038 0.00014 -0.00097
Cl4 0.00007 0.00041 -0.00136
Cl5 0.00078 0.00458 0.00133
Cl6 0.00159 -0.00064 -0.00076
Cl7 -0.00039 0.00027 0.00033
Cl8 -0.00735 0.00925 -0.00090
Cl9 0.00037 0.00006 -0.00109
Cl10 -0.00032 -0.00056 -0.00022
Cl11 0.00067 -0.00043 -0.00158
Cl12 0.00007 0.00009 -0.00116
Cl13 -0.00011 0.00043 -0.00092
Cl14 -0.00025 0.00000 0.00018
Cl15 -0.00160 -0.00246 0.00338
Cl16 0.00120 0.00026 -0.00087
Cl17 0.00017 0.00061 -0.00088
Cl18 -0.00066 0.00028 0.00007
Cl19 0.00113 -0.00012 0.00033
Cl20 -0.00029 0.00082 -0.00166
Cl21 -0.01843 0.00128 -0.00034
Cl22 -0.00150 -0.00019 -0.00326
Cl23 -0.00005 -0.00013 0.00052
Cl24 0.00147 -0.00054 -0.00043
Mn1 -0.00063 -0.00228 -0.00170
Mn2 -0.00140 0.00032 0.00147
Co1 -0.02788 0.00950 -0.03767
Sr1 0.00117 -0.00046 0.00257
Sr2 -0.00107 0.00056 -0.00008
Sr3 -0.00971 -0.00636 -0.00494
Sr4 -0.00498 -0.00381 0.00528
Sr5 -0.00018 0.00167 0.00137
Sr6 -0.00183 -0.00105 0.00011
Eu1 -0.00110 -0.00085 0.00287
Eu2 -0.00076 -0.00008 0.00134
Eu3 0.00066 0.00002 0.00049

Cl2 moved by 0.00606 0.01372 -0.00006
Cl1 0.00023 -0.00046 0.00270
Cl2 -0.01953 -0.03412 0.00291
Cl3 0.00037 0.00007 -0.00073
Cl4 -0.00040 0.00033 -0.00172
Cl5 -0.00153 0.00518 0.00281
Cl6 0.00160 -0.00050 -0.00052
Cl7 -0.00133 0.00558 -0.00215
Cl8 -0.00485 0.00164 -0.00101
Cl9 0.00036 0.00011 -0.00087
Cl10 -0.00032 -0.00020 0.00032
Cl11 0.00094 -0.00082 -0.00173
Cl12 0.00007 -0.00001 -0.00085
Cl13 -0.00006 0.00112 -0.00045
Cl14 -0.00023 0.00005 0.00042
Cl15 -0.00096 0.00225 0.00016
Cl16 -0.00078 0.00022 -0.00299
Cl17 0.00017 0.00074 -0.00056
Cl18 0.00108 -0.00103 0.00154
Cl19 0.00118 -0.00021 0.00050
Cl20 -0.00028 0.00073 -0.00145
Cl21 0.00706 -0.00176 0.00090
Cl22 0.00280 0.00226 0.00318
Cl23 0.00113 0.00025 -0.00055
Cl24 0.00063 0.00172 0.00047
Mn1 0.00215 -0.00382 -0.00105
Mn2 -0.00195 -0.00194 0.00277
Co1 0.00268 0.00536 -0.00562
Sr1 0.00058 0.00032 0.00136
Sr2 -0.00027 -0.00075 -0.00056
Sr3 0.01012 0.01454 0.00252
Sr4 0.00353 0.00297 -0.00432
Sr5 -0.00017 0.00148 0.00122
Sr6 -0.00290 -0.00015 -0.00006
Eu1 -0.00106 -0.00086 0.00231
Eu2 -0.00076 -0.00032 0.00120
Eu3 0.00069 0.00007 -0.00008

Cl2 moved by -0.00606 -0.01372 0.00006
Cl1 0.00058 0.00073 -0.00503
Cl2 0.01823 0.03426 -0.00116
Cl3 0.00038 0.00017 -0.00063
Cl4 0.00012 0.00033 -0.00089
Cl5 0.00287 -0.00170 -0.00465
Cl6 0.00146 -0.00066 -0.00085
Cl7 0.00118 -0.00587 0.00227
Cl8 0.00604 -0.00381 0.00234
Cl9 0.00039 0.00003 -0.00074
Cl10 -0.00030 -0.00055 0.00022
Cl11 0.00079 -0.00073 -0.00111
Cl12 0.00009 0.00014 -0.00082
Cl13 0.00002 0.00040 -0.00055
Cl14 -0.00024 -0.00002 0.00055
Cl15 -0.00187 -0.00405 0.00359
Cl16 0.00059 0.00066 0.00142
Cl17 0.00019 0.00057 -0.00058
Cl18 -0.00081 0.00043 -0.00013
Cl19 0.00107 0.00000 0.00089
Cl20 -0.00031 0.00086 -0.00131
Cl21 -0.00743 0.00031 0.00045
Cl22 -0.00163 0.00069 -0.00286
Cl23 -0.00030 -0.00032 0.00111
Cl24 0.00124 -0.00119 -0.00109
Mn1 -0.00141 0.00204 0.00009
Mn2 -0.00031 0.00101 0.00130
Co1 0.00093 -0.00766 0.00419
Sr1 0.00101 -0.00057 0.00188
Sr2 -0.00129 0.00070 -0.00048
Sr3 -0.01481 -0.01173 -0.00373
Sr4 -0.00309 -0.00359 0.00316
Sr5 -0.00041 0.00199 0.00038
Sr6 -0.00189 -0.00194 0.00022
Eu1 -0.00105 -0.00093 0.00224
Eu2 -0.00077 -0.00006 0.00056
Eu3 0.00072 0.00004 -0.00027

Cl2 moved by 0.00283 0.00090 0.01470
Cl1 0.00245 0.00420 0.01194
Cl2 -0.05843 0.02088 -0.10178
Cl3 0.00034 0.00010 0.00086
Cl4 -0.00010 -0.00019 -0.00003
Cl5 -0.00234 0.00697 0.00109
Cl6 0.00163 -0.00051 0.00036
Cl7 0.00167 -0.00389 -0.00105
Cl8 0.00670 -0.00772 -0.00344
Cl9 0.00043 0.00007 0.00075
Cl10 -0.00038 0.00002 0.00218
Cl11 0.00083 -0.00133 -0.00111
Cl12 0.00008 0.00008 0.00067
Cl13 0.00001 0.00092 0.00092
Cl14 -0.00015 -0.00001 0.00202
Cl15 -0.00107 -0.00104 -0.00080
Cl16 -0.00043 -0.00194 0.00662
Cl17 0.00033 0.00069 0.00081
Cl18 -0.00012 0.00005 0.00100
Cl19 0.00094 0.00010 0.00268
Cl20 -0.00031 0.00082 0.00022
Cl21 0.00474 -0.00224 -0.00294
Cl22 0.00491 0.00435 0.00417
Cl23 -0.00020 -0.00050 0.00211
Cl24 0.00018 0.00049 -0.00204
Mn1 0.00095 0.00149 0.00647
Mn2 -0.00104 -0.00167 0.00217
Co1 0.04242 -0.02205 0.06502
Sr1 -0.00018 0.00027 -0.00206
Sr2 -0.00022 -0.00127 -0.00171
Sr3 0.00247 0.00519 0.00896
Sr4 -0.00169 -0.00172 0.00739
Sr5 -0.00115 0.00227 -0.00276
Sr6 -0.00225 -0.00169 -0.00234
Eu1 -0.00108 -0.00105 -0.00079
Eu2 -0.00086 -0.00027 -0.00218
Eu3 0.00091 0.00012 -0.00341

Cl2 moved by -0.00283 -0.00090 -0.01470
Cl1 -0.00170 -0.00410 -0.01469
Cl2 0.05290 -0.01945 0.09908
Cl3 0.00041 0.00014 -0.00221
Cl4 -0.00017 0.00086 -0.00256
Cl5 0.00366 -0.00338 -0.00295
Cl6 0.00144 -0.00065 -0.00173
Cl7 -0.00176 0.00353 0.00127
Cl8 -0.00558 0.00554 0.00468
Cl9 0.00031 0.00007 -0.00236
Cl10 -0.00024 -0.00077 -0.00164
Cl11 0.00090 -0.00022 -0.00175
Cl12 0.00008 0.00005 -0.00233
Cl13 -0.00006 0.00059 -0.00192
Cl14 -0.00032 0.00004 -0.00105
Cl15 -0.00174 -0.00068 0.00449
Cl16 0.00024 0.00276 -0.00806
Cl17 0.00003 0.00061 -0.00193
Cl18 0.00041 -0.00066 0.00045
Cl19 0.00131 -0.00031 -0.00129
Cl20 -0.00028 0.00077 -0.00298
Cl21 -0.00520 0.00077 0.00433
Cl22 -0.00366 -0.00133 -0.00380
Cl23 0.00103 0.00043 -0.00154
Cl24 0.00170 0.00004 0.00144
Mn1 -0.00019 -0.00325 -0.00740
Mn2 -0.00123 0.00072 0.00195
Co1 -0.03537 0.01785 -0.06207
Sr1 0.00179 -0.00052 0.00529
Sr2 -0.00135 0.00123 0.00063
Sr3 -0.00643 -0.00185 -0.00979
Sr4 0.00226 0.00126 -0.00869
Sr5 0.00055 0.00121 0.00434
Sr6 -0.00253 -0.00041 0.00250
Eu1 -0.00103 -0.00074 0.00532
Eu2 -0.00066 -0.00011 0.00392
Eu3 0.00050 0.00000 0.00305

Cl3 moved by 0.01500 0.00001 0.00000
Cl1 -0.00002 0.00028 -0.00134
Cl2 -0.00118 -0.00010 0.00029
Cl3 -0.04886 0.00197 0.00341
Cl4 -0.00205 0.00047 -0.00122
Cl5 0.00071 0.00174 -0.00085
Cl6 0.00271 -0.00079 0.00028
Cl7 -0.00002 -0.00016 0.00017
Cl8 0.00061 -0.00113 0.00062
Cl9 0.00047 -0.00054 -0.00146
Cl10 -0.00112 0.00081 0.00064
Cl11 0.00090 -0.00086 -0.00148
Cl12 -0.00174 -0.00004 -0.00075
Cl13 -0.00021 0.00061 -0.00050
Cl14 -0.00130 -0.00102 0.00026
Cl15 -0.00141 -0.00087 0.00185
Cl16 -0.00010 0.00045 -0.00090
Cl17 0.00071 0.00120 0.00023
Cl18 0.00075 0.00005 0.00012
Cl19 0.00175 0.00039 0.00011
Cl20 0.02926 0.00082 -0.00155
Cl21 -0.00024 -0.00075 0.00066
Cl22 0.00057 0.00151 0.00014
Cl23 0.00102 -0.00066 0.00065
Cl24 0.00091 0.00030 -0.00024
Mn1 0.00037 -0.00086 -0.00052
Mn2 -0.00102 -0.00038 0.00191
Co1 0.00189 -0.00126 -0.00045
Sr1 0.00792 0.00203 -0.00670
Sr2 -0.00085 -0.00001 -0.00119
Sr3 -0.00181 0.00170 -0.00028
Sr4 0.00012 -0.00020 -0.00063
Sr5 -0.00041 0.00188 0.00143
Sr6 -0.00241 -0.00128 0.00036
Eu1 0.00347 -0.00248 0.00747
Eu2 0.00360 0.00466 0.00186
Eu3 0.00702 -0.00746 -0.00239

Cl3 moved by -0.01500 -0.00001 0.00000
Cl1 0.00082 -0.00003 -0.00098
Cl2 -0.00117 -0.00010 0.00035
Cl3 0.04961 -0.00167 -0.00480
Cl4 0.00177 0.00015 -0.00145
Cl5 0.00067 0.00173 -0.00104
Cl6 0.00035 -0.00037 -0.00165
Cl7 -0.00007 -0.00022 0.00001
Cl8 0.00059 -0.00112 0.00067
Cl9 0.00027 0.00069 -0.00014
Cl10 0.00052 -0.00148 -0.00012
Cl11 0.00083 -0.00069 -0.00136
Cl12 0.00191 0.00021 -0.00083
Cl13 0.00017 0.00091 -0.00050
Cl14 0.00084 0.00096 0.00075
Cl15 -0.00140 -0.00086 0.00185
Cl16 -0.00010 0.00041 -0.00064
Cl17 -0.00035 0.00010 -0.00136
Cl18 -0.00047 -0.00066 0.00132
Cl19 0.00050 -0.00060 0.00128
Cl20 -0.02982 0.00080 -0.00123
Cl21 -0.00023 -0.00069 0.00068
Cl22 0.00060 0.00147 0.00018
Cl23 -0.00021 0.00060 -0.00007
Cl24 0.00096 0.00024 -0.00038
Mn1 0.00040 -0.00091 -0.00040
Mn2 -0.00126 -0.00056 0.00219
Co1 0.00195 -0.00121 -0.00061
Sr1 -0.00659 -0.00242 0.01037
Sr2 -0.00071 -0.00004 0.00014
Sr3 -0.00194 0.00183 -0.00050
Sr4 0.00018 -0.00051 -0.00023
Sr5 -0.00017 0.00159 0.00016
Sr6 -0.00236 -0.00081 -0.00022
Eu1 -0.00581 0.00083 -0.00330
Eu2 -0.00492 -0.00470 -0.00002
Eu3 -0.00536 0.00715 0.00188

Cl3 moved by 0.00606 0.01372 -0.00006
Cl1 0.00006 -0.00010 -0.00160
Cl2 -0.00121 -0.00014 0.00029
Cl3 -0.01830 -0.04383 0.00187
Cl4 -0.00067 0.00209 0.00462
Cl5 0.00067 0.00168 -0.00093
Cl6 0.00145 -0.00050 -0.00100
Cl7 -0.00017 0.00002 0.00045
Cl8 0.00060 -0.00106 0.00067
Cl9 0.00092 0.00105 -0.00106
Cl10 0.00054 0.01152 -0.00451
Cl11 0.00087 -0.00047 -0.00135
Cl12 -0.00071 0.00051 0.00457
Cl13 -0.00008 0.00055 -0.00083
Cl14 -0.00144 0.01146 -0.00521
Cl15 -0.00142 -0.00085 0.00184
Cl16 -0.00014 0.00050 -0.00076
Cl17 -0.00009 0.00196 -0.00046
Cl18 0.00060 -0.00007 0.00007
Cl19 0.00077 0.00037 0.00081
Cl20 0.01158 -0.00314 -0.00143
Cl21 -0.00021 -0.00079 0.00068
Cl22 0.00063 0.00140 0.00019
Cl23 0.00110 -0.00017 0.00055
Cl24 0.00094 0.00037 -0.00032
Mn1 0.00050 -0.00088 -0.00055
Mn2 -0.00106 -0.00054 0.00226
Co1 0.00193 -0.00125 -0.00055
Sr1 0.00583 0.00467 -0.00451
Sr2 0.00031 -0.00125 0.00004
Sr3 -0.00187 0.00162 -0.00016
Sr4 -0.00030 0.00029 -0.00102
Sr5 -0.00130 0.00064 0.00166
Sr6 -0.00194 -0.00063 -0.00034
Eu1 -0.00034 0.00213 0.00290
Eu2 0.00327 0.00724 0.00224
Eu3 -0.00133 0.00562 0.00090

Cl3 moved by -0.00606 -0.01372 0.00006
Cl1 0.00074 0.00035 -0.00072
Cl2 -0.00115 -0.00006 0.00035
Cl3 0.01814 0.04326 -0.00382
Cl4 0.00039 -0.00145 -0.00718
Cl5 0.00072 0.00179 -0.00096
Cl6 0.00163 -0.00066 -0.00035
Cl7 0.00007 -0.00040 -0.00026
Cl8 0.00059 -0.00119 0.00063
Cl9 -0.00016 -0.00091 -0.00055
Cl10 -0.00108 -0.01243 0.00522
Cl11 0.00085 -0.00108 -0.00149
Cl12 0.00089 -0.00034 -0.00623
Cl13 0.00003 0.00096 -0.00016
Cl14 0.00094 -0.01118 0.00603
Cl15 -0.00140 -0.00089 0.00187
Cl16 -0.00006 0.00036 -0.00077
Cl17 0.00044 -0.00063 -0.00066
Cl18 -0.00031 -0.00054 0.00137
Cl19 0.00147 -0.00056 0.00058
Cl20 -0.01213 0.00472 -0.00132
Cl21 -0.00025 -0.00066 0.00066
Cl22 0.00054 0.00158 0.00013
Cl23 -0.00028 0.00009 0.00003
Cl24 0.00092 0.00016 -0.00029
Mn1 0.00027 -0.00089 -0.00038
Mn2 -0.00121 -0.00039 0.00183
Co1 0.00191 -0.00122 -0.00051
Sr1 -0.00440 -0.00494 0.00803
Sr2 -0.00188 0.00120 -0.00111
Sr3 -0.00188 0.00191 -0.00062
Sr4 0.00059 -0.00099 0.00015
Sr5 0.00071 0.00283 -0.00006
Sr6 -0.00283 -0.00147 0.00048
Eu1 -0.00177 -0.00390 0.00164
Eu2 -0.00410 -0.00667 -0.00017
Eu3 0.00301 -0.00575 -0.00135

Cl3 moved by 0.00283 0.00090 0.01470
Cl1 0.00055 -0.00024 0.00020
Cl2 -0.00089 -0.00028 0.00180
Cl3 -0.00424 -0.00158 -0.05007
Cl4 -0.00022 0.00716 0.00815
Cl5 0.00118 0.00149 0.00071
Cl6 0.00289 -0.00101 0.00174
Cl7 -0.00048 0.00000 0.00188
Cl8 0.00029 -0.00079 0.00163
Cl9 0.00107 0.00000 -0.00292
Cl10 -0.00014 -0.00491 -0.00019
Cl11 0.00060 -0.00026 -0.00025
Cl12 -0.00002 0.00552 0.01009
Cl13 0.00013 0.00044 0.00056
Cl14 -0.00091 -0.00517 -0.00005
Cl15 -0.00190 -0.00111 0.00337
Cl16 -0.00039 0.00033 0.00045
Cl17 -0.00059 0.00062 -0.00279
Cl18 -0.00027 -0.00073 0.00226
Cl19 0.00157 0.00012 0.00045
Cl20 0.00518 0.00051 -0.00756
Cl21 0.00001 -0.00056 0.00172
Cl22 0.00093 0.00177 0.00116
Cl23 0.00001 0.00025 0.00030
Cl24 0.00101 0.00024 0.00094
Mn1 0.00039 -0.00099 -0.00320
Mn2 -0.00085 -0.00062 -0.00062
Co1 0.00183 -0.00148 -0.00298
Sr1 -0.00481 -0.00221 0.01411
Sr2 -0.00029 -0.00092 -0.00152
Sr3 -0.00188 0.00185 -0.00298
Sr4 -0.00055 -0.00025 -0.00354
Sr5 -0.00086 0.00079 0.00007
Sr6 -0.00157 -0.00090 -0.00279
Eu1 0.00274 -0.00254 0.01286
Eu2 0.00149 0.00300 0.00921
Eu3 -0.00100 0.00249 0.00779

Cl3 moved by -0.00283 -0.00090 -0.01470
Cl1 0.00024 0.00049 -0.00254
Cl2 -0.00146 0.00008 -0.00117
Cl3 0.00606 0.00149 0.04906
Cl4 -0.00007 -0.00630 -0.01050
Cl5 0.00020 0.00198 -0.00262
Cl6 0.00015 -0.00015 -0.00313
Cl7 0.00038 -0.00038 -0.00169
Cl8 0.00090 -0.00146 -0.00033
Cl9 -0.00032 0.00015 0.00135
Cl10 -0.00050 0.00415 0.00069
Cl11 0.00113 -0.00130 -0.00260
Cl12 0.00018 -0.00557 -0.01208
Cl13 -0.00017 0.00108 -0.00155
Cl14 0.00043 0.00523 0.00108
Cl15 -0.00091 -0.00063 0.00033
Cl16 0.00019 0.00053 -0.00199
Cl17 0.00095 0.00069 0.00164
Cl18 0.00055 0.00011 -0.00082
Cl19 0.00067 -0.00033 0.00097
Cl20 -0.00579 0.00107 0.00481
Cl21 -0.00048 -0.00088 -0.00039
Cl22 0.00024 0.00121 -0.00084
Cl23 0.00081 -0.00031 0.00026
Cl24 0.00086 0.00030 -0.00157
Mn1 0.00038 -0.00078 0.00228
Mn2 -0.00143 -0.00032 0.00471
Co1 0.00202 -0.00100 0.00192
Sr1 0.00594 0.00177 -0.01040
Sr2 -0.00125 0.00086 0.00050
Sr3 -0.00186 0.00168 0.00221
Sr4 0.00083 -0.00045 0.00268
Sr5 0.00029 0.00270 0.00149
Sr6 -0.00322 -0.00119 0.00294
Eu1 -0.00546 0.00107 -0.00910
Eu2 -0.00292 -0.00321 -0.00745
Eu3 0.00243 -0.00240 -0.00815

Cl4 moved by 0.01500 0.00001 0.00000
Cl1 -0.00103 -0.00020 -0.00153
Cl2 -0.00139 -0.00029 0.00041
Cl3 -0.00153 0.00040 -0.00036
Cl4 -0.04871 0.00434 0.00810
Cl5 0.00069 0.00178 -0.00104
Cl6 0.00153 -0.00063 -0.00080
Cl7 -0.00170 -0.00070 -0.00131
Cl8 0.00069 -0.00123 0.00051
Cl9 0.00140 0.00059 -0.00185
Cl10 0.00028 0.00018 0.00119
Cl11 0.00088 -0.00078 -0.00150
Cl12 0.00013 0.00013 -0.00083
Cl13 -0.00004 0.00074 -0.00059
Cl14 -0.00059 0.00015 0.00035
Cl15 -0.00140 -0.00084 0.00167
Cl16 -0.00008 0.00044 -0.00085
Cl17 -0.00111 0.00103 -0.00010
Cl18 0.00007 -0.00097 0.00011
Cl19 0.00109 -0.00007 0.00072
Cl20 0.00030 0.00021 -0.00097
Cl21 0.00050 -0.00073 0.00104
Cl22 0.00057 0.00148 0.00011
Cl23 0.02997 -0.00020 0.00012
Cl24 0.00163 0.00075 -0.00079
Mn1 0.00027 -0.00107 -0.00012
Mn2 -0.00117 -0.00048 0.00226
Co1 0.00187 -0.00114 -0.00044
Sr1 0.00452 0.00315 0.00214
Sr2 0.00687 -0.00846 -0.00316
Sr3 -0.00182 0.00186 0.00008
Sr4 0.00377 -0.00149 0.00332
Sr5 -0.00018 0.00164 0.00109
Sr6 -0.00239 -0.00103 0.00018
Eu1 -0.00115 -0.00063 0.00212
Eu2 0.00669 0.00220 -0.00846
Eu3 0.00061 -0.00010 -0.00084

Cl4 moved by -0.01500 -0.00001 0.00000
Cl1 0.00184 0.00055 -0.00083
Cl2 -0.00097 0.00009 0.00023
Cl3 0.00229 -0.00013 -0.00092
Cl4 0.04840 -0.00388 -0.01059
Cl5 0.00070 0.00169 -0.00086
Cl6 0.00153 -0.00054 -0.00057
Cl7 0.00163 0.00030 0.00142
Cl8 0.00051 -0.00103 0.00078
Cl9 -0.00064 -0.00045 0.00025
Cl10 -0.00089 -0.00092 -0.00065
Cl11 0.00085 -0.00077 -0.00134
Cl12 0.00003 0.00000 -0.00083
Cl13 -0.00001 0.00078 -0.00041
Cl14 0.00012 -0.00012 0.00062
Cl15 -0.00141 -0.00090 0.00203
Cl16 -0.00012 0.00043 -0.00069
Cl17 0.00147 0.00019 -0.00099
Cl18 0.00022 0.00036 0.00132
Cl19 0.00116 -0.00014 0.00068
Cl20 -0.00089 0.00137 -0.00178
Cl21 -0.00096 -0.00072 0.00030
Cl22 0.00061 0.00150 0.00021
Cl23 -0.02907 0.00009 0.00047
Cl24 0.00024 -0.00020 0.00017
Mn1 0.00048 -0.00071 -0.00080
Mn2 -0.00111 -0.00045 0.00183
Co1 0.00198 -0.00133 -0.00062
Sr1 -0.00313 -0.00369 0.00100
Sr2 -0.00873 0.00889 0.00227
Sr3 -0.00193 0.00167 -0.00085
Sr4 -0.00330 0.00069 -0.00392
Sr5 -0.00040 0.00184 0.00050
Sr6 -0.00239 -0.00106 -0.00003
Eu1 -0.00097 -0.00115 0.00241
Eu2 -0.00796 -0.00244 0.00973
Eu3 0.00081 0.00021 0.00047

Cl4 moved by 0.00606 0.01372 -0.00006
Cl1 -0.00022 0.01120 -0.00704
Cl2 -0.00133 -0.00014 -0.00013
Cl3 -0.00025 0.00194 0.00552
Cl4 -0.01561 -0.04103 0.00539
Cl5 0.00069 0.00166 -0.00086
Cl6 0.00159 -0.00064 -0.00070
Cl7 -0.00156 -0.00066 0.00372
Cl8 0.00065 -0.00082 0.00069
Cl9 0.00109 0.00047 -0.00174
Cl10 -0.00062 0.00094 0.00041
Cl11 0.00087 -0.00074 -0.00145
Cl12 0.00005 0.00038 -0.00056
Cl13 -0.00005 0.00070 -0.00058
Cl14 -0.00051 -0.00024 0.00010
Cl15 -0.00143 -0.00079 0.00183
Cl16 -0.00009 0.00047 -0.00088
Cl17 0.00013 0.01194 -0.00599
Cl18 0.00058 0.00083 0.00066
Cl19 0.00115 0.00001 0.00062
Cl20 0.00041 0.00079 -0.00106
Cl21 -0.00044 -0.00089 0.00038
Cl22 0.00056 0.00144 0.00008
Cl23 0.01207 -0.00413 0.00022
Cl24 0.00067 0.00084 -0.00020
Mn1 0.00109 -0.00068 -0.00086
Mn2 -0.00117 -0.00046 0.00213
Co1 0.00210 -0.00137 -0.00026
Sr1 0.00303 0.00459 0.00176
Sr2 -0.00406 0.00691 0.00078
Sr3 -0.00284 0.00088 0.00051
Sr4 0.00117 0.00265 0.00029
Sr5 -0.00027 0.00158 0.00117
Sr6 -0.00232 -0.00100 0.00012
Eu1 -0.00165 -0.00018 0.00168
Eu2 0.00460 0.00488 -0.00628
Eu3 0.00192 -0.00132 0.00054

Cl4 moved by -0.00606 -0.01372 0.00006
Cl1 0.00104 -0.01120 0.00489
Cl2 -0.00102 -0.00005 0.00077
Cl3 0.00101 -0.00169 -0.00691
Cl4 0.01614 0.04241 -0.00740
Cl5 0.00069 0.00181 -0.00105
Cl6 0.00147 -0.00052 -0.00067
Cl7 0.00146 0.00024 -0.00357
Cl8 0.00054 -0.00143 0.00061
Cl9 -0.00035 -0.00033 0.00015
Cl10 0.00001 -0.00170 0.00013
Cl11 0.00085 -0.00082 -0.00139
Cl12 0.00011 -0.00024 -0.00111
Cl13 0.00001 0.00082 -0.00042
Cl14 0.00005 0.00026 0.00087
Cl15 -0.00138 -0.00094 0.00187
Cl16 -0.00011 0.00040 -0.00066
Cl17 0.00015 -0.01046 0.00470
Cl18 -0.00030 -0.00144 0.00078
Cl19 0.00110 -0.00021 0.00077
Cl20 -0.00101 0.00081 -0.00170
Cl21 -0.00003 -0.00055 0.00095
Cl22 0.00061 0.00154 0.00023
Cl23 -0.01130 0.00406 0.00035
Cl24 0.00120 -0.00032 -0.00041
Mn1 -0.00034 -0.00109 -0.00005
Mn2 -0.00111 -0.00048 0.00197
Co1 0.00175 -0.00110 -0.00080
Sr1 -0.00204 -0.00566 0.00119
Sr2 0.00223 -0.00675 -0.00176
Sr3 -0.00090 0.00266 -0.00130
Sr4 -0.00088 -0.00338 -0.00116
Sr5 -0.00032 0.00190 0.00042
Sr6 -0.00246 -0.00109 0.00004
Eu1 -0.00046 -0.00162 0.00285
Eu2 -0.00596 -0.00525 0.00771
Eu3 -0.00049 0.00143 -0.00088

Cl4 moved by 0.00283 0.00090 0.01470
Cl1 -0.00044 -0.00537 -0.00186
Cl2 -0.00116 -0.00060 0.00159
Cl3 0.00014 0.00650 0.00857
Cl4 -0.00035 0.00097 -0.04905
Cl5 0.00125 0.00142 0.00092
Cl6 0.00160 -0.00055 0.00093
Cl7 -0.00255 0.00412 0.01122
Cl8 0.00024 -0.00015 0.00184
Cl9 -0.00038 -0.00051 0.00121
Cl10 -0.00106 -0.00042 -0.00201
Cl11 0.00062 -0.00059 -0.00028
Cl12 -0.00003 0.00029 0.00099
Cl13 0.00023 0.00078 0.00100
Cl14 -0.00018 -0.00028 0.00170
Cl15 -0.00185 -0.00098 0.00318
Cl16 -0.00041 0.00023 0.00079
Cl17 0.00021 -0.00444 -0.00107
Cl18 0.00071 -0.00033 -0.00129
Cl19 0.00111 -0.00014 0.00195
Cl20 -0.00064 0.00097 -0.00135
Cl21 0.00074 -0.00096 0.00199
Cl22 0.00091 0.00185 0.00116
Cl23 0.00599 -0.00038 -0.00606
Cl24 0.00127 0.00048 -0.00037
Mn1 0.00195 -0.00105 -0.00365
Mn2 -0.00112 -0.00066 -0.00082
Co1 0.00206 -0.00155 -0.00312
Sr1 0.00280 0.00244 0.01000
Sr2 -0.00249 0.00233 0.00757
Sr3 -0.00214 0.00100 -0.00108
Sr4 0.00252 -0.00140 0.00837
Sr5 -0.00041 0.00169 -0.00215
Sr6 -0.00227 -0.00093 -0.00274
Eu1 -0.00184 -0.00082 -0.00104
Eu2 -0.00628 -0.00217 0.01412
Eu3 0.00124 -0.00078 -0.00115

Cl4 moved by -0.00283 -0.00090 -0.01470
Cl1 0.00124 0.00560 -0.00052
Cl2 -0.00120 0.00040 -0.00095
Cl3 0.00063 -0.00646 -0.01017
Cl4 -0.00085 -0.00003 0.04630
Cl5 0.00014 0.00204 -0.00281
Cl6 0.00146 -0.00061 -0.00230
Cl7 0.00240 -0.00437 -0.01072
Cl8 0.00095 -0.00209 -0.00054
Cl9 0.00112 0.00066 -0.00281
Cl10 0.00045 -0.00032 0.00257
Cl11 0.00111 -0.00096 -0.00256
Cl12 0.00019 -0.00016 -0.00265
Cl13 -0.00028 0.00074 -0.00199
Cl14 -0.00028 0.00031 -0.00071
Cl15 -0.00096 -0.00075 0.00052
Cl16 0.00021 0.00063 -0.00233
Cl17 0.00018 0.00576 -0.00001
Cl18 -0.00043 -0.00029 0.00270
Cl19 0.00113 -0.00007 -0.00055
Cl20 0.00005 0.00061 -0.00139
Cl21 -0.00119 -0.00049 -0.00064
Cl22 0.00027 0.00113 -0.00084
Cl23 -0.00516 0.00031 0.00662
Cl24 0.00060 0.00006 -0.00027
Mn1 -0.00116 -0.00072 0.00273
Mn2 -0.00116 -0.00028 0.00491
Co1 0.00179 -0.00093 0.00206
Sr1 -0.00130 -0.00286 -0.00680
Sr2 0.00093 -0.00237 -0.00862
Sr3 -0.00162 0.00253 0.00033
Sr4 -0.00176 0.00044 -0.00857
Sr5 -0.00018 0.00179 0.00372
Sr6 -0.00251 -0.00116 0.00288
Eu1 -0.00026 -0.00098 0.00556
Eu2 0.00526 0.00199 -0.01292
Eu3 0.00016 0.00091 0.00075

Cl5 moved by 0.01500 0.00001 0.00000
Cl1 0.00040 0.00009 -0.00093
Cl2 -0.00127 -0.00248 -0.00258
Cl3 0.00039 0.00008 -0.00017
Cl4 -0.00014 0.00034 -0.00073
Cl5 -0.03957 -0.00274 -0.02101
Cl6 -0.00047 -0.00016 0.00754
Cl7 -0.00098 -0.00035 0.00065
Cl8 -0.00073 -0.00318 0.00018
Cl9 0.00043 0.00040 -0.00006
Cl10 -0.00029 -0.00037 0.00078
Cl11 0.00089 0.00263 -0.00037
Cl12 0.00048 0.00020 -0.00086
Cl13 0.00145 0.00043 -0.00077
Cl14 -0.00022 0.00006 0.00091
Cl15 0.00799 -0.00114 -0.00197
Cl16 0.00009 0.00001 -0.00105
Cl17 0.00019 0.00066 -0.00004
Cl18 0.00017 -0.00007 0.00136
Cl19 0.00090 -0.00034 0.00080
Cl20 -0.00031 0.00076 -0.00089
Cl21 0.00310 0.00303 0.00449
Cl22 0.01286 -0.00224 0.00048
Cl23 0.00041 -0.00005 0.00083
Cl24 0.00128 -0.00011 0.00001
Mn1 0.00894 -0.00190 0.01034
Mn2 0.00503 0.00341 0.00619
Co1 0.00118 0.00054 0.00148
Sr1 0.00086 -0.00016 0.00059
Sr2 -0.00081 0.00001 -0.00159
Sr3 -0.00085 0.00095 -0.00016
Sr4 -0.00073 -0.00047 -0.00130
Sr5 0.00053 0.00105 0.00052
Sr6 0.00073 0.00191 -0.00242
Eu1 -0.00189 -0.00059 0.00098
Eu2 -0.00071 -0.00018 -0.00023
Eu3 0.00067 -0.00004 -0.00101

Cl5 moved by -0.01500 -0.00001 0.00000
Cl1 0.00040 0.00017 -0.00140
Cl2 -0.00112 0.00229 0.00322
Cl3 0.00036 0.00015 -0.00118
Cl4 -0.00013 0.00032 -0.00186
Cl5 0.04031 0.00564 0.01910
Cl6 0.00346 -0.00100 -0.00892
Cl7 0.00086 -0.00004 -0.00044
Cl8 0.00193 0.00084 0.00114
Cl9 0.00032 -0.00026 -0.00154
Cl10 -0.00032 -0.00037 -0.00024
Cl11 0.00082 -0.00417 -0.00246
Cl12 -0.00031 -0.00007 -0.00081
Cl13 -0.00150 0.00109 -0.00021
Cl14 -0.00024 -0.00004 0.00007
Cl15 -0.01078 -0.00051 0.00561
Cl16 -0.00030 0.00085 -0.00049
Cl17 0.00017 0.00065 -0.00108
Cl18 0.00011 -0.00054 0.00007
Cl19 0.00135 0.00013 0.00059
Cl20 -0.00028 0.00083 -0.00186
Cl21 -0.00359 -0.00451 -0.00321
Cl22 -0.01158 0.00504 -0.00012
Cl23 0.00041 -0.00002 -0.00026
Cl24 0.00059 0.00064 -0.00063
Mn1 -0.00847 0.00041 -0.01198
Mn2 -0.00632 -0.00379 -0.00150
Co1 0.00269 -0.00297 -0.00249
Sr1 0.00073 -0.00009 0.00263
Sr2 -0.00075 -0.00006 0.00053
Sr3 -0.00288 0.00257 -0.00060
Sr4 0.00103 -0.00024 0.00044
Sr5 -0.00111 0.00243 0.00106
Sr6 -0.00553 -0.00409 0.00268
Eu1 -0.00022 -0.00120 0.00354
Eu2 -0.00082 -0.00020 0.00197
Eu3 0.00074 0.00016 0.00063

Cl5 moved by 0.00606 0.01372 -0.00006
Cl1 0.00049 0.00026 -0.00097
Cl2 -0.00379 0.00352 0.00415
Cl3 0.00039 0.00004 -0.00070
Cl4 -0.00010 0.00024 -0.00137
Cl5 -0.01949 -0.03501 0.00363
Cl6 0.00045 -0.00249 0.00456
Cl7 0.00008 -0.00034 -0.00111
Cl8 0.00026 0.01095 -0.00425
Cl9 0.00040 0.00024 -0.00070
Cl10 -0.00031 -0.00034 0.00026
Cl11 0.00153 0.00485 0.00112
Cl12 0.00101 0.00046 -0.00183
Cl13 0.00093 0.00023 -0.00012
Cl14 -0.00026 0.00009 0.00055
Cl15 0.00269 0.00014 -0.00054
Cl16 -0.00147 0.00276 -0.00148
Cl17 0.00018 0.00068 -0.00058
Cl18 0.00016 0.00000 0.00074
Cl19 0.00081 -0.00013 0.00022
Cl20 -0.00030 0.00074 -0.00138
Cl21 0.00230 0.00138 0.00368
Cl22 0.00551 0.00038 0.00003
Cl23 0.00039 -0.00009 0.00030
Cl24 0.00096 0.00006 -0.00070
Mn1 -0.00060 0.00386 -0.00421
Mn2 0.00659 0.00766 0.00358
Co1 0.00458 -0.00443 -0.00208
Sr1 0.00078 -0.00010 0.00158
Sr2 -0.00069 -0.00018 -0.00022
Sr3 -0.00263 -0.00003 0.00048
Sr4 -0.00021 0.00034 -0.00104
Sr5 0.00055 0.00090 0.00029
Sr6 0.00033 0.00407 -0.00473
Eu1 -0.00143 -0.00044 0.00196
Eu2 -0.00077 -0.00018 0.00085
Eu3 0.00071 -0.00009 0.00006

Cl5 moved by -0.00606 -0.01372 0.00006
Cl1 0.00031 -0.00001 -0.00135
Cl2 0.00147 -0.00373 -0.00358
Cl3 0.00036 0.00019 -0.00064
Cl4 -0.00018 0.00042 -0.00122
Cl5 0.02023 0.03828 -0.00629
Cl6 0.00259 0.00131 -0.00597
Cl7 -0.00020 -0.00005 0.00133
Cl8 0.00089 -0.01294 0.00537
Cl9 0.00035 -0.00010 -0.00090
Cl10 -0.00030 -0.00041 0.00029
Cl11 0.00022 -0.00632 -0.00392
Cl12 -0.00087 -0.00033 0.00020
Cl13 -0.00097 0.00129 -0.00088
Cl14 -0.00020 -0.00006 0.00043
Cl15 -0.00538 -0.00188 0.00420
Cl16 0.00130 -0.00193 -0.00005
Cl17 0.00018 0.00063 -0.00053
Cl18 0.00013 -0.00061 0.00070
Cl19 0.00145 -0.00008 0.00118
Cl20 -0.00029 0.00085 -0.00136
Cl21 -0.00279 -0.00280 -0.00239
Cl22 -0.00444 0.00261 0.00028
Cl23 0.00043 0.00003 0.00028
Cl24 0.00092 0.00047 0.00008
Mn1 0.00137 -0.00571 0.00336
Mn2 -0.00806 -0.00835 0.00101
Co1 -0.00074 0.00197 0.00106
Sr1 0.00082 -0.00015 0.00163
Sr2 -0.00087 0.00013 -0.00085
Sr3 -0.00111 0.00357 -0.00125
Sr4 0.00051 -0.00105 0.00017
Sr5 -0.00113 0.00259 0.00129
Sr6 -0.00527 -0.00644 0.00533
Eu1 -0.00068 -0.00136 0.00256
Eu2 -0.00076 -0.00020 0.00088
Eu3 0.00070 0.00021 -0.00044

Cl5 moved by 0.00283 0.00090 0.01470
Cl1 0.00057 0.00008 0.00019
Cl2 -0.00356 0.00469 0.00224
Cl3 0.00047 0.00009 0.00105
Cl4 -0.00023 0.00047 0.00065
Cl5 -0.02635 0.01196 -0.07400
Cl6 0.00517 0.00174 0.02151
Cl7 -0.00213 -0.00144 0.00535
Cl8 0.00003 -0.01071 0.00000
Cl9 0.00036 0.00074 0.00116
Cl10 -0.00024 -0.00039 0.00196
Cl11 0.00117 0.00155 -0.00202
Cl12 -0.00055 -0.00018 0.00077
Cl13 -0.00045 0.00102 -0.00049
Cl14 -0.00005 0.00013 0.00181
Cl15 0.00410 -0.00178 -0.00263
Cl16 0.00133 -0.00066 -0.00317
Cl17 0.00023 0.00062 0.00108
Cl18 0.00011 -0.00024 0.00232
Cl19 0.00114 -0.00078 0.00169
Cl20 -0.00039 0.00074 0.00024
Cl21 0.00415 0.00410 0.00474
Cl22 0.00458 -0.00179 -0.00257
Cl23 0.00042 -0.00003 0.00195
Cl24 0.00137 -0.00015 0.00071
Mn1 0.01234 -0.00631 0.02152
Mn2 0.00213 0.00083 0.01289
Co1 0.00106 0.00118 0.00756
Sr1 0.00081 -0.00021 -0.00170
Sr2 -0.00118 0.00022 -0.00424
Sr3 -0.00070 0.00130 -0.00054
Sr4 -0.00009 -0.00094 -0.00337
Sr5 0.00084 -0.00012 0.00019
Sr6 -0.00377 -0.00512 0.01048
Eu1 -0.00267 -0.00041 -0.00156
Eu2 -0.00062 -0.00022 -0.00257
Eu3 0.00060 0.00001 -0.00318

Cl5 moved by -0.00283 -0.00090 -0.01470
Cl1 0.00023 0.00017 -0.00251
Cl2 0.00126 -0.00500 -0.00162
Cl3 0.00028 0.00014 -0.00241
Cl4 -0.00005 0.00018 -0.00326
Cl5 0.02854 -0.00921 0.07277
Cl6 -0.00198 -0.00281 -0.02216
Cl7 0.00208 0.00109 -0.00528
Cl8 0.00117 0.00852 0.00135
Cl9 0.00039 -0.00059 -0.00275
Cl10 -0.00037 -0.00036 -0.00142
Cl11 0.00056 -0.00309 -0.00083
Cl12 0.00071 0.00032 -0.00244
Cl13 0.00040 0.00050 -0.00052
Cl14 -0.00042 -0.00010 -0.00084
Cl15 -0.00697 0.00004 0.00639
Cl16 -0.00154 0.00153 0.00162
Cl17 0.00013 0.00069 -0.00221
Cl18 0.00018 -0.00037 -0.00089
Cl19 0.00110 0.00057 -0.00031
Cl20 -0.00020 0.00084 -0.00299
Cl21 -0.00471 -0.00565 -0.00349
Cl22 -0.00339 0.00479 0.00287
Cl23 0.00040 -0.00004 -0.00138
Cl24 0.00050 0.00068 -0.00132
Mn1 -0.01293 0.00532 -0.02429
Mn2 -0.00374 -0.00145 -0.00853
Co1 0.00282 -0.00370 -0.00867
Sr1 0.00078 -0.00004 0.00492
Sr2 -0.00037 -0.00028 0.00320
Sr3 -0.00306 0.00223 -0.00026
Sr4 0.00039 0.00025 0.00250
Sr5 -0.00141 0.00359 0.00143
Sr6 -0.00122 0.00266 -0.00992
Eu1 0.00053 -0.00138 0.00610
Eu2 -0.00091 -0.00016 0.00432
Eu3 0.00081 0.00010 0.00283

Cl6 moved by 0.01500 0.00001 0.00000
Cl1 0.00041 0.00012 -0.00113
Cl2 -0.00124 0.00000 0.00042
Cl3 0.00156 -0.00051 0.00054
Cl4 -0.00014 0.00040 -0.00123
Cl5 -0.00123 0.00145 0.00314
Cl6 -0.05093 -0.01140 -0.01626
Cl7 -0.00009 -0.00023 0.00023
Cl8 0.00053 -0.00124 0.00066
Cl9 -0.00151 -0.00012 -0.00085
Cl10 -0.00027 -0.00046 0.00021
Cl11 -0.00059 0.00572 -0.00241
Cl12 0.00079 -0.00037 -0.00156
Cl13 0.02762 0.00268 0.00170
Cl14 0.00043 0.00057 0.00018
Cl15 -0.00108 -0.00075 0.00150
Cl16 -0.00063 0.00054 -0.00010
Cl17 0.00014 0.00063 -0.00064
Cl18 0.00013 -0.00032 0.00073
Cl19 -0.00064 -0.00055 0.00056
Cl20 -0.00067 0.00066 -0.00132
Cl21 -0.00017 -0.00071 0.00059
Cl22 0.00228 0.00002 -0.00048
Cl23 0.00041 -0.00002 0.00030
Cl24 0.00095 0.00025 -0.00036
Mn1 -0.00029 -0.00064 -0.00072
Mn2 0.00520 0.00030 -0.00456
Co1 0.00264 -0.00081 -0.00056
Sr1 0.00094 -0.00002 0.00142
Sr2 -0.00080 -0.00005 -0.00054
Sr3 -0.00182 0.00169 -0.00035
Sr4 0.00019 -0.00034 -0.00051
Sr5 0.00199 -0.00154 0.00001
Sr6 0.00555 0.00885 0.00440
Eu1 0.01066 -0.00356 0.01521
Eu2 -0.00090 -0.00044 0.00120
Eu3 0.00057 0.00022 0.00061

Cl6 moved by -0.01500 -0.00001 0.00000
Cl1 0.00039 0.00013 -0.00119
Cl2 -0.00112 -0.00020 0.00022
Cl3 -0.00080 0.00073 -0.00188
Cl4 -0.00013 0.00027 -0.00136
Cl5 0.00270 0.00202 -0.00495
Cl6 0.05344 0.01041 0.01504
Cl7 -0.00001 -0.00016 -0.00004
Cl8 0.00066 -0.00101 0.00064
Cl9 0.00225 0.00021 -0.00081
Cl10 -0.00035 -0.00028 0.00033
Cl11 0.00225 -0.00739 -0.00040
Cl12 -0.00063 0.00049 -0.00009
Cl13 -0.02746 -0.00103 -0.00277
Cl14 -0.00090 -0.00053 0.00080
Cl15 -0.00174 -0.00099 0.00220
Cl16 0.00043 0.00033 -0.00144
Cl17 0.00022 0.00068 -0.00048
Cl18 0.00016 -0.00029 0.00071
Cl19 0.00288 0.00045 0.00079
Cl20 0.00007 0.00093 -0.00143
Cl21 -0.00029 -0.00073 0.00075
Cl22 -0.00109 0.00294 0.00078
Cl23 0.00041 -0.00005 0.00028
Cl24 0.00092 0.00028 -0.00026
Mn1 0.00105 -0.00112 -0.00021
Mn2 -0.00714 -0.00106 0.00810
Co1 0.00120 -0.00165 -0.00048
Sr1 0.00066 -0.00023 0.00179
Sr2 -0.00076 -0.00001 -0.00051
Sr3 -0.00192 0.00184 -0.00042
Sr4 0.00010 -0.00036 -0.00036
Sr5 -0.00270 0.00524 0.00162
Sr6 -0.01060 -0.01143 -0.00448
Eu1 -0.01237 0.00161 -0.01002
Eu2 -0.00064 0.00005 0.00054
Eu3 0.00084 -0.00009 -0.00098

Cl6 moved by 0.00606 0.01372 -0.00006
Cl1 0.00040 0.00016 -0.00113
Cl2 -0.00115 0.00000 0.00040
Cl3 0.00065 0.00004 -0.00058
Cl4 -0.00018 0.00032 -0.00124
Cl5 0.00027 -0.00043 0.00281
Cl6 -0.02893 -0.06039 -0.00220
Cl7 -0.00009 -0.00026 0.00021
Cl8 0.00040 -0.00135 0.00047
Cl9 -0.00009 0.00274 0.00587
Cl10 -0.00022 -0.00011 0.00053
Cl11 0.00372 0.01844 -0.00908
Cl12 0.00088 0.00086 -0.00138
Cl13 0.01275 -0.00072 0.00027
Cl14 -0.00042 0.00060 0.00047
Cl15 -0.00092 -0.00087 0.00138
Cl16 -0.00104 0.00157 -0.00051
Cl17 0.00014 0.00073 -0.00065
Cl18 0.00014 -0.00030 0.00070
Cl19 -0.00054 0.01374 -0.00602
Cl20 -0.00035 0.00048 -0.00160
Cl21 -0.00019 -0.00065 0.00073
Cl22 0.00112 0.00128 0.00072
Cl23 0.00042 -0.00008 0.00027
Cl24 0.00095 0.00023 -0.00039
Mn1 -0.00030 -0.00042 -0.00089
Mn2 0.00354 0.00399 -0.00264
Co1 0.00264 -0.00178 -0.00062
Sr1 0.00089 -0.00018 0.00173
Sr2 -0.00085 -0.00002 -0.00056
Sr3 -0.00186 0.00164 -0.00017
Sr4 0.00016 -0.00034 -0.00049
Sr5 -0.00116 0.00613 0.00068
Sr6 0.00957 0.01487 0.00725
Eu1 0.00063 0.00095 0.00392
Eu2 -0.00030 0.00024 0.00052
Eu3 -0.00067 -0.00110 0.00123

Cl6 moved by -0.00606 -0.01372 0.00006
Cl1 0.00040 0.00010 -0.00119
Cl2 -0.00121 -0.00019 0.00023
Cl3 0.00009 0.00021 -0.00078
Cl4 -0.00009 0.00034 -0.00136
Cl5 0.00116 0.00393 -0.00463
Cl6 0.03299 0.06014 0.00181
Cl7 0.00000 -0.00012 -0.00003
Cl8 0.00079 -0.00090 0.00082
Cl9 0.00080 -0.00262 -0.00740
Cl10 -0.00039 -0.00063 0.00001
Cl11 -0.00195 -0.01963 0.00596
Cl12 -0.00073 -0.00072 -0.00026
Cl13 -0.01270 0.00219 -0.00127
Cl14 -0.00006 -0.00059 0.00051
Cl15 -0.00189 -0.00086 0.00233
Cl16 0.00085 -0.00072 -0.00103
Cl17 0.00023 0.00058 -0.00047
Cl18 0.00015 -0.00031 0.00073
Cl19 0.00283 -0.01429 0.00763
Cl20 -0.00024 0.00111 -0.00115
Cl21 -0.00027 -0.00080 0.00061
Cl22 0.00001 0.00174 -0.00041
Cl23 0.00040 0.00001 0.00030
Cl24 0.00091 0.00031 -0.00023
Mn1 0.00106 -0.00135 -0.00004
Mn2 -0.00562 -0.00490 0.00636
Co1 0.00120 -0.00070 -0.00042
Sr1 0.00071 -0.00007 0.00149
Sr2 -0.00071 -0.00004 -0.00048
Sr3 -0.00189 0.00189 -0.00059
Sr4 0.00013 -0.00036 -0.00037
Sr5 0.00034 -0.00236 0.00095
Sr6 -0.01538 -0.01818 -0.00777
Eu1 -0.00281 -0.00278 0.00055
Eu2 -0.00123 -0.00062 0.00123
Eu3 0.00210 0.00122 -0.00162

Cl6 moved by 0.00283 0.00090 0.01470
Cl1 0.00050 0.00013 0.00042
Cl2 -0.00111 0.00007 0.00137
Cl3 0.00154 -0.00075 0.00185
Cl4 -0.00025 0.00038 0.00035
Cl5 0.00832 0.00367 0.01976
Cl6 -0.02489 -0.00178 -0.06827
Cl7 -0.00052 -0.00032 0.00196
Cl8 0.00034 -0.00159 0.00100
Cl9 0.00077 0.00758 0.00862
Cl10 -0.00020 -0.00022 0.00208
Cl11 0.00027 -0.00874 -0.00226
Cl12 0.00111 -0.00040 -0.00372
Cl13 0.00216 0.00049 -0.00665
Cl14 0.00031 0.00045 0.00034
Cl15 -0.00163 -0.00140 0.00275
Cl16 -0.00036 0.00130 -0.00246
Cl17 0.00013 0.00060 0.00067
Cl18 0.00021 -0.00028 0.00224
Cl19 0.00090 -0.00732 0.00018
Cl20 -0.00042 0.00046 -0.00013
Cl21 0.00048 0.00000 0.00210
Cl22 -0.00036 0.00263 0.00061
Cl23 0.00038 -0.00002 0.00185
Cl24 0.00102 0.00022 0.00128
Mn1 -0.00147 0.00050 -0.00494
Mn2 -0.00397 -0.00114 0.01376
Co1 0.00115 -0.00196 -0.00078
Sr1 0.00092 -0.00009 -0.00156
Sr2 -0.00085 -0.00003 -0.00376
Sr3 -0.00177 0.00182 -0.00283
Sr4 0.00008 -0.00050 -0.00353
Sr5 -0.00023 0.00213 0.00821
Sr6 0.00590 0.00871 0.01155
Eu1 0.01149 -0.00360 0.02114
Eu2 -0.00013 -0.00029 -0.00236
Eu3 0.00018 -0.00069 -0.00084

Cl6 moved by -0.00283 -0.00090 -0.01470
Cl1 0.00030 0.00012 -0.00274
Cl2 -0.00125 -0.00027 -0.00072
Cl3 -0.00077 0.00097 -0.00316
Cl4 -0.00002 0.00028 -0.00295
Cl5 -0.00712 -0.00030 -0.02235
Cl6 0.02678 0.00102 0.06693
Cl7 0.00043 -0.00006 -0.00177
Cl8 0.00085 -0.00065 0.00030
Cl9 -0.00002 -0.00722 -0.00996
Cl10 -0.00042 -0.00052 -0.00153
Cl11 0.00146 0.00717 -0.00052
Cl12 -0.00094 0.00052 0.00203
Cl13 -0.00224 0.00100 0.00567
Cl14 -0.00077 -0.00041 0.00062
Cl15 -0.00120 -0.00034 0.00098
Cl16 0.00016 -0.00044 0.00094
Cl17 0.00023 0.00070 -0.00179
Cl18 0.00008 -0.00033 -0.00080
Cl19 0.00135 0.00708 0.00114
Cl20 -0.00018 0.00112 -0.00262
Cl21 -0.00095 -0.00145 -0.00076
Cl22 0.00154 0.00034 -0.00029
Cl23 0.00044 -0.00004 -0.00127
Cl24 0.00085 0.00031 -0.00189
Mn1 0.00226 -0.00229 0.00403
Mn2 0.00230 0.00044 -0.01033
Co1 0.00270 -0.00051 -0.00031
Sr1 0.00068 -0.00015 0.00476
Sr2 -0.00071 -0.00003 0.00270
Sr3 -0.00198 0.00172 0.00204
Sr4 0.00021 -0.00020 0.00266
Sr5 -0.00034 0.00136 -0.00658
Sr6 -0.01093 -0.01116 -0.01141
Eu1 -0.01263 0.00151 -0.01559
Eu2 -0.00139 -0.00010 0.00410
Eu3 0.00122 0.00081 0.00050

Cl7 moved by 0.01500 0.00001 0.00000
Cl1 0.00008 -0.00068 -0.00137
Cl2 -0.00084 -0.00160 0.00209
Cl3 0.00040 -0.00003 -0.00111
Cl4 -0.00182 -0.00058 -0.00340
Cl5 -0.00023 0.00229 -0.00297
Cl6 0.00149 -0.00062 -0.00116
Cl7 -0.05029 0.01521 0.01672
Cl8 -0.00046 -0.00707 -0.00359
Cl9 0.00037 0.00008 -0.00105
Cl10 0.00024 -0.00054 0.00062
Cl11 0.00082 -0.00080 -0.00174
Cl12 0.00011 0.00005 -0.00112
Cl13 -0.00005 0.00073 -0.00071
Cl14 -0.00025 0.00003 0.00022
Cl15 0.00007 -0.00125 0.00257
Cl16 0.00000 0.00052 -0.00082
Cl17 -0.00003 0.00064 -0.00073
Cl18 -0.00004 -0.00074 0.00037
Cl19 0.00113 -0.00009 0.00044
Cl20 -0.00029 0.00078 -0.00165
Cl21 0.00362 0.00337 0.00118
Cl22 0.00070 0.00132 0.00006
Cl23 0.00100 0.00058 -0.00013
Cl24 0.02840 -0.00128 0.00280
Mn1 0.01060 0.00059 -0.01024
Mn2 -0.00053 -0.00024 0.00212
Co1 0.00004 -0.00052 -0.00087
Sr1 0.00087 0.00017 0.00222
Sr2 0.00340 -0.00104 0.00173
Sr3 -0.00167 -0.00064 -0.00220
Sr4 0.00733 -0.00800 -0.00504
Sr5 -0.00038 0.00180 0.00128
Sr6 -0.00250 -0.00125 0.00067
Eu1 -0.00098 -0.00092 0.00287
Eu2 -0.00107 -0.00042 0.00169
Eu3 0.00075 0.00014 0.00026

Cl7 moved by -0.01500 -0.00001 0.00000
Cl1 0.00072 0.00094 -0.00096
Cl2 -0.00152 0.00142 -0.00146
Cl3 0.00035 0.00026 -0.00024
Cl4 0.00152 0.00127 0.00088
Cl5 0.00162 0.00119 0.00105
Cl6 0.00157 -0.00055 -0.00021
Cl7 0.05087 -0.01527 -0.01708
Cl8 0.00173 0.00476 0.00484
Cl9 0.00037 0.00006 -0.00055
Cl10 -0.00085 -0.00021 -0.00007
Cl11 0.00090 -0.00075 -0.00110
Cl12 0.00005 0.00009 -0.00054
Cl13 0.00001 0.00079 -0.00028
Cl14 -0.00022 0.00000 0.00076
Cl15 -0.00287 -0.00049 0.00115
Cl16 -0.00020 0.00034 -0.00072
Cl17 0.00039 0.00067 -0.00039
Cl18 0.00034 0.00007 0.00107
Cl19 0.00112 -0.00012 0.00095
Cl20 -0.00030 0.00081 -0.00110
Cl21 -0.00412 -0.00488 0.00018
Cl22 0.00047 0.00165 0.00026
Cl23 -0.00018 -0.00065 0.00069
Cl24 -0.02672 0.00195 -0.00351
Mn1 -0.01075 -0.00241 0.01031
Mn2 -0.00174 -0.00069 0.00196
Co1 0.00380 -0.00194 -0.00018
Sr1 0.00072 -0.00042 0.00101
Sr2 -0.00510 0.00108 -0.00298
Sr3 -0.00196 0.00426 0.00145
Sr4 -0.00663 0.00680 0.00397
Sr5 -0.00021 0.00167 0.00030
Sr6 -0.00228 -0.00085 -0.00053
Eu1 -0.00113 -0.00087 0.00166
Eu2 -0.00045 0.00005 0.00005
Eu3 0.00066 -0.00003 -0.00062

Cl7 moved by 0.00606 0.01372 -0.00006
Cl1 0.00062 0.00109 -0.00097
Cl2 -0.00145 0.00516 -0.00266
Cl3 0.00041 0.00026 -0.00070
Cl4 -0.00126 -0.00028 0.00186
Cl5 0.00018 0.00188 -0.00294
Cl6 0.00149 -0.00065 -0.00099
Cl7 -0.00673 -0.03041 -0.00073
Cl8 -0.00409 0.00688 0.00944
Cl9 0.00034 0.00001 -0.00085
Cl10 -0.00049 -0.00029 -0.00006
Cl11 0.00097 -0.00085 -0.00124
Cl12 0.00009 0.00010 -0.00091
Cl13 -0.00001 0.00071 -0.00053
Cl14 -0.00022 -0.00003 0.00042
Cl15 -0.00051 -0.00142 0.00248
Cl16 -0.00036 0.00069 -0.00069
Cl17 0.00023 0.00049 -0.00094
Cl18 -0.00031 0.00664 -0.00230
Cl19 0.00113 -0.00007 0.00063
Cl20 -0.00030 0.00087 -0.00144
Cl21 0.00315 0.00345 -0.00009
Cl22 0.00060 0.00168 0.00006
Cl23 0.00023 0.00013 0.00047
Cl24 0.01051 -0.00261 0.00056
Mn1 0.00437 0.00405 -0.00515
Mn2 -0.00059 0.00008 0.00204
Co1 0.00337 -0.00340 0.00035
Sr1 0.00007 -0.00087 0.00209
Sr2 0.00060 0.00263 0.00005
Sr3 -0.00433 -0.00093 -0.00209
Sr4 -0.00404 0.00540 0.00026
Sr5 -0.00029 0.00182 0.00083
Sr6 -0.00253 -0.00143 0.00049
Eu1 -0.00102 -0.00091 0.00243
Eu2 -0.00057 0.00015 0.00073
Eu3 0.00075 0.00000 0.00010

Cl7 moved by -0.00606 -0.01372 0.00006
Cl1 0.00019 -0.00084 -0.00136
Cl2 -0.00085 -0.00544 0.00338
Cl3 0.00034 -0.00002 -0.00065
Cl4 0.00099 0.00096 -0.00443
Cl5 0.00121 0.00160 0.00103
Cl6 0.00158 -0.00051 -0.00037
Cl7 0.00637 0.02958 0.00048
Cl8 0.00521 -0.00909 -0.00801
Cl9 0.00041 0.00013 -0.00074
Cl10 -0.00012 -0.00046 0.00062
Cl11 0.00076 -0.00071 -0.00160
Cl12 0.00007 0.00003 -0.00075
Cl13 -0.00004 0.00081 -0.00046
Cl14 -0.00024 0.00006 0.00056
Cl15 -0.00229 -0.00032 0.00123
Cl16 0.00016 0.00017 -0.00084
Cl17 0.00013 0.00081 -0.00019
Cl18 0.00058 -0.00710 0.00365
Cl19 0.00112 -0.00014 0.00077
Cl20 -0.00029 0.00072 -0.00131
Cl21 -0.00370 -0.00493 0.00147
Cl22 0.00058 0.00130 0.00026
Cl23 0.00059 -0.00018 0.00010
Cl24 -0.00850 0.00313 -0.00117
Mn1 -0.00375 -0.00572 0.00441
Mn2 -0.00168 -0.00102 0.00206
Co1 0.00047 0.00092 -0.00142
Sr1 0.00151 0.00061 0.00114
Sr2 -0.00215 -0.00267 -0.00109
Sr3 0.00078 0.00480 0.00139
Sr4 0.00450 -0.00616 -0.00116
Sr5 -0.00030 0.00166 0.00075
Sr6 -0.00225 -0.00067 -0.00035
Eu1 -0.00109 -0.00088 0.00210
Eu2 -0.00096 -0.00053 0.00101
Eu3 0.00066 0.00012 -0.00047

Cl7 moved by 0.00283 0.00090 0.01470
Cl1 0.00087 0.00032 -0.00291
Cl2 -0.00138 -0.00227 -0.00058
Cl3 0.00046 0.00045 0.00100
Cl4 -0.00180 0.00462 0.00936
Cl5 0.00104 0.00030 0.00394
Cl6 0.00165 -0.00051 0.00106
Cl7 0.00837 -0.00811 -0.04510
Cl8 -0.00298 0.01245 0.01016
Cl9 0.00033 0.00012 0.00062
Cl10 0.00049 -0.00086 0.00206
Cl11 0.00074 -0.00064 -0.00040
Cl12 -0.00001 0.00010 0.00060
Cl13 0.00016 0.00079 0.00084
Cl14 -0.00014 0.00001 0.00186
Cl15 -0.00084 -0.00044 0.00206
Cl16 -0.00052 0.00034 0.00057
Cl17 0.00012 0.00022 0.00060
Cl18 -0.00059 -0.00338 -0.00024
Cl19 0.00103 -0.00014 0.00212
Cl20 -0.00045 0.00083 -0.00024
Cl21 -0.00200 -0.00227 -0.00166
Cl22 0.00087 0.00187 0.00071
Cl23 0.00087 0.00024 0.00028
Cl24 0.00380 -0.00038 -0.00627
Mn1 -0.00528 -0.00177 0.01231
Mn2 -0.00188 -0.00085 -0.00055
Co1 0.00363 -0.00320 -0.00183
Sr1 0.00031 -0.00116 0.00076
Sr2 -0.00017 -0.00026 0.00548
Sr3 -0.00229 0.00193 0.00670
Sr4 -0.00177 0.00143 0.00712
Sr5 -0.00025 0.00162 -0.00196
Sr6 -0.00208 -0.00062 -0.00261
Eu1 -0.00125 -0.00090 -0.00062
Eu2 0.00010 0.00007 -0.00232
Eu3 0.00083 0.00006 -0.00289

Cl7 moved by -0.00283 -0.00090 -0.01470
Cl1 -0.00007 -0.00006 0.00061
Cl2 -0.00099 0.00206 0.00120
Cl3 0.00029 -0.00022 -0.00236
Cl4 0.00158 -0.00410 -0.01227
Cl5 0.00034 0.00314 -0.00576
Cl6 0.00141 -0.00065 -0.00242
Cl7 -0.00752 0.00728 0.04547
Cl8 0.00407 -0.01441 -0.00869
Cl9 0.00042 0.00003 -0.00223
Cl10 -0.00112 0.00012 -0.00153
Cl11 0.00099 -0.00092 -0.00245
Cl12 0.00017 0.00003 -0.00226
Cl13 -0.00021 0.00073 -0.00184
Cl14 -0.00033 0.00002 -0.00089
Cl15 -0.00195 -0.00129 0.00165
Cl16 0.00032 0.00052 -0.00212
Cl17 0.00024 0.00110 -0.00172
Cl18 0.00088 0.00279 0.00170
Cl19 0.00122 -0.00007 -0.00073
Cl20 -0.00014 0.00076 -0.00251
Cl21 0.00154 0.00085 0.00298
Cl22 0.00031 0.00111 -0.00040
Cl23 -0.00006 -0.00032 0.00031
Cl24 -0.00195 0.00089 0.00571
Mn1 0.00547 -0.00003 -0.01286
Mn2 -0.00040 -0.00009 0.00466
Co1 0.00023 0.00072 0.00079
Sr1 0.00130 0.00092 0.00244
Sr2 -0.00173 0.00046 -0.00712
Sr3 -0.00143 0.00168 -0.00746
Sr4 0.00206 -0.00214 -0.00798
Sr5 -0.00033 0.00186 0.00355
Sr6 -0.00269 -0.00148 0.00277
Eu1 -0.00086 -0.00089 0.00516
Eu2 -0.00164 -0.00045 0.00408
Eu3 0.00058 0.00005 0.00253

Cl8 moved by 0.01500 0.00001 0.00000
Cl1 0.00118 0.00063 -0.00203
Cl2 0.00677 -0.00944 0.00562
Cl3 0.00039 0.00012 -0.00099
Cl4 -0.00005 0.00035 -0.00168
Cl5 -0.00065 0.00201 -0.00132
Cl6 0.00147 -0.00077 -0.00092
Cl7 -0.00119 -0.00479 -0.00299
Cl8 -0.06184 0.02959 0.03041
Cl9 0.00034 0.00007 -0.00109
Cl10 -0.00031 -0.00040 -0.00003
Cl11 0.00162 -0.00064 0.00294
Cl12 0.00004 0.00019 -0.00106
Cl13 0.00010 0.00080 -0.00077
Cl14 -0.00026 0.00002 0.00017
Cl15 0.01080 -0.00097 0.00017
Cl16 0.00199 -0.00108 -0.00463
Cl17 0.00016 0.00060 -0.00094
Cl18 -0.00025 -0.00005 -0.00026
Cl19 0.00119 -0.00020 0.00005
Cl20 -0.00028 0.00078 -0.00170
Cl21 0.00087 0.00373 0.00034
Cl22 -0.00051 0.00188 0.00017
Cl23 0.00031 0.00011 0.00016
Cl24 0.00262 0.00040 0.00095
Mn1 0.00469 0.00193 -0.00171
Mn2 -0.00173 0.00046 0.00227
Co1 0.02627 -0.02903 -0.01945
Sr1 0.00075 -0.00023 0.00242
Sr2 -0.00037 0.00023 -0.00017
Sr3 0.00895 0.00465 -0.00958
Sr4 0.00076 -0.00040 -0.00134
Sr5 0.00050 0.00149 0.00168
Sr6 -0.00315 -0.00104 0.00047
Eu1 -0.00102 -0.00083 0.00288
Eu2 -0.00080 -0.00016 0.00147
Eu3 0.00063 0.00002 0.00049

Cl8 moved by -0.01500 -0.00001 0.00000
Cl1 -0.00036 -0.00036 -0.00032
Cl2 -0.00916 0.00945 -0.00500
Cl3 0.00036 0.00012 -0.00037
Cl4 -0.00022 0.00031 -0.00092
Cl5 0.00202 0.00151 -0.00062
Cl6 0.00160 -0.00040 -0.00045
Cl7 0.00100 0.00442 0.00320
Cl8 0.06269 -0.03283 -0.02903
Cl9 0.00040 0.00007 -0.00052
Cl10 -0.00030 -0.00035 0.00057
Cl11 0.00008 -0.00091 -0.00575
Cl12 0.00012 -0.00006 -0.00060
Cl13 -0.00014 0.00072 -0.00023
Cl14 -0.00021 0.00001 0.00080
Cl15 -0.01366 -0.00091 0.00362
Cl16 -0.00219 0.00195 0.00312
Cl17 0.00020 0.00070 -0.00019
Cl18 0.00053 -0.00055 0.00169
Cl19 0.00106 0.00000 0.00133
Cl20 -0.00031 0.00081 -0.00106
Cl21 -0.00135 -0.00514 0.00099
Cl22 0.00168 0.00106 0.00012
Cl23 0.00051 -0.00017 0.00041
Cl24 -0.00074 0.00012 -0.00158
Mn1 -0.00403 -0.00408 0.00072
Mn2 -0.00053 -0.00138 0.00178
Co1 -0.02256 0.02761 0.01902
Sr1 0.00085 -0.00002 0.00081
Sr2 -0.00120 -0.00028 -0.00087
Sr3 -0.01191 -0.00095 0.00817
Sr4 -0.00047 -0.00030 0.00047
Sr5 -0.00108 0.00199 -0.00008
Sr6 -0.00163 -0.00105 -0.00031
Eu1 -0.00109 -0.00096 0.00166
Eu2 -0.00073 -0.00022 0.00028
Eu3 0.00078 0.00010 -0.00084

Cl8 moved by 0.00606 0.01372 -0.00006
Cl1 0.00083 0.00015 -0.00197
Cl2 -0.00753 0.00298 -0.00227
Cl3 0.00038 0.00018 -0.00050
Cl4 -0.00019 0.00068 -0.00056
Cl5 -0.00164 0.01440 -0.01036
Cl6 0.00140 -0.00084 -0.00118
Cl7 -0.00583 0.00829 0.01162
Cl8 0.00463 -0.07924 -0.01668
Cl9 0.00037 0.00000 -0.00065
Cl10 -0.00027 -0.00048 0.00041
Cl11 0.00174 -0.00253 0.00150
Cl12 0.00017 0.00018 -0.00069
Cl13 0.00017 0.00103 -0.00024
Cl14 -0.00023 -0.00002 0.00068
Cl15 0.00679 -0.00052 -0.00127
Cl16 -0.00076 -0.00009 -0.00004
Cl17 0.00017 0.00053 -0.00046
Cl18 -0.00005 -0.00051 -0.00012
Cl19 0.00108 0.00002 0.00093
Cl20 -0.00031 0.00083 -0.00123
Cl21 0.00318 0.00933 -0.00167
Cl22 -0.00024 0.00581 0.00268
Cl23 0.00040 0.00023 0.00049
Cl24 0.00292 0.00069 0.00147
Mn1 0.00349 0.00142 -0.00017
Mn2 0.00042 -0.00066 0.00479
Co1 -0.01327 0.03410 0.01696
Sr1 0.00073 -0.00043 0.00172
Sr2 -0.00106 0.00101 -0.00189
Sr3 0.00608 0.00802 -0.00480
Sr4 0.00131 -0.00309 0.00088
Sr5 -0.00023 0.00214 0.00021
Sr6 -0.00374 -0.00257 0.00049
Eu1 -0.00095 -0.00097 0.00204
Eu2 -0.00069 -0.00011 0.00041
Eu3 0.00072 0.00005 -0.00052

Cl8 moved by -0.00606 -0.01372 0.00006
Cl1 -0.00003 0.00010 -0.00035
Cl2 0.00518 -0.00326 0.00295
Cl3 0.00037 0.00005 -0.00086
Cl4 -0.00008 -0.00003 -0.00205
Cl5 0.00311 -0.01127 0.00872
Cl6 0.00166 -0.00032 -0.00017
Cl7 0.00586 -0.00876 -0.01166
Cl8 -0.00199 0.07772 0.01778
Cl9 0.00037 0.00014 -0.00095
Cl10 -0.00034 -0.00027 0.00013
Cl11 -0.00004 0.00096 -0.00438
Cl12 -0.00001 -0.00005 -0.00098
Cl13 -0.00021 0.00049 -0.00075
Cl14 -0.00024 0.00005 0.00030
Cl15 -0.00979 -0.00120 0.00503
Cl16 0.00060 0.00093 -0.00155
Cl17 0.00020 0.00078 -0.00067
Cl18 0.00034 -0.00011 0.00156
Cl19 0.00116 -0.00023 0.00046
Cl20 -0.00028 0.00076 -0.00152
Cl21 -0.00356 -0.01057 0.00293
Cl22 0.00139 -0.00281 -0.00235
Cl23 0.00042 -0.00030 0.00008
Cl24 -0.00109 -0.00015 -0.00214
Mn1 -0.00344 -0.00450 -0.00111
Mn2 -0.00269 -0.00031 -0.00071
Co1 0.01603 -0.03564 -0.01717
Sr1 0.00087 0.00019 0.00150
Sr2 -0.00050 -0.00108 0.00085
Sr3 -0.00956 -0.00455 0.00381
Sr4 -0.00101 0.00243 -0.00175
Sr5 -0.00035 0.00133 0.00139
Sr6 -0.00103 0.00050 -0.00035
Eu1 -0.00116 -0.00081 0.00249
Eu2 -0.00084 -0.00027 0.00134
Eu3 0.00069 0.00006 0.00016

Cl8 moved by 0.00283 0.00090 0.01470
Cl1 0.00032 -0.00010 -0.00071
Cl2 0.00127 -0.00394 -0.00317
Cl3 0.00035 0.00016 0.00027
Cl4 -0.00026 0.00046 -0.00011
Cl5 -0.00015 -0.00234 -0.00194
Cl6 0.00152 -0.00082 -0.00040
Cl7 -0.00470 0.01070 0.00978
Cl8 0.01991 -0.03294 -0.04618
Cl9 0.00037 0.00002 0.00011
Cl10 -0.00028 -0.00040 0.00118
Cl11 0.00523 -0.00099 0.00856
Cl12 0.00000 0.00033 0.00013
Cl13 0.00009 0.00071 0.00005
Cl14 -0.00019 -0.00002 0.00140
Cl15 0.00084 -0.00113 -0.00140
Cl16 -0.00320 0.00192 0.00188
Cl17 0.00022 0.00067 0.00043
Cl18 -0.00034 -0.00080 0.00233
Cl19 0.00107 0.00005 0.00180
Cl20 -0.00034 0.00082 -0.00047
Cl21 -0.00034 -0.00097 -0.00084
Cl22 0.00033 0.00455 0.00051
Cl23 0.00045 -0.00004 0.00111
Cl24 0.00195 0.00120 0.00053
Mn1 0.00094 0.00102 0.00480
Mn2 -0.00148 0.00042 0.00371
Co1 -0.01223 0.02255 0.01816
Sr1 0.00093 -0.00012 -0.00030
Sr2 -0.00122 -0.00007 -0.00293
Sr3 -0.00818 0.00188 0.00657
Sr4 0.00060 -0.00109 -0.00029
Sr5 0.00008 0.00217 -0.00149
Sr6 -0.00258 -0.00272 -0.00049
Eu1 -0.00106 -0.00103 0.00058
Eu2 -0.00069 -0.00019 -0.00104
Eu3 0.00072 0.00008 -0.00213

Cl8 moved by -0.00283 -0.00090 -0.01470
Cl1 0.00047 0.00035 -0.00161
Cl2 -0.00360 0.00373 0.00386
Cl3 0.00040 0.00008 -0.00162
Cl4 -0.00002 0.00020 -0.00250
Cl5 0.00152 0.00580 -0.00001
Cl6 0.00154 -0.00035 -0.00097
Cl7 0.00471 -0.01138 -0.00981
Cl8 -0.01865 0.03041 0.04738
Cl9 0.00037 0.00012 -0.00171
Cl10 -0.00033 -0.00035 -0.00063
Cl11 -0.00334 -0.00054 -0.01104
Cl12 0.00016 -0.00019 -0.00179
Cl13 -0.00014 0.00081 -0.00105
Cl14 -0.00028 0.00005 -0.00042
Cl15 -0.00363 -0.00059 0.00509
Cl16 0.00296 -0.00104 -0.00340
Cl17 0.00014 0.00064 -0.00155
Cl18 0.00064 0.00019 -0.00093
Cl19 0.00118 -0.00025 -0.00041
Cl20 -0.00025 0.00077 -0.00229
Cl21 -0.00013 -0.00050 0.00219
Cl22 0.00084 -0.00153 -0.00019
Cl23 0.00036 -0.00003 -0.00053
Cl24 -0.00010 -0.00068 -0.00116
Mn1 -0.00019 -0.00287 -0.00571
Mn2 -0.00078 -0.00136 0.00042
Co1 0.01562 -0.02441 -0.01929
Sr1 0.00066 -0.00013 0.00352
Sr2 -0.00034 0.00001 0.00188
Sr3 0.00458 0.00166 -0.00736
Sr4 -0.00032 0.00039 -0.00059
Sr5 -0.00066 0.00131 0.00308
Sr6 -0.00221 0.00061 0.00066
Eu1 -0.00105 -0.00076 0.00395
Eu2 -0.00084 -0.00019 0.00279
Eu3 0.00069 0.00004 0.00177

Cl9 moved by 0.01500 0.00001 0.00000
Cl1 0.00045 0.00020 -0.00107
Cl2 -0.00118 -0.00011 0.00038
Cl3 0.00047 0.00067 -0.00002
Cl4 0.00088 0.00066 -0.00228
Cl5 0.00075 0.00174 -0.00097
Cl6 -0.00034 -0.00021 0.00010
Cl7 -0.00005 -0.00023 0.00005
Cl8 0.00057 -0.00112 0.00065
Cl9 -0.04936 -0.00383 -0.00630
Cl10 -0.00223 -0.00026 0.00016
Cl11 0.00049 -0.00088 -0.00144
Cl12 -0.00030 -0.00162 -0.00125
Cl13 0.00056 0.00123 -0.00088
Cl14 0.02910 0.00026 0.00051
Cl15 -0.00140 -0.00084 0.00184
Cl16 0.00037 -0.00016 0.00000
Cl17 0.00078 0.00015 -0.00003
Cl18 0.00012 -0.00029 0.00083
Cl19 0.00184 -0.00055 -0.00018
Cl20 -0.00093 0.00230 -0.00119
Cl21 -0.00023 -0.00071 0.00068
Cl22 0.00048 0.00146 0.00009
Cl23 0.00025 0.00009 0.00035
Cl24 0.00093 0.00026 -0.00028
Mn1 0.00037 -0.00089 -0.00046
Mn2 -0.00100 -0.00036 0.00220
Co1 0.00213 -0.00117 -0.00066
Sr1 0.00067 -0.00022 0.00093
Sr2 -0.00081 0.00018 -0.00084
Sr3 -0.00188 0.00178 -0.00046
Sr4 0.00026 -0.00044 -0.00038
Sr5 0.00558 0.00024 0.00774
Sr6 -0.00260 -0.00117 0.00074
Eu1 0.00379 -0.00684 0.00120
Eu2 0.00287 0.00072 -0.00288
Eu3 0.00863 0.00996 0.00313

Cl9 moved by -0.01500 -0.00001 0.00000
Cl1 0.00035 0.00005 -0.00126
Cl2 -0.00118 -0.00009 0.00026
Cl3 0.00028 -0.00044 -0.00133
Cl4 -0.00116 0.00000 -0.00031
Cl5 0.00064 0.00173 -0.00092
Cl6 0.00342 -0.00091 -0.00140
Cl7 -0.00005 -0.00015 0.00013
Cl8 0.00062 -0.00113 0.00065
Cl9 0.05007 0.00386 0.00470
Cl10 0.00162 -0.00052 0.00031
Cl11 0.00124 -0.00068 -0.00140
Cl12 0.00048 0.00168 -0.00038
Cl13 -0.00060 0.00028 -0.00012
Cl14 -0.02961 -0.00029 0.00049
Cl15 -0.00141 -0.00090 0.00186
Cl16 -0.00058 0.00103 -0.00155
Cl17 -0.00042 0.00117 -0.00109
Cl18 0.00017 -0.00032 0.00060
Cl19 0.00041 0.00035 0.00157
Cl20 0.00035 -0.00064 -0.00159
Cl21 -0.00024 -0.00073 0.00066
Cl22 0.00069 0.00152 0.00022
Cl23 0.00057 -0.00016 0.00023
Cl24 0.00094 0.00028 -0.00034
Mn1 0.00040 -0.00088 -0.00046
Mn2 -0.00127 -0.00057 0.00189
Co1 0.00171 -0.00130 -0.00039
Sr1 0.00092 -0.00002 0.00229
Sr2 -0.00074 -0.00024 -0.00021
Sr3 -0.00186 0.00175 -0.00031
Sr4 0.00004 -0.00026 -0.00048
Sr5 -0.00640 0.00335 -0.00655
Sr6 -0.00218 -0.00093 -0.00060
Eu1 -0.00570 0.00469 0.00323
Eu2 -0.00460 -0.00121 0.00492
Eu3 -0.00694 -0.00934 -0.00332

Cl9 moved by 0.00606 0.01372 -0.00006
Cl1 0.00036 0.00045 -0.00092
Cl2 -0.00117 -0.00007 0.00034
Cl3 -0.00015 0.00157 -0.00044
Cl4 0.00075 0.00065 -0.00235
Cl5 0.00101 0.00178 -0.00041
Cl6 0.00063 0.00232 0.00631
Cl7 -0.00004 -0.00027 0.00011
Cl8 0.00058 -0.00119 0.00061
Cl9 -0.02377 -0.04846 -0.00708
Cl10 -0.00091 0.00025 0.00571
Cl11 0.00091 -0.00130 -0.00176
Cl12 -0.00156 0.01015 -0.00530
Cl13 -0.00032 0.00086 -0.00049
Cl14 0.01176 -0.00372 0.00044
Cl15 -0.00141 -0.00092 0.00189
Cl16 0.00000 0.00043 -0.00090
Cl17 0.00098 0.00053 0.00000
Cl18 0.00015 -0.00020 0.00081
Cl19 0.00194 0.00070 -0.00002
Cl20 0.00063 0.01229 -0.00592
Cl21 -0.00021 -0.00067 0.00071
Cl22 0.00043 0.00169 0.00011
Cl23 0.00023 -0.00019 0.00003
Cl24 0.00092 0.00021 -0.00025
Mn1 0.00026 -0.00079 -0.00065
Mn2 -0.00038 0.00026 0.00122
Co1 0.00188 -0.00130 -0.00041
Sr1 0.00166 -0.00131 0.00188
Sr2 -0.00123 0.00064 -0.00121
Sr3 -0.00185 0.00180 -0.00050
Sr4 0.00017 -0.00053 -0.00027
Sr5 0.00050 0.00478 0.00150
Sr6 -0.00353 -0.00226 0.00119
Eu1 -0.00171 0.00273 0.00278
Eu2 0.00140 0.00354 -0.00138
Eu3 0.01104 0.01554 0.00461

Cl9 moved by -0.00606 -0.01372 0.00006
Cl1 0.00044 -0.00020 -0.00140
Cl2 -0.00118 -0.00013 0.00031
Cl3 0.00089 -0.00133 -0.00092
Cl4 -0.00103 0.00001 -0.00024
Cl5 0.00037 0.00169 -0.00149
Cl6 0.00247 -0.00346 -0.00775
Cl7 -0.00006 -0.00012 0.00007
Cl8 0.00061 -0.00105 0.00069
Cl9 0.02335 0.04759 0.00477
Cl10 0.00029 -0.00103 -0.00516
Cl11 0.00081 -0.00026 -0.00108
Cl12 0.00168 -0.00984 0.00352
Cl13 0.00029 0.00067 -0.00050
Cl14 -0.01226 0.00379 0.00053
Cl15 -0.00141 -0.00082 0.00181
Cl16 -0.00020 0.00042 -0.00062
Cl17 -0.00061 0.00075 -0.00111
Cl18 0.00014 -0.00041 0.00062
Cl19 0.00032 -0.00091 0.00139
Cl20 -0.00115 -0.01086 0.00332
Cl21 -0.00026 -0.00078 0.00063
Cl22 0.00075 0.00129 0.00020
Cl23 0.00059 0.00013 0.00054
Cl24 0.00095 0.00033 -0.00036
Mn1 0.00050 -0.00098 -0.00028
Mn2 -0.00189 -0.00121 0.00286
Co1 0.00196 -0.00117 -0.00066
Sr1 -0.00008 0.00106 0.00132
Sr2 -0.00033 -0.00069 0.00015
Sr3 -0.00189 0.00173 -0.00028
Sr4 0.00012 -0.00018 -0.00060
Sr5 -0.00107 -0.00128 0.00011
Sr6 -0.00126 0.00016 -0.00103
Eu1 -0.00015 -0.00479 0.00169
Eu2 -0.00308 -0.00398 0.00338
Eu3 -0.00861 -0.01415 -0.00444

Cl9 moved by 0.00283 0.00090 0.01470
Cl1 0.00040 0.00046 0.00062
Cl2 -0.00090 -0.00029 0.00184
Cl3 -0.00029 0.00031 -0.00257
Cl4 -0.00094 -0.00014 0.00072
Cl5 0.00145 0.00153 0.00091
Cl6 0.00114 0.00672 0.00863
Cl7 -0.00029 -0.00014 0.00155
Cl8 0.00031 -0.00084 0.00159
Cl9 -0.01414 -0.00810 -0.04869
Cl10 -0.00064 0.00575 0.01137
Cl11 0.00036 -0.00100 -0.00028
Cl12 -0.00028 -0.00434 -0.00135
Cl13 0.00048 0.00125 -0.00062
Cl14 0.00553 -0.00023 -0.00562
Cl15 -0.00190 -0.00107 0.00331
Cl16 0.00023 -0.00044 0.00118
Cl17 -0.00007 0.00073 -0.00059
Cl18 0.00027 -0.00027 0.00191
Cl19 0.00215 -0.00038 -0.00198
Cl20 0.00007 -0.00319 -0.00194
Cl21 0.00002 -0.00055 0.00172
Cl22 0.00067 0.00175 0.00090
Cl23 0.00033 -0.00036 0.00137
Cl24 0.00095 0.00026 0.00117
Mn1 0.00016 -0.00096 -0.00322
Mn2 0.00001 -0.00043 -0.00094
Co1 0.00200 -0.00132 -0.00296
Sr1 0.00130 -0.00109 0.00068
Sr2 -0.00152 0.00014 -0.00375
Sr3 -0.00178 0.00186 -0.00301
Sr4 0.00004 -0.00043 -0.00321
Sr5 0.00584 -0.00015 0.01391
Sr6 -0.00280 -0.00175 -0.00046
Eu1 -0.00172 0.00066 0.01011
Eu2 -0.00238 -0.00088 0.00850
Eu3 0.00593 0.00696 0.00919

Cl9 moved by -0.00283 -0.00090 -0.01470
Cl1 0.00039 -0.00020 -0.00294
Cl2 -0.00146 0.00009 -0.00121
Cl3 0.00104 -0.00007 0.00121
Cl4 0.00067 0.00080 -0.00331
Cl5 -0.00006 0.00194 -0.00281
Cl6 0.00192 -0.00810 -0.01025
Cl7 0.00020 -0.00024 -0.00137
Cl8 0.00088 -0.00141 -0.00030
Cl9 0.01585 0.00784 0.04758
Cl10 -0.00001 -0.00630 -0.01052
Cl11 0.00137 -0.00056 -0.00256
Cl12 0.00043 0.00450 -0.00027
Cl13 -0.00053 0.00025 -0.00036
Cl14 -0.00601 0.00027 0.00658
Cl15 -0.00091 -0.00067 0.00039
Cl16 -0.00044 0.00132 -0.00274
Cl17 0.00042 0.00058 -0.00055
Cl18 0.00002 -0.00034 -0.00048
Cl19 0.00009 0.00019 0.00340
Cl20 -0.00068 0.00477 -0.00085
Cl21 -0.00049 -0.00089 -0.00039
Cl22 0.00051 0.00123 -0.00059
Cl23 0.00049 0.00029 -0.00081
Cl24 0.00092 0.00028 -0.00179
Mn1 0.00061 -0.00081 0.00231
Mn2 -0.00230 -0.00051 0.00504
Co1 0.00184 -0.00115 0.00191
Sr1 0.00031 0.00083 0.00256
Sr2 -0.00005 -0.00019 0.00271
Sr3 -0.00196 0.00167 0.00224
Sr4 0.00025 -0.00028 0.00236
Sr5 -0.00712 0.00393 -0.01321
Sr6 -0.00196 -0.00034 0.00058
Eu1 -0.00039 -0.00247 -0.00559
Eu2 0.00052 0.00035 -0.00638
Eu3 -0.00436 -0.00659 -0.00957

Cl10 moved by 0.01500 0.00001 0.00000
Cl1 -0.00144 -0.00004 -0.00139
Cl2 -0.00117 -0.00012 0.00025
Cl3 -0.00045 0.00133 -0.00040
Cl4 0.00045 -0.00028 -0.00214
Cl5 0.00071 0.00172 -0.00088
Cl6 0.00157 -0.00050 -0.00058
Cl7 0.00050 -0.00063 0.00084
Cl8 0.00059 -0.00108 0.00067
Cl9 -0.00155 0.00028 -0.00072
Cl10 -0.05076 -0.00195 -0.00535
Cl11 0.00086 -0.00079 -0.00139
Cl12 -0.00006 0.00020 -0.00074
Cl13 -0.00003 0.00076 -0.00036
Cl14 0.00035 -0.00048 0.00101
Cl15 -0.00141 -0.00087 0.00190
Cl16 -0.00009 0.00041 -0.00082
Cl17 0.02973 0.00077 -0.00043
Cl18 0.00074 0.00032 0.00040
Cl19 0.00229 0.00023 -0.00044
Cl20 -0.00019 0.00132 -0.00073
Cl21 -0.00028 -0.00076 0.00063
Cl22 0.00059 0.00151 0.00017
Cl23 -0.00051 -0.00095 -0.00006
Cl24 0.00052 0.00015 -0.00018
Mn1 0.00053 -0.00085 -0.00062
Mn2 -0.00116 -0.00046 0.00192
Co1 0.00192 -0.00128 -0.00052
Sr1 0.00544 -0.00525 0.00048
Sr2 0.00717 -0.00272 0.00914
Sr3 -0.00193 0.00165 -0.00021
Sr4 0.00010 -0.00033 0.00014
Sr5 -0.00037 0.00197 0.00049
Sr6 -0.00227 -0.00113 0.00012
Eu1 -0.00120 -0.00101 0.00156
Eu2 0.00569 0.00745 0.00331
Eu3 0.00509 0.00141 -0.00508

Cl10 moved by -0.01500 -0.00001 0.00000
Cl1 0.00224 0.00025 -0.00100
Cl2 -0.00119 -0.00008 0.00039
Cl3 0.00119 -0.00118 -0.00092
Cl4 -0.00072 0.00093 -0.00045
Cl5 0.00068 0.00175 -0.00101
Cl6 0.00149 -0.00066 -0.00078
Cl7 -0.00059 0.00025 -0.00065
Cl8 0.00060 -0.00117 0.00063
Cl9 0.00229 -0.00011 -0.00080
Cl10 0.05013 0.00133 0.00581
Cl11 0.00087 -0.00077 -0.00146
Cl12 0.00022 -0.00007 -0.00092
Cl13 -0.00001 0.00075 -0.00064
Cl14 -0.00082 0.00050 -0.00003
Cl15 -0.00140 -0.00086 0.00180
Cl16 -0.00011 0.00045 -0.00072
Cl17 -0.02938 0.00057 -0.00072
Cl18 -0.00045 -0.00092 0.00103
Cl19 -0.00003 -0.00043 0.00182
Cl20 -0.00040 0.00028 -0.00203
Cl21 -0.00019 -0.00069 0.00071
Cl22 0.00058 0.00147 0.00014
Cl23 0.00132 0.00096 0.00060
Cl24 0.00135 0.00038 -0.00044
Mn1 0.00024 -0.00092 -0.00031
Mn2 -0.00112 -0.00047 0.00217
Co1 0.00192 -0.00119 -0.00053
Sr1 -0.00405 0.00534 0.00284
Sr2 -0.00846 0.00252 -0.00972
Sr3 -0.00182 0.00187 -0.00056
Sr4 0.00019 -0.00037 -0.00100
Sr5 -0.00023 0.00151 0.00109
Sr6 -0.00251 -0.00097 0.00003
Eu1 -0.00091 -0.00079 0.00296
Eu2 -0.00747 -0.00827 -0.00172
Eu3 -0.00347 -0.00118 0.00438

Cl10 moved by 0.00606 0.01372 -0.00006
Cl1 -0.00058 0.00183 0.00440
Cl2 -0.00100 -0.00001 0.00061
Cl3 0.00105 0.01222 -0.00579
Cl4 0.00059 0.00119 -0.00183
Cl5 0.00069 0.00176 -0.00095
Cl6 0.00147 -0.00025 -0.00051
Cl7 0.00002 -0.00022 -0.00006
Cl8 0.00057 -0.00120 0.00064
Cl9 -0.00028 0.00076 0.00472
Cl10 -0.02160 -0.04511 -0.00162
Cl11 0.00085 -0.00085 -0.00139
Cl12 -0.00008 -0.00007 -0.00108
Cl13 -0.00001 0.00084 -0.00043
Cl14 0.00056 0.00004 0.00099
Cl15 -0.00136 -0.00091 0.00180
Cl16 -0.00006 0.00037 -0.00079
Cl17 0.01219 -0.00333 -0.00050
Cl18 -0.00005 0.00000 0.00069
Cl19 0.00212 0.00026 -0.00050
Cl20 -0.00076 0.00220 -0.00109
Cl21 -0.00029 -0.00059 0.00060
Cl22 0.00060 0.00153 0.00017
Cl23 -0.00093 0.00987 -0.00453
Cl24 0.00090 -0.00007 -0.00062
Mn1 0.00042 -0.00091 -0.00022
Mn2 -0.00112 -0.00047 0.00198
Co1 0.00180 -0.00119 -0.00060
Sr1 0.00003 0.00367 0.00238
Sr2 -0.00016 0.00311 -0.00007
Sr3 -0.00143 0.00225 -0.00080
Sr4 -0.00102 -0.00157 0.00064
Sr5 -0.00076 0.00237 0.00020
Sr6 -0.00234 -0.00119 0.00030
Eu1 -0.00005 -0.00215 0.00265
Eu2 0.00667 0.01190 0.00387
Eu3 0.00339 0.00393 -0.00323

Cl10 moved by -0.00606 -0.01372 0.00006
Cl1 0.00136 -0.00161 -0.00670
Cl2 -0.00135 -0.00019 0.00002
Cl3 -0.00037 -0.01182 0.00427
Cl4 -0.00087 -0.00052 -0.00075
Cl5 0.00069 0.00170 -0.00095
Cl6 0.00160 -0.00091 -0.00086
Cl7 -0.00012 -0.00016 0.00023
Cl8 0.00062 -0.00105 0.00065
Cl9 0.00103 -0.00058 -0.00633
Cl10 0.02207 0.04531 0.00290
Cl11 0.00088 -0.00071 -0.00145
Cl12 0.00024 0.00020 -0.00058
Cl13 -0.00003 0.00067 -0.00058
Cl14 -0.00103 0.00001 -0.00002
Cl15 -0.00145 -0.00083 0.00190
Cl16 -0.00013 0.00049 -0.00076
Cl17 -0.01182 0.00461 -0.00062
Cl18 0.00033 -0.00062 0.00074
Cl19 0.00013 -0.00046 0.00189
Cl20 0.00018 -0.00063 -0.00166
Cl21 -0.00018 -0.00085 0.00074
Cl22 0.00058 0.00145 0.00014
Cl23 0.00178 -0.01014 0.00525
Cl24 0.00097 0.00061 -0.00001
Mn1 0.00035 -0.00086 -0.00069
Mn2 -0.00115 -0.00046 0.00212
Co1 0.00205 -0.00129 -0.00045
Sr1 0.00133 -0.00367 0.00090
Sr2 -0.00144 -0.00317 -0.00102
Sr3 -0.00231 0.00128 0.00004
Sr4 0.00132 0.00088 -0.00151
Sr5 0.00017 0.00111 0.00139
Sr6 -0.00243 -0.00090 -0.00015
Eu1 -0.00204 0.00035 0.00190
Eu2 -0.00912 -0.01346 -0.00260
Eu3 -0.00182 -0.00377 0.00259

Cl10 moved by 0.00283 0.00090 0.01470
Cl1 -0.00028 0.00658 0.00752
Cl2 -0.00068 -0.00025 0.00216
Cl3 0.00067 -0.00427 -0.00113
Cl4 0.00091 0.00002 -0.00393
Cl5 0.00119 0.00150 0.00067
Cl6 0.00147 -0.00024 0.00114
Cl7 0.00039 -0.00077 0.00197
Cl8 0.00030 -0.00083 0.00160
Cl9 -0.00004 0.00596 0.01001
Cl10 -0.01594 -0.00362 -0.05099
Cl11 0.00061 -0.00064 -0.00031
Cl12 -0.00004 -0.00022 0.00027
Cl13 0.00024 0.00081 0.00072
Cl14 -0.00046 0.00008 0.00047
Cl15 -0.00190 -0.00110 0.00345
Cl16 -0.00039 0.00023 0.00085
Cl17 0.00586 0.00040 -0.00678
Cl18 0.00073 0.00022 0.00072
Cl19 0.00017 -0.00057 0.00293
Cl20 -0.00089 0.00094 -0.00321
Cl21 -0.00013 -0.00064 0.00158
Cl22 0.00091 0.00181 0.00114
Cl23 -0.00003 -0.00467 -0.00049
Cl24 0.00074 -0.00009 0.00111
Mn1 0.00022 -0.00092 -0.00328
Mn2 -0.00086 -0.00057 -0.00078
Co1 0.00183 -0.00135 -0.00317
Sr1 0.00006 0.00151 0.00971
Sr2 0.00872 -0.00351 0.01666
Sr3 -0.00121 0.00195 -0.00324
Sr4 -0.00036 -0.00130 -0.00122
Sr5 -0.00105 0.00182 -0.00237
Sr6 -0.00250 -0.00097 -0.00257
Eu1 -0.00057 -0.00188 0.00121
Eu2 0.00341 0.00532 0.00993
Eu3 -0.00111 -0.00075 0.00766

Cl10 moved by -0.00283 -0.00090 -0.01470
Cl1 0.00106 -0.00615 -0.00962
Cl2 -0.00167 0.00005 -0.00151
Cl3 0.00010 0.00451 -0.00018
Cl4 -0.00118 0.00063 0.00131
Cl5 0.00019 0.00196 -0.00257
Cl6 0.00159 -0.00093 -0.00251
Cl7 -0.00047 0.00038 -0.00177
Cl8 0.00089 -0.00141 -0.00030
Cl9 0.00082 -0.00601 -0.01192
Cl10 0.01422 0.00334 0.05099
Cl11 0.00112 -0.00092 -0.00253
Cl12 0.00020 0.00035 -0.00192
Cl13 -0.00028 0.00071 -0.00171
Cl14 0.00000 -0.00006 0.00052
Cl15 -0.00091 -0.00063 0.00026
Cl16 0.00019 0.00063 -0.00238
Cl17 -0.00550 0.00090 0.00567
Cl18 -0.00044 -0.00081 0.00070
Cl19 0.00208 0.00036 -0.00154
Cl20 0.00029 0.00065 0.00048
Cl21 -0.00034 -0.00081 -0.00024
Cl22 0.00026 0.00118 -0.00082
Cl23 0.00086 0.00458 0.00102
Cl24 0.00113 0.00062 -0.00174
Mn1 0.00056 -0.00085 0.00235
Mn2 -0.00141 -0.00037 0.00486
Co1 0.00202 -0.00113 0.00211
Sr1 0.00153 -0.00173 -0.00647
Sr2 -0.00945 0.00307 -0.01671
Sr3 -0.00252 0.00158 0.00246
Sr4 0.00064 0.00059 0.00039
Sr5 0.00047 0.00165 0.00394
Sr6 -0.00227 -0.00112 0.00271
Eu1 -0.00156 0.00010 0.00329
Eu2 -0.00508 -0.00594 -0.00818
Eu3 0.00287 0.00102 -0.00843

Cl11 moved by 0.01500 0.00001 0.00000
Cl1 0.00040 0.00016 -0.00140
Cl2 -0.00098 -0.00011 0.00024
Cl3 0.00041 0.00011 -0.00096
Cl4 -0.00012 0.00033 -0.00155
Cl5 0.00074 0.00244 -0.00069
Cl6 0.00014 0.00318 -0.00128
Cl7 -0.00009 -0.00006 -0.00004
Cl8 0.00138 -0.00047 0.00481
Cl9 0.00000 0.00028 -0.00125
Cl10 -0.00032 -0.00039 0.00002
Cl11 -0.04080 0.00184 0.01150
Cl12 -0.00079 -0.00170 -0.00219
Cl13 0.00386 -0.00129 0.00219
Cl14 0.00050 0.00057 -0.00039
Cl15 0.00196 -0.00219 -0.00195
Cl16 0.01804 0.00061 -0.00241
Cl17 0.00017 0.00063 -0.00081
Cl18 0.00009 -0.00032 0.00050
Cl19 0.00201 -0.00041 0.00094
Cl20 -0.00035 0.00082 -0.00148
Cl21 -0.00028 -0.00093 0.00049
Cl22 0.00171 -0.00166 0.00067
Cl23 0.00041 -0.00006 0.00002
Cl24 0.00099 0.00025 -0.00102
Mn1 -0.00093 -0.00076 0.00005
Mn2 0.00564 -0.00958 -0.00138
Co1 -0.00009 0.00040 -0.00149
Sr1 0.00078 -0.00010 0.00207
Sr2 -0.00088 -0.00006 0.00000
Sr3 -0.00137 0.00145 0.00052
Sr4 0.00024 -0.00022 0.00002
Sr5 0.00729 0.00237 -0.00726
Sr6 0.00096 0.00556 0.00034
Eu1 -0.00086 -0.00061 0.00162
Eu2 -0.00071 -0.00026 0.00145
Eu3 0.00087 0.00016 0.00009

Cl11 moved by -0.01500 -0.00001 0.00000
Cl1 0.00040 0.00010 -0.00092
Cl2 -0.00138 -0.00009 0.00039
Cl3 0.00034 0.00012 -0.00040
Cl4 -0.00015 0.00033 -0.00105
Cl5 0.00067 0.00103 -0.00120
Cl6 0.00298 -0.00428 -0.00014
Cl7 -0.00001 -0.00033 0.00022
Cl8 -0.00016 -0.00179 -0.00355
Cl9 0.00075 -0.00015 -0.00035
Cl10 -0.00030 -0.00036 0.00053
Cl11 0.04271 -0.00333 -0.01474
Cl12 0.00098 0.00181 0.00051
Cl13 -0.00387 0.00276 -0.00317
Cl14 -0.00099 -0.00055 0.00138
Cl15 -0.00476 0.00044 0.00562
Cl16 -0.01806 0.00044 0.00078
Cl17 0.00019 0.00068 -0.00031
Cl18 0.00020 -0.00029 0.00093
Cl19 0.00023 0.00022 0.00046
Cl20 -0.00024 0.00076 -0.00128
Cl21 -0.00018 -0.00052 0.00085
Cl22 -0.00052 0.00469 -0.00037
Cl23 0.00041 -0.00001 0.00056
Cl24 0.00088 0.00029 0.00040
Mn1 0.00169 -0.00101 -0.00097
Mn2 -0.00795 0.00830 0.00540
Co1 0.00393 -0.00289 0.00050
Sr1 0.00082 -0.00015 0.00115
Sr2 -0.00068 0.00001 -0.00106
Sr3 -0.00237 0.00208 -0.00130
Sr4 0.00005 -0.00048 -0.00089
Sr5 -0.00836 0.00104 0.00941
Sr6 -0.00575 -0.00750 -0.00016
Eu1 -0.00124 -0.00118 0.00292
Eu2 -0.00082 -0.00012 0.00028
Eu3 0.00055 -0.00004 -0.00046

Cl11 moved by 0.00606 0.01372 -0.00006
Cl1 0.00040 0.00008 -0.00118
Cl2 -0.00141 -0.00001 -0.00017
Cl3 0.00031 0.00046 -0.00031
Cl4 -0.00013 0.00037 -0.00123
Cl5 0.00379 0.00620 0.00043
Cl6 0.00694 0.01712 -0.01034
Cl7 -0.00008 -0.00020 0.00017
Cl8 0.00103 -0.00265 0.00220
Cl9 0.00013 -0.00032 -0.00115
Cl10 -0.00032 -0.00044 0.00030
Cl11 -0.01422 -0.06849 -0.00152
Cl12 -0.00161 0.00323 0.00466
Cl13 -0.00223 0.00247 -0.00174
Cl14 0.00008 0.00006 -0.00009
Cl15 -0.00349 -0.00081 0.00415
Cl16 0.00908 0.00019 -0.00245
Cl17 0.00023 0.00059 -0.00049
Cl18 0.00014 -0.00034 0.00077
Cl19 0.00195 0.00063 0.00126
Cl20 -0.00028 0.00095 -0.00137
Cl21 -0.00007 -0.00036 0.00064
Cl22 -0.00305 0.00840 -0.00115
Cl23 0.00040 0.00000 0.00033
Cl24 0.00096 0.00034 0.00006
Mn1 0.00034 -0.00106 -0.00151
Mn2 -0.00589 0.01814 0.00584
Co1 0.00281 -0.00057 0.00301
Sr1 0.00086 -0.00012 0.00147
Sr2 -0.00075 0.00001 -0.00069
Sr3 -0.00191 0.00239 -0.00018
Sr4 0.00009 -0.00051 -0.00035
Sr5 0.00546 0.00775 -0.00500
Sr6 0.00040 0.00887 0.00200
Eu1 0.00063 -0.00274 0.00369
Eu2 -0.00079 -0.00032 0.00104
Eu3 0.00021 0.00071 -0.00113

Cl11 moved by -0.00606 -0.01372 0.00006
Cl1 0.00040 0.00018 -0.00115
Cl2 -0.00094 -0.00020 0.00081
Cl3 0.00044 -0.00022 -0.00103
Cl4 -0.00014 0.00029 -0.00136
Cl5 -0.00244 -0.00279 -0.00240
Cl6 -0.00390 -0.01864 0.00928
Cl7 -0.00001 -0.00018 0.00001
Cl8 0.00019 0.00043 -0.00086
Cl9 0.00062 0.00047 -0.00046
Cl10 -0.00029 -0.00030 0.00025
Cl11 0.01480 0.06720 -0.00169
Cl12 0.00175 -0.00311 -0.00626
Cl13 0.00217 -0.00091 0.00074
Cl14 -0.00054 -0.00003 0.00105
Cl15 0.00065 -0.00090 -0.00042
Cl16 -0.00907 0.00063 0.00090
Cl17 0.00014 0.00072 -0.00063
Cl18 0.00015 -0.00027 0.00066
Cl19 0.00031 -0.00086 0.00015
Cl20 -0.00032 0.00064 -0.00138
Cl21 -0.00040 -0.00109 0.00070
Cl22 0.00414 -0.00532 0.00143
Cl23 0.00042 -0.00007 0.00025
Cl24 0.00091 0.00020 -0.00068
Mn1 0.00044 -0.00074 0.00060
Mn2 0.00440 -0.02045 -0.00217
Co1 0.00101 -0.00184 -0.00407
Sr1 0.00073 -0.00013 0.00174
Sr2 -0.00081 -0.00006 -0.00037
Sr3 -0.00183 0.00115 -0.00060
Sr4 0.00020 -0.00020 -0.00051
Sr5 -0.00622 -0.00422 0.00679
Sr6 -0.00466 -0.00964 -0.00159
Eu1 -0.00276 0.00094 0.00082
Eu2 -0.00074 -0.00006 0.00070
Eu3 0.00120 -0.00058 0.00076

Cl11 moved by 0.00283 0.00090 0.01470
Cl1 0.00045 0.00007 -0.00014
Cl2 -0.00101 -0.00049 0.00059
Cl3 0.00032 0.00025 0.00048
Cl4 -0.00021 0.00034 -0.00018
Cl5 0.00193 0.00437 -0.00174
Cl6 0.00067 -0.00642 -0.00167
Cl7 -0.00037 0.00016 0.00114
Cl8 0.00492 0.00016 0.01014
Cl9 0.00027 -0.00027 0.00027
Cl10 -0.00028 -0.00036 0.00134
Cl11 0.00630 -0.01059 -0.03326
Cl12 -0.00142 0.00557 0.00409
Cl13 -0.00004 -0.00052 -0.00251
Cl14 -0.00047 -0.00034 0.00152
Cl15 -0.00476 0.00051 0.00466
Cl16 0.00245 0.00023 -0.00493
Cl17 0.00023 0.00065 0.00049
Cl18 0.00016 -0.00035 0.00184
Cl19 0.00109 0.00036 0.00083
Cl20 -0.00027 0.00078 -0.00053
Cl21 -0.00005 -0.00068 0.00110
Cl22 0.00085 -0.00092 -0.00114
Cl23 0.00040 -0.00002 0.00136
Cl24 0.00104 0.00039 0.00103
Mn1 0.00077 -0.00252 -0.00155
Mn2 -0.00241 0.00328 0.00915
Co1 -0.00107 0.00140 0.00060
Sr1 0.00085 -0.00014 -0.00051
Sr2 -0.00073 -0.00006 -0.00282
Sr3 -0.00131 0.00220 -0.00275
Sr4 0.00008 -0.00050 -0.00232
Sr5 -0.00620 0.00156 0.01073
Sr6 -0.00104 0.00360 0.00675
Eu1 -0.00071 -0.00149 0.00183
Eu2 -0.00072 -0.00016 -0.00129
Eu3 0.00025 -0.00003 -0.00258

Cl11 moved by -0.00283 -0.00090 -0.01470
Cl1 0.00035 0.00019 -0.00219
Cl2 -0.00135 0.00030 0.00005
Cl3 0.00043 -0.00002 -0.00183
Cl4 -0.00006 0.00032 -0.00242
Cl5 -0.00055 -0.00093 -0.00015
Cl6 0.00239 0.00526 0.00023
Cl7 0.00027 -0.00055 -0.00096
Cl8 -0.00391 -0.00247 -0.00922
Cl9 0.00047 0.00041 -0.00187
Cl10 -0.00034 -0.00039 -0.00079
Cl11 -0.00398 0.00897 0.03054
Cl12 0.00154 -0.00530 -0.00564
Cl13 -0.00002 0.00203 0.00149
Cl14 0.00000 0.00037 -0.00054
Cl15 0.00199 -0.00227 -0.00097
Cl16 -0.00271 0.00062 0.00342
Cl17 0.00013 0.00065 -0.00161
Cl18 0.00013 -0.00026 -0.00040
Cl19 0.00117 -0.00055 0.00056
Cl20 -0.00032 0.00081 -0.00222
Cl21 -0.00042 -0.00077 0.00024
Cl22 0.00032 0.00390 0.00147
Cl23 0.00042 -0.00004 -0.00079
Cl24 0.00082 0.00014 -0.00165
Mn1 0.00000 0.00077 0.00061
Mn2 0.00013 -0.00417 -0.00499
Co1 0.00492 -0.00390 -0.00171
Sr1 0.00075 -0.00011 0.00374
Sr2 -0.00083 0.00000 0.00177
Sr3 -0.00245 0.00133 0.00198
Sr4 0.00021 -0.00020 0.00145
Sr5 0.00527 0.00188 -0.00893
Sr6 -0.00374 -0.00565 -0.00664
Eu1 -0.00139 -0.00031 0.00272
Eu2 -0.00081 -0.00022 0.00304
Eu3 0.00115 0.00015 0.00221

Cl12 moved by 0.01500 0.00001 0.00000
Cl1 0.00040 0.00014 -0.00123
Cl2 -0.00117 -0.00011 0.00032
Cl3 -0.00145 0.00003 -0.00045
Cl4 -0.00009 0.00027 -0.00142
Cl5 0.00109 0.00259 -0.00173
Cl6 0.00224 -0.00001 0.00019
Cl7 -0.00002 -0.00019 -0.00001
Cl8 0.00055 -0.00100 0.00057
Cl9 -0.00003 -0.00149 -0.00100
Cl10 -0.00045 -0.00049 0.00018
Cl11 -0.00003 -0.00221 -0.00265
Cl12 -0.05270 0.00544 0.01238
Cl13 -0.00022 0.00114 0.00018
Cl14 -0.00027 -0.00046 -0.00008
Cl15 -0.00138 -0.00087 0.00190
Cl16 0.00070 -0.00026 -0.00030
Cl17 0.00104 0.00035 0.00025
Cl18 0.00013 -0.00027 0.00070
Cl19 0.02979 -0.00042 0.00059
Cl20 0.00026 0.00126 -0.00188
Cl21 -0.00028 -0.00074 0.00065
Cl22 0.00020 0.00154 0.00059
Cl23 0.00038 -0.00005 0.00014
Cl24 0.00092 0.00026 -0.00037
Mn1 0.00062 -0.00093 -0.00018
Mn2 -0.00179 -0.00005 0.00132
Co1 0.00198 -0.00137 -0.00077
Sr1 0.00079 -0.00029 0.00194
Sr2 -0.00068 0.00006 -0.00048
Sr3 -0.00192 0.00177 -0.00030
Sr4 0.00014 -0.00036 -0.00029
Sr5 0.00431 0.00734 0.00184
Sr6 0.00691 0.00149 -0.01263
Eu1 0.00727 -0.01152 -0.00194
Eu2 -0.00090 -0.00011 0.00154
Eu3 0.00368 -0.00048 0.00241

Cl12 moved by -0.01500 -0.00001 0.00000
Cl1 0.00040 0.00012 -0.00110
Cl2 -0.00119 -0.00009 0.00032
Cl3 0.00220 0.00017 -0.00097
Cl4 -0.00018 0.00038 -0.00119
Cl5 0.00030 0.00089 -0.00018
Cl6 0.00083 -0.00115 -0.00156
Cl7 -0.00007 -0.00019 0.00019
Cl8 0.00064 -0.00124 0.00073
Cl9 0.00076 0.00170 -0.00062
Cl10 -0.00017 -0.00026 0.00037
Cl11 0.00174 0.00069 -0.00016
Cl12 0.05286 -0.00548 -0.01384
Cl13 0.00018 0.00033 -0.00116
Cl14 -0.00019 0.00049 0.00106
Cl15 -0.00143 -0.00086 0.00180
Cl16 -0.00090 0.00112 -0.00125
Cl17 -0.00067 0.00095 -0.00136
Cl18 0.00016 -0.00034 0.00074
Cl19 -0.02754 0.00014 0.00083
Cl20 -0.00085 0.00034 -0.00087
Cl21 -0.00018 -0.00071 0.00069
Cl22 0.00098 0.00145 -0.00027
Cl23 0.00044 -0.00002 0.00044
Cl24 0.00095 0.00027 -0.00025
Mn1 0.00016 -0.00085 -0.00073
Mn2 -0.00050 -0.00091 0.00277
Co1 0.00186 -0.00110 -0.00029
Sr1 0.00080 0.00004 0.00128
Sr2 -0.00088 -0.00011 -0.00058
Sr3 -0.00183 0.00176 -0.00047
Sr4 0.00015 -0.00034 -0.00057
Sr5 -0.00507 -0.00420 -0.00035
Sr6 -0.01142 -0.00345 0.01223
Eu1 -0.00963 0.01024 0.00667
Eu2 -0.00063 -0.00026 0.00020
Eu3 -0.00208 0.00049 -0.00253

Cl12 moved by 0.00606 0.01372 -0.00006
Cl1 0.00042 0.00008 -0.00117
Cl2 -0.00119 -0.00017 0.00033
Cl3 -0.00049 0.00054 0.00455
Cl4 -0.00006 0.00059 -0.00118
Cl5 0.00097 0.00242 -0.00154
Cl6 0.00143 0.00061 -0.00073
Cl7 -0.00005 -0.00015 0.00008
Cl8 0.00069 -0.00101 0.00083
Cl9 -0.00128 0.00999 -0.00530
Cl10 -0.00024 -0.00061 -0.00005
Cl11 -0.00109 0.00252 0.00317
Cl12 -0.01581 -0.04245 0.00036
Cl13 0.00020 0.00808 -0.00356
Cl14 0.00032 0.00114 0.00026
Cl15 -0.00161 -0.00066 0.00187
Cl16 0.00075 -0.00033 -0.00012
Cl17 0.00008 0.00073 -0.00084
Cl18 0.00012 -0.00035 0.00072
Cl19 0.01266 -0.00377 0.00053
Cl20 -0.00063 0.00098 -0.00122
Cl21 -0.00024 -0.00076 0.00062
Cl22 0.00021 0.00120 -0.00015
Cl23 0.00038 0.00006 0.00026
Cl24 0.00094 0.00028 -0.00031
Mn1 0.00054 -0.00108 -0.00024
Mn2 0.00001 -0.00198 0.00278
Co1 0.00197 -0.00071 -0.00078
Sr1 0.00118 0.00032 0.00125
Sr2 -0.00073 -0.00011 -0.00035
Sr3 -0.00183 0.00179 -0.00046
Sr4 0.00013 -0.00034 -0.00043
Sr5 0.00388 0.01029 0.00257
Sr6 0.00407 0.00373 -0.00917
Eu1 -0.00567 0.00756 0.00476
Eu2 -0.00173 -0.00128 0.00165
Eu3 0.00171 0.00288 0.00103

Cl12 moved by -0.00606 -0.01372 0.00006
Cl1 0.00038 0.00018 -0.00116
Cl2 -0.00116 -0.00003 0.00030
Cl3 0.00122 -0.00035 -0.00590
Cl4 -0.00022 0.00007 -0.00143
Cl5 0.00041 0.00104 -0.00035
Cl6 0.00164 -0.00179 -0.00064
Cl7 -0.00004 -0.00023 0.00010
Cl8 0.00050 -0.00124 0.00046
Cl9 0.00207 -0.01004 0.00383
Cl10 -0.00037 -0.00013 0.00059
Cl11 0.00283 -0.00406 -0.00606
Cl12 0.01693 0.04355 -0.00148
Cl13 -0.00032 -0.00648 0.00247
Cl14 -0.00080 -0.00111 0.00074
Cl15 -0.00120 -0.00107 0.00183
Cl16 -0.00095 0.00120 -0.00142
Cl17 0.00027 0.00059 -0.00030
Cl18 0.00017 -0.00027 0.00071
Cl19 -0.01049 0.00358 0.00086
Cl20 0.00004 0.00059 -0.00153
Cl21 -0.00022 -0.00069 0.00072
Cl22 0.00097 0.00177 0.00047
Cl23 0.00044 -0.00012 0.00031
Cl24 0.00092 0.00025 -0.00031
Mn1 0.00023 -0.00069 -0.00067
Mn2 -0.00227 0.00105 0.00134
Co1 0.00187 -0.00177 -0.00027
Sr1 0.00042 -0.00057 0.00198
Sr2 -0.00083 0.00006 -0.00069
Sr3 -0.00191 0.00174 -0.00030
Sr4 0.00016 -0.00036 -0.00042
Sr5 -0.00514 -0.00784 -0.00134
Sr6 -0.00870 -0.00585 0.00901
Eu1 0.00324 -0.00909 -0.00012
Eu2 0.00021 0.00091 0.00007
Eu3 -0.00030 -0.00279 -0.00138

Cl12 moved by 0.00283 0.00090 0.01470
Cl1 0.00048 0.00010 0.00032
Cl2 -0.00085 -0.00026 0.00177
Cl3 0.00006 0.00605 0.01059
Cl4 -0.00012 0.00065 0.00049
Cl5 0.00075 0.00085 0.00056
Cl6 0.00092 -0.00070 -0.00326
Cl7 -0.00033 -0.00014 0.00156
Cl8 0.00037 -0.00084 0.00164
Cl9 -0.00022 -0.00408 -0.00133
Cl10 -0.00024 -0.00071 0.00133
Cl11 -0.00071 0.00560 0.00335
Cl12 0.00280 -0.00673 -0.04776
Cl13 0.00033 -0.00180 -0.00131
Cl14 0.00035 0.00011 -0.00150
Cl15 -0.00203 -0.00109 0.00330
Cl16 -0.00054 0.00089 -0.00055
Cl17 0.00118 0.00011 0.00161
Cl18 0.00018 -0.00026 0.00218
Cl19 0.00624 -0.00047 -0.00546
Cl20 0.00013 0.00102 -0.00155
Cl21 -0.00004 -0.00057 0.00178
Cl22 0.00144 0.00099 0.00201
Cl23 0.00030 -0.00002 0.00147
Cl24 0.00095 0.00027 0.00116
Mn1 0.00028 -0.00101 -0.00313
Mn2 -0.00088 -0.00159 0.00211
Co1 0.00143 -0.00182 -0.00301
Sr1 0.00157 0.00000 -0.00152
Sr2 -0.00058 -0.00005 -0.00344
Sr3 -0.00184 0.00182 -0.00303
Sr4 0.00006 -0.00040 -0.00332
Sr5 0.00204 0.00588 0.00927
Sr6 -0.01059 -0.00321 0.01671
Eu1 -0.00359 0.00282 0.01050
Eu2 -0.00134 -0.00117 0.00004
Eu3 0.00202 -0.00024 0.00642

Cl12 moved by -0.00283 -0.00090 -0.01470
Cl1 0.00031 0.00015 -0.00265
Cl2 -0.00150 0.00006 -0.00113
Cl3 0.00069 -0.00563 -0.01162
Cl4 -0.00015 0.00002 -0.00308
Cl5 0.00064 0.00262 -0.00246
Cl6 0.00215 -0.00046 0.00191
Cl7 0.00023 -0.00025 -0.00137
Cl8 0.00082 -0.00141 -0.00034
Cl9 0.00098 0.00419 -0.00031
Cl10 -0.00038 -0.00004 -0.00079
Cl11 0.00248 -0.00729 -0.00630
Cl12 -0.00366 0.00699 0.04603
Cl13 -0.00036 0.00332 0.00035
Cl14 -0.00082 -0.00009 0.00246
Cl15 -0.00078 -0.00064 0.00041
Cl16 0.00033 -0.00004 -0.00097
Cl17 -0.00080 0.00119 -0.00272
Cl18 0.00011 -0.00035 -0.00075
Cl19 -0.00397 0.00027 0.00684
Cl20 -0.00071 0.00057 -0.00122
Cl21 -0.00043 -0.00088 -0.00045
Cl22 -0.00027 0.00201 -0.00173
Cl23 0.00052 -0.00005 -0.00089
Cl24 0.00092 0.00027 -0.00178
Mn1 0.00049 -0.00076 0.00221
Mn2 -0.00141 0.00066 0.00195
Co1 0.00242 -0.00065 0.00195
Sr1 0.00004 -0.00025 0.00474
Sr2 -0.00098 -0.00001 0.00238
Sr3 -0.00191 0.00171 0.00226
Sr4 0.00024 -0.00030 0.00246
Sr5 -0.00272 -0.00259 -0.00769
Sr6 0.00641 0.00131 -0.01719
Eu1 0.00146 -0.00458 -0.00600
Eu2 -0.00020 0.00078 0.00173
Eu3 -0.00019 0.00013 -0.00623

Cl13 moved by 0.01500 0.00001 0.00000
Cl1 0.00040 0.00011 -0.00092
Cl2 -0.00108 -0.00018 0.00035
Cl3 0.00018 0.00014 -0.00049
Cl4 -0.00015 0.00031 -0.00103
Cl5 0.00218 0.00211 -0.00170
Cl6 0.02897 0.00108 -0.00380
Cl7 -0.00008 -0.00016 0.00028
Cl8 0.00071 -0.00096 0.00073
Cl9 0.00096 -0.00052 -0.00035
Cl10 -0.00032 -0.00036 0.00054
Cl11 0.00471 -0.00486 -0.00193
Cl12 -0.00012 0.00048 -0.00047
Cl13 -0.05012 -0.01464 -0.01702
Cl14 -0.00197 0.00097 0.00263
Cl15 -0.00232 -0.00141 0.00384
Cl16 0.00025 0.00192 -0.00254
Cl17 0.00022 0.00081 -0.00013
Cl18 0.00017 -0.00028 0.00099
Cl19 0.00078 0.00068 0.00094
Cl20 0.00046 0.00101 -0.00188
Cl21 -0.00028 -0.00070 0.00097
Cl22 -0.00048 0.00743 0.00439
Cl23 0.00041 -0.00006 0.00053
Cl24 0.00090 0.00030 0.00014
Mn1 0.00100 -0.00111 -0.00048
Mn2 0.00910 -0.00197 0.01191
Co1 0.00004 -0.00195 -0.00015
Sr1 0.00086 -0.00023 0.00122
Sr2 -0.00071 0.00000 -0.00111
Sr3 -0.00199 0.00196 -0.00095
Sr4 0.00006 -0.00042 -0.00089
Sr5 0.00679 0.00930 0.00527
Sr6 -0.00217 0.00132 0.00184
Eu1 0.00292 0.00010 0.00009
Eu2 -0.00109 0.00010 0.00006
Eu3 0.00077 -0.00030 -0.00085

Cl13 moved by -0.01500 -0.00001 0.00000
Cl1 0.00040 0.00014 -0.00140
Cl2 -0.00127 -0.00002 0.00030
Cl3 0.00057 0.00009 -0.00086
Cl4 -0.00012 0.00035 -0.00156
Cl5 -0.00078 0.00135 -0.00022
Cl6 -0.02611 -0.00238 0.00253
Cl7 -0.00002 -0.00022 -0.00010
Cl8 0.00048 -0.00128 0.00056
Cl9 -0.00021 0.00066 -0.00124
Cl10 -0.00030 -0.00039 0.00000
Cl11 -0.00302 0.00337 -0.00093
Cl12 0.00028 -0.00028 -0.00121
Cl13 0.05077 0.01583 0.01657
Cl14 0.00148 -0.00097 -0.00173
Cl15 -0.00049 -0.00033 -0.00011
Cl16 -0.00046 -0.00108 0.00101
Cl17 0.00014 0.00050 -0.00100
Cl18 0.00012 -0.00033 0.00044
Cl19 0.00146 -0.00089 0.00046
Cl20 -0.00105 0.00058 -0.00087
Cl21 -0.00019 -0.00074 0.00037
Cl22 0.00172 -0.00438 -0.00403
Cl23 0.00041 -0.00001 0.00005
Cl24 0.00097 0.00023 -0.00076
Mn1 -0.00022 -0.00066 -0.00043
Mn2 -0.01229 0.00108 -0.00881
Co1 0.00380 -0.00055 -0.00091
Sr1 0.00074 -0.00002 0.00200
Sr2 -0.00085 -0.00006 0.00006
Sr3 -0.00176 0.00157 0.00017
Sr4 0.00023 -0.00028 0.00003
Sr5 -0.00696 -0.00533 -0.00348
Sr6 -0.00250 -0.00351 -0.00171
Eu1 -0.00517 -0.00199 0.00464
Eu2 -0.00043 -0.00048 0.00168
Eu3 0.00063 0.00043 0.00048

Cl13 moved by 0.00606 0.01372 -0.00006
Cl1 0.00040 0.00015 -0.00105
Cl2 -0.00085 0.00009 0.00041
Cl3 0.00016 -0.00001 -0.00087
Cl4 -0.00016 0.00027 -0.00117
Cl5 0.00099 0.00149 -0.00092
Cl6 0.01430 -0.00207 -0.00237
Cl7 -0.00009 -0.00022 0.00020
Cl8 0.00068 -0.00081 0.00061
Cl9 0.00105 -0.00027 -0.00022
Cl10 -0.00031 -0.00029 0.00042
Cl11 0.00058 0.00006 -0.00262
Cl12 0.00038 0.00731 -0.00354
Cl13 -0.03461 -0.04207 -0.01494
Cl14 -0.00048 0.00020 0.00560
Cl15 -0.00163 -0.00117 0.00147
Cl16 0.00047 0.00696 -0.00523
Cl17 0.00016 0.00094 -0.00026
Cl18 0.00015 -0.00026 0.00085
Cl19 0.00060 0.00147 0.00110
Cl20 0.00057 0.00113 -0.00221
Cl21 -0.00038 -0.00078 0.00108
Cl22 0.00431 0.01413 0.01211
Cl23 0.00044 -0.00011 0.00041
Cl24 0.00095 0.00023 -0.00027
Mn1 0.00033 -0.00052 -0.00048
Mn2 0.00344 0.00320 0.00563
Co1 -0.00104 -0.00394 0.00068
Sr1 0.00083 -0.00026 0.00160
Sr2 -0.00076 -0.00002 -0.00081
Sr3 -0.00183 0.00155 -0.00040
Sr4 0.00007 -0.00032 -0.00074
Sr5 0.00998 0.01389 0.00519
Sr6 0.00020 -0.00184 -0.00015
Eu1 0.00078 0.00252 0.00106
Eu2 -0.00124 0.00039 0.00008
Eu3 0.00150 -0.00100 -0.00027

Cl13 moved by -0.00606 -0.01372 0.00006
Cl1 0.00040 0.00010 -0.00127
Cl2 -0.00151 -0.00029 0.00023
Cl3 0.00059 0.00025 -0.00048
Cl4 -0.00011 0.00039 -0.00142
Cl5 0.00039 0.00198 -0.00097
Cl6 -0.01132 0.00095 0.00099
Cl7 -0.00001 -0.00017 -0.00001
Cl8 0.00051 -0.00145 0.00069
Cl9 -0.00030 0.00040 -0.00136
Cl10 -0.00031 -0.00046 0.00013
Cl11 0.00118 -0.00165 -0.00025
Cl12 -0.00018 -0.00724 0.00195
Cl13 0.03383 0.04295 0.01364
Cl14 -0.00001 -0.00020 -0.00460
Cl15 -0.00120 -0.00058 0.00228
Cl16 -0.00065 -0.00593 0.00358
Cl17 0.00021 0.00037 -0.00086
Cl18 0.00013 -0.00035 0.00058
Cl19 0.00163 -0.00165 0.00029
Cl20 -0.00116 0.00045 -0.00054
Cl21 -0.00009 -0.00066 0.00025
Cl22 -0.00317 -0.01132 -0.01208
Cl23 0.00038 0.00005 0.00017
Cl24 0.00091 0.00031 -0.00034
Mn1 0.00044 -0.00125 -0.00045
Mn2 -0.00582 -0.00406 -0.00164
Co1 0.00486 0.00147 -0.00173
Sr1 0.00077 0.00001 0.00161
Sr2 -0.00080 -0.00004 -0.00025
Sr3 -0.00192 0.00199 -0.00038
Sr4 0.00022 -0.00038 -0.00013
Sr5 -0.00967 -0.00955 -0.00315
Sr6 -0.00487 -0.00041 0.00029
Eu1 -0.00301 -0.00437 0.00372
Eu2 -0.00028 -0.00077 0.00165
Eu3 -0.00009 0.00111 -0.00011

Cl13 moved by 0.00283 0.00090 0.01470
Cl1 0.00047 0.00008 0.00039
Cl2 -0.00073 -0.00022 0.00168
Cl3 0.00033 -0.00024 0.00041
Cl4 -0.00023 0.00028 0.00027
Cl5 0.00068 0.00230 -0.00102
Cl6 0.00905 -0.00056 -0.00789
Cl7 -0.00027 -0.00013 0.00151
Cl8 0.00036 -0.00069 0.00123
Cl9 0.00014 0.00013 -0.00076
Cl10 -0.00017 -0.00034 0.00151
Cl11 0.00410 -0.00388 -0.00392
Cl12 0.00072 -0.00292 -0.00171
Cl13 -0.02623 -0.01275 -0.05235
Cl14 0.00077 0.00496 0.01253
Cl15 -0.00210 -0.00248 0.00738
Cl16 0.00023 -0.00114 -0.00233
Cl17 0.00013 0.00102 0.00130
Cl18 0.00025 -0.00027 0.00230
Cl19 0.00052 0.00034 -0.00106
Cl20 -0.00119 0.00032 0.00059
Cl21 -0.00012 -0.00057 0.00182
Cl22 0.00367 0.01697 0.01107
Cl23 0.00045 -0.00001 0.00192
Cl24 0.00083 0.00037 0.00160
Mn1 0.00135 -0.00136 -0.00307
Mn2 0.00756 -0.00187 0.01797
Co1 -0.00048 -0.00346 -0.00170
Sr1 0.00065 -0.00016 -0.00137
Sr2 -0.00057 -0.00005 -0.00372
Sr3 -0.00222 0.00228 -0.00330
Sr4 0.00008 -0.00049 -0.00347
Sr5 0.00439 0.00652 0.01008
Sr6 -0.00186 -0.00007 0.00787
Eu1 -0.00016 -0.00098 0.00795
Eu2 -0.00170 0.00008 -0.00260
Eu3 0.00129 -0.00102 -0.00109

Cl13 moved by -0.00283 -0.00090 -0.01470
Cl1 0.00033 0.00017 -0.00271
Cl2 -0.00163 0.00002 -0.00104
Cl3 0.00042 0.00047 -0.00177
Cl4 -0.00004 0.00038 -0.00287
Cl5 0.00072 0.00116 -0.00086
Cl6 -0.00595 -0.00058 0.00650
Cl7 0.00017 -0.00025 -0.00132
Cl8 0.00083 -0.00156 0.00007
Cl9 0.00060 0.00002 -0.00085
Cl10 -0.00044 -0.00041 -0.00097
Cl11 -0.00238 0.00234 0.00110
Cl12 -0.00057 0.00305 0.00002
Cl13 0.02754 0.01433 0.05203
Cl14 -0.00123 -0.00476 -0.01120
Cl15 -0.00071 0.00078 -0.00379
Cl16 -0.00044 0.00200 0.00083
Cl17 0.00023 0.00029 -0.00241
Cl18 0.00003 -0.00034 -0.00087
Cl19 0.00172 -0.00054 0.00244
Cl20 0.00059 0.00127 -0.00334
Cl21 -0.00035 -0.00088 -0.00048
Cl22 -0.00257 -0.01439 -0.01101
Cl23 0.00036 -0.00006 -0.00134
Cl24 0.00104 0.00016 -0.00223
Mn1 -0.00060 -0.00040 0.00214
Mn2 -0.01112 0.00104 -0.01492
Co1 0.00436 0.00100 0.00062
Sr1 0.00095 -0.00009 0.00459
Sr2 -0.00099 -0.00001 0.00267
Sr3 -0.00152 0.00124 0.00253
Sr4 0.00021 -0.00021 0.00261
Sr5 -0.00478 -0.00281 -0.00847
Sr6 -0.00289 -0.00210 -0.00774
Eu1 -0.00219 -0.00098 -0.00303
Eu2 0.00016 -0.00045 0.00434
Eu3 0.00014 0.00112 0.00075

Cl14 moved by 0.01500 0.00001 0.00000
Cl1 0.00037 0.00009 -0.00118
Cl2 -0.00116 -0.00011 0.00041
Cl3 -0.00070 -0.00066 -0.00113
Cl4 -0.00049 0.00018 -0.00117
Cl5 0.00070 0.00170 -0.00076
Cl6 0.00220 -0.00107 -0.00024
Cl7 -0.00006 -0.00017 0.00019
Cl8 0.00058 -0.00111 0.00070
Cl9 0.02975 0.00026 -0.00058
Cl10 0.00028 0.00024 -0.00011
Cl11 0.00161 -0.00077 -0.00181
Cl12 0.00004 0.00071 -0.00026
Cl13 -0.00173 0.00128 0.00086
Cl14 -0.04865 -0.00437 -0.00918
Cl15 -0.00141 -0.00091 0.00195
Cl16 -0.00032 0.00063 -0.00086
Cl17 -0.00177 0.00038 -0.00083
Cl18 0.00019 -0.00038 0.00072
Cl19 -0.00009 0.00059 0.00105
Cl20 0.00033 0.00026 -0.00226
Cl21 -0.00022 -0.00072 0.00075
Cl22 0.00068 0.00159 0.00029
Cl23 0.00144 -0.00056 0.00137
Cl24 0.00093 0.00032 -0.00019
Mn1 0.00035 -0.00087 -0.00069
Mn2 -0.00121 -0.00027 0.00171
Co1 0.00187 -0.00134 -0.00063
Sr1 0.00068 0.00000 0.00230
Sr2 -0.00087 -0.00029 -0.00038
Sr3 -0.00187 0.00175 -0.00050
Sr4 0.00026 -0.00025 -0.00074
Sr5 0.00337 0.00285 -0.00303
Sr6 -0.00234 -0.00113 -0.00045
Eu1 0.00649 0.00768 0.00484
Eu2 0.00682 -0.00254 0.01034
Eu3 0.00398 -0.00298 -0.00049

Cl14 moved by -0.01500 -0.00001 0.00000
Cl1 0.00043 0.00017 -0.00114
Cl2 -0.00120 -0.00009 0.00024
Cl3 0.00145 0.00098 -0.00026
Cl4 0.00022 0.00048 -0.00143
Cl5 0.00068 0.00177 -0.00114
Cl6 0.00087 -0.00010 -0.00114
Cl7 -0.00003 -0.00021 -0.00001
Cl8 0.00062 -0.00114 0.00060
Cl9 -0.02897 -0.00007 -0.00103
Cl10 -0.00089 -0.00098 0.00066
Cl11 0.00012 -0.00079 -0.00104
Cl12 0.00013 -0.00057 -0.00140
Cl13 0.00172 0.00026 -0.00179
Cl14 0.04818 0.00462 0.01004
Cl15 -0.00140 -0.00082 0.00175
Cl16 0.00012 0.00023 -0.00068
Cl17 0.00213 0.00088 -0.00036
Cl18 0.00010 -0.00023 0.00071
Cl19 0.00234 -0.00089 0.00038
Cl20 -0.00092 0.00132 -0.00049
Cl21 -0.00025 -0.00073 0.00058
Cl22 0.00050 0.00140 0.00002
Cl23 -0.00061 0.00049 -0.00079
Cl24 0.00094 0.00022 -0.00043
Mn1 0.00042 -0.00090 -0.00023
Mn2 -0.00108 -0.00066 0.00238
Co1 0.00197 -0.00114 -0.00043
Sr1 0.00091 -0.00024 0.00092
Sr2 -0.00070 0.00022 -0.00067
Sr3 -0.00187 0.00178 -0.00027
Sr4 0.00003 -0.00045 -0.00012
Sr5 -0.00377 0.00073 0.00434
Sr6 -0.00244 -0.00097 0.00060
Eu1 -0.00891 -0.00996 -0.00048
Eu2 -0.00807 0.00201 -0.00812
Eu3 -0.00276 0.00339 0.00021

Cl14 moved by 0.00606 0.01372 -0.00006
Cl1 0.00036 0.00021 -0.00121
Cl2 -0.00116 -0.00007 0.00032
Cl3 -0.00095 0.01139 -0.00617
Cl4 -0.00015 -0.00003 -0.00154
Cl5 0.00074 0.00177 -0.00078
Cl6 0.00231 -0.00040 -0.00023
Cl7 -0.00004 -0.00024 0.00012
Cl8 0.00060 -0.00115 0.00063
Cl9 0.01250 -0.00375 -0.00072
Cl10 -0.00052 0.00008 0.00025
Cl11 0.00168 -0.00095 -0.00200
Cl12 -0.00037 0.00163 -0.00050
Cl13 0.00017 0.00079 0.00436
Cl14 -0.02327 -0.04502 -0.00048
Cl15 -0.00142 -0.00098 0.00206
Cl16 -0.00013 0.00055 -0.00124
Cl17 -0.00083 0.00233 0.00560
Cl18 0.00020 -0.00006 0.00106
Cl19 0.00082 0.01217 -0.00504
Cl20 0.00047 0.00161 -0.00202
Cl21 -0.00022 -0.00067 0.00073
Cl22 0.00061 0.00188 0.00033
Cl23 0.00052 -0.00005 0.00020
Cl24 0.00089 0.00025 -0.00022
Mn1 0.00039 -0.00086 -0.00062
Mn2 -0.00189 -0.00010 0.00131
Co1 0.00171 -0.00145 -0.00040
Sr1 -0.00035 -0.00132 0.00272
Sr2 -0.00028 0.00050 -0.00103
Sr3 -0.00195 0.00181 -0.00051
Sr4 0.00021 -0.00046 -0.00037
Sr5 0.00175 0.00553 -0.00161
Sr6 -0.00145 -0.00199 0.00051
Eu1 0.00782 0.01236 0.00563
Eu2 -0.00026 0.00291 0.00119
Eu3 0.00153 0.00183 -0.00031

Cl14 moved by -0.00606 -0.01372 0.00006
Cl1 0.00044 0.00004 -0.00112
Cl2 -0.00119 -0.00013 0.00032
Cl3 0.00173 -0.01139 0.00498
Cl4 -0.00012 0.00070 -0.00107
Cl5 0.00064 0.00169 -0.00112
Cl6 0.00075 -0.00074 -0.00115
Cl7 -0.00006 -0.00015 0.00006
Cl8 0.00060 -0.00110 0.00066
Cl9 -0.01172 0.00385 -0.00088
Cl10 -0.00010 -0.00084 0.00029
Cl11 0.00005 -0.00060 -0.00084
Cl12 0.00053 -0.00151 -0.00116
Cl13 -0.00020 0.00076 -0.00535
Cl14 0.02394 0.04607 0.00216
Cl15 -0.00139 -0.00075 0.00164
Cl16 -0.00006 0.00031 -0.00030
Cl17 0.00116 -0.00107 -0.00669
Cl18 0.00009 -0.00055 0.00037
Cl19 0.00134 -0.01218 0.00626
Cl20 -0.00107 -0.00001 -0.00071
Cl21 -0.00025 -0.00078 0.00060
Cl22 0.00056 0.00111 -0.00001
Cl23 0.00029 -0.00001 0.00035
Cl24 0.00098 0.00029 -0.00041
Mn1 0.00038 -0.00091 -0.00029
Mn2 -0.00040 -0.00083 0.00279
Co1 0.00214 -0.00102 -0.00065
Sr1 0.00196 0.00108 0.00048
Sr2 -0.00128 -0.00055 -0.00001
Sr3 -0.00180 0.00172 -0.00025
Sr4 0.00008 -0.00024 -0.00048
Sr5 -0.00220 -0.00199 0.00295
Sr6 -0.00332 -0.00011 -0.00034
Eu1 -0.01093 -0.01536 -0.00158
Eu2 -0.00129 -0.00330 0.00051
Eu3 -0.00031 -0.00148 -0.00002

Cl14 moved by 0.00283 0.00090 0.01470
Cl1 0.00039 0.00007 0.00004
Cl2 -0.00088 -0.00029 0.00183
Cl3 -0.00011 -0.00520 -0.00129
Cl4 -0.00033 -0.00007 -0.00005
Cl5 0.00111 0.00162 0.00035
Cl6 0.00139 -0.00054 -0.00065
Cl7 -0.00032 -0.00015 0.00154
Cl8 0.00029 -0.00078 0.00161
Cl9 0.00594 -0.00024 -0.00685
Cl10 0.00029 0.00008 0.00006
Cl11 0.00017 -0.00101 -0.00031
Cl12 -0.00051 0.00026 -0.00258
Cl13 0.00183 0.00534 0.01104
Cl14 -0.01957 -0.00099 -0.05198
Cl15 -0.00193 -0.00118 0.00364
Cl16 -0.00018 0.00002 0.00039
Cl17 -0.00037 0.00738 0.00901
Cl18 0.00026 -0.00013 0.00250
Cl19 0.00160 -0.00523 0.00024
Cl20 0.00071 0.00052 -0.00400
Cl21 0.00001 -0.00053 0.00179
Cl22 0.00096 0.00247 0.00133
Cl23 0.00155 -0.00083 0.00273
Cl24 0.00090 0.00033 0.00125
Mn1 0.00036 -0.00107 -0.00322
Mn2 -0.00271 -0.00057 -0.00106
Co1 0.00177 -0.00156 -0.00300
Sr1 0.00025 -0.00086 0.00100
Sr2 -0.00006 -0.00006 -0.00360
Sr3 -0.00199 0.00189 -0.00309
Sr4 0.00031 -0.00037 -0.00340
Sr5 -0.00123 0.00115 0.00793
Sr6 -0.00213 -0.00181 -0.00068
Eu1 0.00349 0.00458 0.01126
Eu2 0.00854 -0.00338 0.01845
Eu3 0.00017 0.00116 0.00782

Cl14 moved by -0.00283 -0.00090 -0.01470
Cl1 0.00041 0.00019 -0.00237
Cl2 -0.00148 0.00009 -0.00118
Cl3 0.00088 0.00541 -0.00011
Cl4 0.00005 0.00073 -0.00256
Cl5 0.00028 0.00184 -0.00224
Cl6 0.00168 -0.00063 -0.00069
Cl7 0.00022 -0.00024 -0.00135
Cl8 0.00091 -0.00147 -0.00031
Cl9 -0.00519 0.00037 0.00526
Cl10 -0.00090 -0.00081 0.00047
Cl11 0.00156 -0.00055 -0.00253
Cl12 0.00067 -0.00012 0.00094
Cl13 -0.00190 -0.00398 -0.01238
Cl14 0.01807 0.00143 0.05231
Cl15 -0.00089 -0.00055 0.00007
Cl16 -0.00002 0.00084 -0.00191
Cl17 0.00072 -0.00588 -0.00987
Cl18 0.00003 -0.00048 -0.00106
Cl19 0.00067 0.00505 0.00120
Cl20 -0.00130 0.00106 0.00123
Cl21 -0.00047 -0.00091 -0.00045
Cl22 0.00021 0.00050 -0.00102
Cl23 -0.00071 0.00076 -0.00212
Cl24 0.00097 0.00021 -0.00186
Mn1 0.00040 -0.00070 0.00229
Mn2 0.00046 -0.00037 0.00515
Co1 0.00207 -0.00091 0.00193
Sr1 0.00133 0.00060 0.00225
Sr2 -0.00149 0.00000 0.00255
Sr3 -0.00175 0.00164 0.00231
Sr4 -0.00001 -0.00033 0.00253
Sr5 0.00094 0.00248 -0.00672
Sr6 -0.00266 -0.00028 0.00080
Eu1 -0.00575 -0.00660 -0.00673
Eu2 -0.00921 0.00263 -0.01565
Eu3 0.00123 -0.00099 -0.00816

Cl15 moved by 0.01500 0.00001 0.00000
Cl1 0.00018 0.00037 -0.00129
Cl2 -0.00099 0.00031 0.00060
Cl3 0.00037 0.00010 -0.00118
Cl4 -0.00013 0.00030 -0.00176
Cl5 0.01009 0.00197 0.00291
Cl6 0.00186 -0.00020 -0.00099
Cl7 0.00142 0.00013 0.00035
Cl8 0.01287 0.00263 0.00033
Cl9 0.00038 0.00007 -0.00131
Cl10 -0.00031 -0.00033 -0.00023
Cl11 0.00421 -0.00452 -0.00525
Cl12 0.00010 -0.00017 -0.00146
Cl13 -0.00094 0.00093 -0.00105
Cl14 -0.00024 0.00000 -0.00004
Cl15 -0.04172 0.00359 0.02194
Cl16 -0.00020 0.00283 0.00215
Cl17 0.00017 0.00069 -0.00106
Cl18 0.00053 -0.00045 0.00072
Cl19 0.00113 -0.00006 0.00048
Cl20 -0.00027 0.00079 -0.00188
Cl21 -0.00021 -0.00414 -0.00039
Cl22 -0.00075 0.00357 0.00061
Cl23 0.00046 -0.00036 -0.00049
Cl24 -0.00113 -0.00017 -0.00850
Mn1 0.00662 -0.00479 -0.00468
Mn2 0.00742 0.00056 -0.00873
Co1 0.00118 -0.00302 -0.00254
Sr1 0.00077 -0.00001 0.00247
Sr2 -0.00159 -0.00034 0.00079
Sr3 0.00126 -0.00120 0.00212
Sr4 0.00097 0.00036 -0.00011
Sr5 -0.00117 0.00185 0.00162
Sr6 -0.00136 -0.00022 -0.00017
Eu1 -0.00109 -0.00093 0.00328
Eu2 -0.00070 -0.00021 0.00197
Eu3 0.00077 0.00008 0.00080

Cl15 moved by -0.01500 -0.00001 0.00000
Cl1 0.00062 -0.00011 -0.00104
Cl2 -0.00138 -0.00051 0.00005
Cl3 0.00038 0.00013 -0.00017
Cl4 -0.00014 0.00036 -0.00085
Cl5 -0.00868 0.00141 -0.00474
Cl6 0.00121 -0.00096 -0.00037
Cl7 -0.00152 -0.00052 -0.00018
Cl8 -0.01158 -0.00470 0.00092
Cl9 0.00037 0.00007 -0.00029
Cl10 -0.00031 -0.00042 0.00078
Cl11 -0.00251 0.00301 0.00246
Cl12 0.00005 0.00030 -0.00021
Cl13 0.00088 0.00060 0.00003
Cl14 -0.00023 0.00003 0.00102
Cl15 0.03827 -0.00476 -0.01822
Cl16 -0.00004 -0.00198 -0.00368
Cl17 0.00019 0.00062 -0.00006
Cl18 -0.00024 -0.00016 0.00072
Cl19 0.00111 -0.00014 0.00091
Cl20 -0.00032 0.00080 -0.00088
Cl21 -0.00027 0.00268 0.00172
Cl22 0.00192 -0.00050 -0.00032
Cl23 0.00036 0.00029 0.00107
Cl24 0.00292 0.00071 0.00790
Mn1 -0.00487 0.00246 0.00316
Mn2 -0.01000 -0.00177 0.01355
Co1 0.00269 0.00050 0.00144
Sr1 0.00083 -0.00024 0.00075
Sr2 0.00003 0.00028 -0.00183
Sr3 -0.00503 0.00482 -0.00301
Sr4 -0.00068 -0.00106 -0.00075
Sr5 0.00060 0.00163 -0.00003
Sr6 -0.00341 -0.00186 0.00031
Eu1 -0.00103 -0.00086 0.00126
Eu2 -0.00083 -0.00018 -0.00022
Eu3 0.00065 0.00003 -0.00116

Cl15 moved by 0.00606 0.01372 -0.00006
Cl1 0.00054 0.00029 -0.00174
Cl2 0.00038 0.00261 -0.00018
Cl3 0.00037 0.00013 -0.00111
Cl4 -0.00010 0.00038 -0.00161
Cl5 0.00418 0.00298 -0.00026
Cl6 0.00178 -0.00048 -0.00133
Cl7 0.00019 -0.00046 0.00068
Cl8 0.00558 0.00072 0.00026
Cl9 0.00040 0.00001 -0.00120
Cl10 -0.00031 -0.00039 -0.00015
Cl11 0.00104 -0.00175 -0.00151
Cl12 0.00009 0.00018 -0.00131
Cl13 -0.00090 0.00075 -0.00217
Cl14 -0.00028 -0.00009 -0.00001
Cl15 -0.01372 -0.03422 0.02250
Cl16 0.00251 0.00610 0.00559
Cl17 0.00017 0.00061 -0.00101
Cl18 -0.00048 -0.00001 -0.00030
Cl19 0.00104 0.00007 0.00072
Cl20 -0.00026 0.00083 -0.00180
Cl21 -0.00085 0.00211 0.00233
Cl22 -0.00015 0.01493 -0.00418
Cl23 0.00043 -0.00011 -0.00024
Cl24 0.00038 -0.00200 -0.00162
Mn1 -0.00240 0.00427 -0.00227
Mn2 0.00678 0.00530 -0.01047
Co1 -0.00135 -0.00587 -0.00371
Sr1 0.00076 -0.00018 0.00255
Sr2 -0.00107 0.00018 0.00024
Sr3 -0.00216 0.00459 -0.00338
Sr4 -0.00002 -0.00064 -0.00066
Sr5 -0.00065 0.00253 0.00085
Sr6 -0.00080 -0.00218 0.00074
Eu1 -0.00118 -0.00108 0.00341
Eu2 -0.00072 -0.00017 0.00174
Eu3 0.00078 0.00010 0.00059

Cl15 moved by -0.00606 -0.01372 0.00006
Cl1 0.00026 -0.00004 -0.00059
Cl2 -0.00270 -0.00274 0.00078
Cl3 0.00038 0.00010 -0.00024
Cl4 -0.00017 0.00028 -0.00099
Cl5 -0.00287 0.00048 -0.00165
Cl6 0.00129 -0.00068 -0.00004
Cl7 -0.00030 0.00007 -0.00050
Cl8 -0.00426 -0.00296 0.00101
Cl9 0.00034 0.00014 -0.00040
Cl10 -0.00030 -0.00035 0.00070
Cl11 0.00070 0.00017 -0.00135
Cl12 0.00007 -0.00005 -0.00035
Cl13 0.00085 0.00077 0.00116
Cl14 -0.00019 0.00012 0.00099
Cl15 0.01110 0.03247 -0.01964
Cl16 -0.00265 -0.00511 -0.00693
Cl17 0.00019 0.00069 -0.00011
Cl18 0.00077 -0.00059 0.00172
Cl19 0.00121 -0.00027 0.00068
Cl20 -0.00033 0.00076 -0.00095
Cl21 0.00040 -0.00356 -0.00100
Cl22 0.00137 -0.01226 0.00467
Cl23 0.00039 0.00005 0.00082
Cl24 0.00147 0.00252 0.00110
Mn1 0.00313 -0.00595 0.00136
Mn2 -0.00932 -0.00618 0.01511
Co1 0.00517 0.00338 0.00265
Sr1 0.00084 -0.00007 0.00067
Sr2 -0.00049 -0.00023 -0.00130
Sr3 -0.00164 -0.00104 0.00253
Sr4 0.00030 -0.00007 -0.00019
Sr5 0.00006 0.00096 0.00073
Sr6 -0.00398 0.00008 -0.00060
Eu1 -0.00094 -0.00071 0.00112
Eu2 -0.00081 -0.00021 0.00000
Eu3 0.00064 0.00002 -0.00096

Cl15 moved by 0.00283 0.00090 0.01470
Cl1 0.00027 -0.00047 -0.00015
Cl2 -0.00254 -0.00105 -0.00194
Cl3 0.00038 0.00010 0.00073
Cl4 -0.00031 0.00039 -0.00003
Cl5 -0.00128 0.00095 -0.00405
Cl6 0.00126 -0.00087 0.00019
Cl7 0.00089 0.00021 0.00022
Cl8 0.00119 -0.00307 -0.00218
Cl9 0.00036 0.00012 0.00055
Cl10 -0.00026 -0.00043 0.00175
Cl11 -0.00232 0.00268 0.00124
Cl12 0.00014 0.00004 0.00047
Cl13 0.00172 -0.00049 0.00465
Cl14 -0.00014 0.00019 0.00213
Cl15 0.01140 0.01114 -0.06402
Cl16 0.00232 0.00630 0.00231
Cl17 0.00016 0.00064 0.00098
Cl18 0.00093 -0.00060 0.00239
Cl19 0.00092 -0.00014 0.00190
Cl20 -0.00041 0.00080 0.00010
Cl21 -0.00051 0.00034 -0.00030
Cl22 0.00064 -0.00738 -0.00037
Cl23 0.00045 0.00048 0.00208
Cl24 -0.00324 0.00242 0.01824
Mn1 -0.00036 -0.00113 0.00880
Mn2 -0.01091 -0.00606 0.02112
Co1 0.00251 0.00056 0.00685
Sr1 0.00088 -0.00018 -0.00119
Sr2 0.00046 0.00032 -0.00395
Sr3 0.00045 -0.00296 0.01046
Sr4 -0.00069 -0.00197 -0.00109
Sr5 -0.00038 0.00119 -0.00168
Sr6 -0.00318 -0.00123 -0.00011
Eu1 -0.00066 -0.00064 -0.00093
Eu2 -0.00090 -0.00022 -0.00216
Eu3 0.00073 0.00003 -0.00300

Cl15 moved by -0.00283 -0.00090 -0.01470
Cl1 0.00053 0.00073 -0.00217
Cl2 0.00018 0.00084 0.00261
Cl3 0.00037 0.00013 -0.00208
Cl4 0.00004 0.00027 -0.00256
Cl5 0.00265 0.00253 0.00210
Cl6 0.00181 -0.00030 -0.00157
Cl7 -0.00101 -0.00060 -0.00004
Cl8 -0.00004 0.00078 0.00349
Cl9 0.00038 0.00002 -0.00215
Cl10 -0.00036 -0.00031 -0.00121
Cl11 0.00400 -0.00419 -0.00406
Cl12 0.00003 0.00009 -0.00214
Cl13 -0.00173 0.00198 -0.00554
Cl14 -0.00033 -0.00016 -0.00115
Cl15 -0.01337 -0.01296 0.06777
Cl16 -0.00246 -0.00528 -0.00376
Cl17 0.00020 0.00067 -0.00211
Cl18 -0.00065 -0.00001 -0.00096
Cl19 0.00132 -0.00007 -0.00051
Cl20 -0.00018 0.00079 -0.00285
Cl21 0.00004 -0.00176 0.00166
Cl22 0.00052 0.01031 0.00064
Cl23 0.00037 -0.00055 -0.00151
Cl24 0.00527 -0.00196 -0.01942
Mn1 0.00128 -0.00070 -0.00978
Mn2 0.00778 0.00469 -0.01608
Co1 0.00135 -0.00300 -0.00788
Sr1 0.00071 -0.00007 0.00441
Sr2 -0.00203 -0.00038 0.00290
Sr3 -0.00445 0.00700 -0.01181
Sr4 0.00098 0.00127 0.00020
Sr5 -0.00021 0.00228 0.00327
Sr6 -0.00160 -0.00087 0.00029
Eu1 -0.00145 -0.00115 0.00546
Eu2 -0.00063 -0.00016 0.00390
Eu3 0.00068 0.00009 0.00263

Cl16 moved by 0.01500 0.00001 0.00000
Cl1 0.00040 0.00011 -0.00154
Cl2 -0.00247 -0.00029 0.00027
Cl3 0.00037 0.00007 -0.00097
Cl4 -0.00012 0.00033 -0.00162
Cl5 0.00089 0.00014 0.00057
Cl6 0.00101 -0.00138 -0.00079
Cl7 0.00005 -0.00052 -0.00033
Cl8 0.00268 -0.00281 -0.00281
Cl9 0.00085 -0.00003 -0.00054
Cl10 -0.00030 -0.00034 -0.00003
Cl11 0.01879 0.00108 -0.00234
Cl12 0.00088 0.00064 -0.00146
Cl13 0.00034 0.00123 -0.00026
Cl14 -0.00045 0.00007 0.00045
Cl15 -0.00146 0.00201 0.00413
Cl16 -0.07054 -0.01034 0.04356
Cl17 0.00017 0.00068 -0.00087
Cl18 0.00015 -0.00028 0.00038
Cl19 0.00004 -0.00098 -0.00259
Cl20 -0.00028 0.00060 -0.00185
Cl21 -0.00004 -0.00038 0.00051
Cl22 0.00856 0.01203 -0.00147
Cl23 0.00041 -0.00003 -0.00002
Cl24 0.00087 0.00020 -0.00039
Mn1 0.00065 -0.00011 -0.00104
Mn2 -0.00014 -0.00183 0.00083
Co1 0.03235 0.01011 -0.03937
Sr1 0.00084 -0.00015 0.00229
Sr2 -0.00074 0.00002 0.00011
Sr3 -0.00244 0.00176 -0.00035
Sr4 0.00004 -0.00042 0.00016
Sr5 0.00496 -0.00188 0.00680
Sr6 0.00491 -0.00860 -0.00420
Eu1 -0.00076 -0.00031 0.00268
Eu2 -0.00077 -0.00009 0.00134
Eu3 0.00032 -0.00029 0.00076

Cl16 moved by -0.01500 -0.00001 0.00000
Cl1 0.00040 0.00014 -0.00078
Cl2 0.00012 0.00007 0.00043
Cl3 0.00038 0.00016 -0.00038
Cl4 -0.00015 0.00033 -0.00097
Cl5 0.00050 0.00333 -0.00248
Cl6 0.00207 0.00022 -0.00057
Cl7 -0.00015 0.00014 0.00051
Cl8 -0.00149 0.00055 0.00407
Cl9 -0.00011 0.00017 -0.00106
Cl10 -0.00032 -0.00040 0.00058
Cl11 -0.01730 -0.00282 -0.00041
Cl12 -0.00073 -0.00051 -0.00019
Cl13 -0.00038 0.00031 -0.00075
Cl14 -0.00001 -0.00005 0.00053
Cl15 -0.00131 -0.00374 -0.00044
Cl16 0.07032 0.01022 -0.04390
Cl17 0.00020 0.00062 -0.00025
Cl18 0.00014 -0.00033 0.00106
Cl19 0.00225 0.00078 0.00395
Cl20 -0.00031 0.00099 -0.00090
Cl21 -0.00043 -0.00107 0.00083
Cl22 -0.00734 -0.00888 0.00170
Cl23 0.00041 -0.00004 0.00060
Cl24 0.00099 0.00033 -0.00023
Mn1 0.00011 -0.00167 0.00012
Mn2 -0.00215 0.00093 0.00329
Co1 -0.02793 -0.01201 0.03661
Sr1 0.00076 -0.00010 0.00092
Sr2 -0.00082 -0.00007 -0.00117
Sr3 -0.00131 0.00177 -0.00042
Sr4 0.00026 -0.00028 -0.00103
Sr5 -0.00547 0.00523 -0.00499
Sr6 -0.01019 0.00704 0.00462
Eu1 -0.00135 -0.00148 0.00185
Eu2 -0.00076 -0.00029 0.00040
Eu3 0.00109 0.00040 -0.00114

Cl16 moved by 0.00606 0.01372 -0.00006
Cl1 0.00035 0.00001 -0.00166
Cl2 -0.00153 -0.00048 -0.00194
Cl3 0.00039 0.00016 -0.00090
Cl4 -0.00012 0.00036 -0.00163
Cl5 0.00039 0.00361 -0.00143
Cl6 0.00141 0.00020 0.00001
Cl7 0.00007 -0.00010 -0.00020
Cl8 0.00006 -0.00169 0.00090
Cl9 0.00002 0.00027 -0.00144
Cl10 -0.00032 -0.00041 -0.00003
Cl11 0.00814 -0.00024 -0.00197
Cl12 -0.00022 -0.00019 -0.00050
Cl13 0.00148 0.00670 -0.00243
Cl14 -0.00014 0.00008 0.00005
Cl15 0.00071 0.00486 0.00736
Cl16 -0.03834 -0.04190 0.03735
Cl17 0.00017 0.00063 -0.00086
Cl18 0.00016 -0.00036 0.00043
Cl19 0.00040 -0.00140 0.00190
Cl20 -0.00026 0.00081 -0.00173
Cl21 -0.00015 -0.00049 0.00023
Cl22 0.01262 0.01280 -0.00285
Cl23 0.00042 0.00000 -0.00003
Cl24 0.00082 0.00030 -0.00021
Mn1 0.00142 -0.00173 -0.00019
Mn2 -0.00208 -0.00451 0.00049
Co1 0.02566 0.01411 -0.03668
Sr1 0.00085 -0.00013 0.00226
Sr2 -0.00075 0.00005 0.00002
Sr3 -0.00182 0.00265 -0.00050
Sr4 -0.00007 -0.00067 0.00047
Sr5 0.00052 0.00217 0.00168
Sr6 -0.00875 0.00569 -0.00039
Eu1 -0.00135 -0.00115 0.00256
Eu2 -0.00078 -0.00023 0.00157
Eu3 0.00062 0.00023 0.00032

Cl16 moved by -0.00606 -0.01372 0.00006
Cl1 0.00045 0.00025 -0.00066
Cl2 -0.00082 0.00026 0.00260
Cl3 0.00036 0.00007 -0.00045
Cl4 -0.00015 0.00030 -0.00097
Cl5 0.00099 -0.00012 -0.00048
Cl6 0.00165 -0.00137 -0.00137
Cl7 -0.00017 -0.00028 0.00038
Cl8 0.00110 -0.00053 0.00042
Cl9 0.00073 -0.00013 -0.00016
Cl10 -0.00029 -0.00033 0.00058
Cl11 -0.00661 -0.00131 -0.00086
Cl12 0.00039 0.00032 -0.00116
Cl13 -0.00155 -0.00537 0.00153
Cl14 -0.00033 -0.00005 0.00093
Cl15 -0.00359 -0.00673 -0.00386
Cl16 0.03773 0.04301 -0.03750
Cl17 0.00019 0.00068 -0.00026
Cl18 0.00013 -0.00025 0.00100
Cl19 0.00186 0.00119 -0.00055
Cl20 -0.00033 0.00078 -0.00102
Cl21 -0.00032 -0.00096 0.00111
Cl22 -0.01111 -0.00955 0.00303
Cl23 0.00040 -0.00007 0.00060
Cl24 0.00105 0.00024 -0.00042
Mn1 -0.00067 -0.00004 -0.00072
Mn2 -0.00018 0.00358 0.00361
Co1 -0.02131 -0.01677 0.03453
Sr1 0.00074 -0.00011 0.00096
Sr2 -0.00081 -0.00010 -0.00107
Sr3 -0.00192 0.00086 -0.00027
Sr4 0.00036 -0.00003 -0.00133
Sr5 -0.00116 0.00132 -0.00017
Sr6 0.00389 -0.00784 0.00054
Eu1 -0.00076 -0.00063 0.00196
Eu2 -0.00075 -0.00016 0.00017
Eu3 0.00079 -0.00011 -0.00068

Cl16 moved by 0.00283 0.00090 0.01470
Cl1 0.00055 0.00033 0.00072
Cl2 -0.00133 -0.00249 0.00757
Cl3 0.00025 0.00018 0.00050
Cl4 -0.00021 0.00026 0.00021
Cl5 0.00043 0.00094 -0.00303
Cl6 0.00210 -0.00068 -0.00250
Cl7 -0.00007 -0.00013 0.00136
Cl8 -0.00288 0.00107 0.00332
Cl9 0.00119 -0.00041 0.00105
Cl10 -0.00036 -0.00036 0.00183
Cl11 0.00275 -0.00154 -0.00544
Cl12 0.00066 0.00064 -0.00083
Cl13 -0.00160 -0.00274 -0.00161
Cl14 -0.00035 -0.00043 0.00165
Cl15 0.00155 0.00535 0.00470
Cl16 0.02769 0.01654 -0.08409
Cl17 0.00025 0.00063 0.00090
Cl18 0.00016 -0.00029 0.00214
Cl19 -0.00148 0.00376 0.01294
Cl20 -0.00025 0.00115 0.00028
Cl21 -0.00012 -0.00114 0.00094
Cl22 -0.00259 -0.00125 -0.00448
Cl23 0.00035 -0.00008 0.00182
Cl24 0.00084 0.00033 0.00071
Mn1 0.00039 -0.00179 -0.00056
Mn2 -0.00134 0.00138 0.00855
Co1 -0.02458 -0.01653 0.04753
Sr1 0.00064 -0.00013 -0.00142
Sr2 -0.00075 -0.00018 -0.00347
Sr3 -0.00223 0.00114 -0.00280
Sr4 0.00095 0.00016 -0.00386
Sr5 0.00397 -0.00145 0.01164
Sr6 -0.00400 -0.00048 0.00779
Eu1 -0.00152 -0.00191 0.00142
Eu2 -0.00066 -0.00019 -0.00200
Eu3 0.00161 0.00036 -0.00347

Cl16 moved by -0.00283 -0.00090 -0.01470
Cl1 0.00025 -0.00008 -0.00304
Cl2 -0.00101 0.00234 -0.00704
Cl3 0.00050 0.00006 -0.00185
Cl4 -0.00006 0.00040 -0.00280
Cl5 0.00095 0.00252 0.00115
Cl6 0.00097 -0.00049 0.00110
Cl7 -0.00003 -0.00025 -0.00116
Cl8 0.00411 -0.00333 -0.00204
Cl9 -0.00043 0.00055 -0.00263
Cl10 -0.00026 -0.00039 -0.00128
Cl11 -0.00095 0.00001 0.00256
Cl12 -0.00049 -0.00050 -0.00085
Cl13 0.00155 0.00423 0.00058
Cl14 -0.00012 0.00046 -0.00067
Cl15 -0.00442 -0.00726 -0.00109
Cl16 -0.03022 -0.01604 0.08368
Cl17 0.00011 0.00068 -0.00202
Cl18 0.00013 -0.00032 -0.00070
Cl19 0.00365 -0.00383 -0.01118
Cl20 -0.00034 0.00045 -0.00302
Cl21 -0.00035 -0.00030 0.00041
Cl22 0.00366 0.00412 0.00483
Cl23 0.00047 0.00001 -0.00124
Cl24 0.00103 0.00021 -0.00132
Mn1 0.00038 0.00002 -0.00039
Mn2 -0.00095 -0.00233 -0.00444
Co1 0.03041 0.01500 -0.05058
Sr1 0.00096 -0.00012 0.00463
Sr2 -0.00081 0.00012 0.00241
Sr3 -0.00151 0.00239 0.00201
Sr4 -0.00067 -0.00087 0.00299
Sr5 -0.00412 0.00451 -0.00932
Sr6 -0.00076 -0.00164 -0.00762
Eu1 -0.00060 0.00011 0.00313
Eu2 -0.00086 -0.00019 0.00373
Eu3 -0.00018 -0.00024 0.00309

Cl17 moved by 0.01500 0.00001 0.00000
Cl1 0.00105 -0.00035 -0.00058
Cl2 -0.00117 -0.00012 0.00047
Cl3 0.00091 -0.00041 -0.00154
Cl4 -0.00142 0.00094 -0.00109
Cl5 0.00070 0.00173 -0.00090
Cl6 0.00150 -0.00062 -0.00073
Cl7 -0.00026 -0.00004 0.00006
Cl8 0.00058 -0.00113 0.00070
Cl9 0.00097 0.00067 -0.00120
Cl10 0.02926 -0.00032 0.00038
Cl11 0.00085 -0.00072 -0.00137
Cl12 0.00093 -0.00041 0.00004
Cl13 0.00002 0.00071 -0.00055
Cl14 -0.00218 -0.00019 0.00037
Cl15 -0.00141 -0.00088 0.00183
Cl16 -0.00012 0.00043 -0.00069
Cl17 -0.04917 -0.00122 -0.00518
Cl18 -0.00161 -0.00020 0.00076
Cl19 0.00073 -0.00024 0.00082
Cl20 -0.00110 -0.00028 -0.00185
Cl21 -0.00020 -0.00066 0.00075
Cl22 0.00061 0.00149 0.00022
Cl23 0.00047 0.00062 0.00093
Cl24 0.00179 0.00045 -0.00098
Mn1 0.00045 -0.00095 -0.00045
Mn2 -0.00114 -0.00050 0.00202
Co1 0.00190 -0.00123 -0.00068
Sr1 0.00728 0.00741 0.00398
Sr2 0.00404 0.00159 -0.00590
Sr3 -0.00188 0.00192 -0.00071
Sr4 0.00008 -0.00045 -0.00098
Sr5 -0.00035 0.00151 0.00095
Sr6 -0.00229 -0.00095 -0.00016
Eu1 -0.00118 -0.00082 0.00299
Eu2 0.00352 -0.00468 0.00004
Eu3 0.00783 -0.00209 0.00823

Cl17 moved by -0.01500 -0.00001 0.00000
Cl1 -0.00025 0.00062 -0.00174
Cl2 -0.00118 -0.00008 0.00017
Cl3 -0.00016 0.00065 0.00018
Cl4 0.00115 -0.00020 -0.00154
Cl5 0.00068 0.00174 -0.00099
Cl6 0.00157 -0.00055 -0.00064
Cl7 0.00017 -0.00034 0.00012
Cl8 0.00062 -0.00112 0.00060
Cl9 -0.00023 -0.00054 -0.00040
Cl10 -0.02986 -0.00046 0.00018
Cl11 0.00088 -0.00083 -0.00147
Cl12 -0.00078 0.00055 -0.00171
Cl13 -0.00006 0.00080 -0.00044
Cl14 0.00171 0.00026 0.00068
Cl15 -0.00140 -0.00085 0.00187
Cl16 -0.00008 0.00043 -0.00085
Cl17 0.04954 0.00245 0.00412
Cl18 0.00190 -0.00044 0.00059
Cl19 0.00152 0.00004 0.00057
Cl20 0.00051 0.00178 -0.00087
Cl21 -0.00027 -0.00079 0.00058
Cl22 0.00056 0.00149 0.00010
Cl23 0.00034 -0.00069 -0.00036
Cl24 0.00007 0.00009 0.00036
Mn1 0.00031 -0.00081 -0.00048
Mn2 -0.00113 -0.00044 0.00207
Co1 0.00194 -0.00125 -0.00038
Sr1 -0.00544 -0.00725 -0.00062
Sr2 -0.00583 -0.00177 0.00519
Sr3 -0.00185 0.00160 -0.00006
Sr4 0.00021 -0.00024 0.00012
Sr5 -0.00023 0.00197 0.00063
Sr6 -0.00249 -0.00114 0.00031
Eu1 -0.00093 -0.00098 0.00154
Eu2 -0.00484 0.00397 0.00161
Eu3 -0.00669 0.00236 -0.00906

Cl17 moved by 0.00606 0.01372 -0.00006
Cl1 0.00126 0.00023 -0.00058
Cl2 -0.00114 -0.00003 0.00041
Cl3 0.00110 0.00097 -0.00122
Cl4 -0.00024 0.01150 -0.00664
Cl5 0.00070 0.00176 -0.00097
Cl6 0.00149 -0.00051 -0.00075
Cl7 -0.00015 -0.00028 -0.00032
Cl8 0.00055 -0.00123 0.00070
Cl9 0.00015 0.00042 -0.00081
Cl10 0.01172 -0.00434 0.00034
Cl11 0.00084 -0.00081 -0.00140
Cl12 0.00016 0.00006 -0.00094
Cl13 0.00014 0.00096 -0.00023
Cl14 -0.00124 0.00174 0.00649
Cl15 -0.00138 -0.00092 0.00182
Cl16 -0.00008 0.00040 -0.00077
Cl17 -0.02190 -0.04410 -0.00138
Cl18 -0.00052 0.00011 0.00577
Cl19 0.00113 -0.00042 0.00043
Cl20 -0.00171 0.01191 -0.00670
Cl21 -0.00022 -0.00037 0.00078
Cl22 0.00059 0.00155 0.00020
Cl23 -0.00008 0.00154 0.00058
Cl24 0.00169 0.00042 -0.00115
Mn1 0.00035 -0.00101 -0.00017
Mn2 -0.00125 -0.00049 0.00201
Co1 0.00190 -0.00124 -0.00061
Sr1 0.00867 0.01212 0.00488
Sr2 0.00236 0.00444 -0.00426
Sr3 -0.00233 0.00230 -0.00100
Sr4 0.00114 -0.00155 0.00010
Sr5 0.00014 0.00222 0.00038
Sr6 -0.00234 -0.00112 0.00020
Eu1 -0.00230 -0.00214 0.00337
Eu2 -0.00073 0.00289 0.00098
Eu3 0.00153 0.00304 0.00048

Cl17 moved by -0.00606 -0.01372 0.00006
Cl1 -0.00046 0.00000 -0.00173
Cl2 -0.00122 -0.00017 0.00024
Cl3 -0.00033 -0.00074 -0.00015
Cl4 0.00004 -0.01102 0.00420
Cl5 0.00069 0.00171 -0.00092
Cl6 0.00157 -0.00066 -0.00061
Cl7 0.00005 -0.00010 0.00051
Cl8 0.00065 -0.00102 0.00060
Cl9 0.00060 -0.00026 -0.00079
Cl10 -0.01235 0.00362 0.00021
Cl11 0.00089 -0.00074 -0.00144
Cl12 0.00001 0.00006 -0.00071
Cl13 -0.00018 0.00056 -0.00076
Cl14 0.00080 -0.00168 -0.00554
Cl15 -0.00144 -0.00081 0.00189
Cl16 -0.00012 0.00046 -0.00076
Cl17 0.02126 0.04453 -0.00044
Cl18 0.00080 -0.00075 -0.00434
Cl19 0.00112 0.00021 0.00097
Cl20 0.00109 -0.01010 0.00379
Cl21 -0.00025 -0.00107 0.00056
Cl22 0.00058 0.00144 0.00012
Cl23 0.00089 -0.00159 -0.00001
Cl24 0.00018 0.00011 0.00053
Mn1 0.00042 -0.00076 -0.00076
Mn2 -0.00102 -0.00045 0.00208
Co1 0.00195 -0.00123 -0.00046
Sr1 -0.00622 -0.01129 -0.00122
Sr2 -0.00408 -0.00455 0.00350
Sr3 -0.00141 0.00122 0.00022
Sr4 -0.00086 0.00086 -0.00098
Sr5 -0.00072 0.00125 0.00119
Sr6 -0.00243 -0.00097 -0.00006
Eu1 0.00018 0.00035 0.00118
Eu2 -0.00058 -0.00351 0.00071
Eu3 -0.00009 -0.00291 -0.00081

Cl17 moved by 0.00283 0.00090 0.01470
Cl1 0.00025 0.00017 -0.00105
Cl2 -0.00087 -0.00022 0.00167
Cl3 0.00129 -0.00016 -0.00319
Cl4 0.00007 -0.00477 -0.00190
Cl5 0.00120 0.00149 0.00062
Cl6 0.00145 -0.00064 0.00056
Cl7 -0.00026 -0.00049 0.00127
Cl8 0.00023 -0.00085 0.00170
Cl9 0.00097 0.00055 -0.00100
Cl10 0.00542 -0.00065 -0.00597
Cl11 0.00061 -0.00058 -0.00033
Cl12 0.00100 -0.00064 0.00134
Cl13 0.00042 0.00091 0.00127
Cl14 -0.00085 0.00672 0.00980
Cl15 -0.00189 -0.00113 0.00350
Cl16 -0.00040 0.00025 0.00077
Cl17 -0.01325 -0.00147 -0.05142
Cl18 -0.00036 0.00506 0.01149
Cl19 0.00090 -0.00045 0.00200
Cl20 -0.00075 -0.00408 -0.00198
Cl21 0.00006 -0.00012 0.00193
Cl22 0.00091 0.00184 0.00119
Cl23 -0.00030 0.00022 -0.00164
Cl24 0.00026 -0.00009 0.00147
Mn1 0.00019 -0.00110 -0.00313
Mn2 -0.00115 -0.00059 -0.00075
Co1 0.00199 -0.00148 -0.00312
Sr1 0.00478 0.00497 0.01046
Sr2 -0.00322 -0.00099 0.00863
Sr3 -0.00277 0.00210 -0.00358
Sr4 0.00067 -0.00155 -0.00150
Sr5 0.00031 0.00168 -0.00220
Sr6 -0.00228 -0.00092 -0.00269
Eu1 -0.00165 -0.00169 0.00153
Eu2 -0.00152 0.00143 0.00903
Eu3 0.00852 -0.00272 0.01518

Cl17 moved by -0.00283 -0.00090 -0.01470
Cl1 0.00055 0.00009 -0.00130
Cl2 -0.00149 0.00002 -0.00103
Cl3 -0.00054 0.00040 0.00186
Cl4 -0.00036 0.00541 -0.00075
Cl5 0.00018 0.00198 -0.00252
Cl6 0.00162 -0.00052 -0.00192
Cl7 0.00016 0.00011 -0.00109
Cl8 0.00097 -0.00140 -0.00041
Cl9 -0.00024 -0.00042 -0.00058
Cl10 -0.00604 -0.00009 0.00650
Cl11 0.00111 -0.00097 -0.00252
Cl12 -0.00086 0.00078 -0.00303
Cl13 -0.00046 0.00061 -0.00228
Cl14 0.00039 -0.00689 -0.00908
Cl15 -0.00092 -0.00060 0.00020
Cl16 0.00020 0.00061 -0.00231
Cl17 0.01471 0.00239 0.05088
Cl18 0.00061 -0.00550 -0.00976
Cl19 0.00135 0.00024 -0.00060
Cl20 0.00014 0.00569 -0.00072
Cl21 -0.00052 -0.00132 -0.00059
Cl22 0.00026 0.00114 -0.00088
Cl23 0.00112 -0.00029 0.00219
Cl24 0.00161 0.00063 -0.00209
Mn1 0.00057 -0.00067 0.00222
Mn2 -0.00113 -0.00034 0.00484
Co1 0.00185 -0.00100 0.00206
Sr1 -0.00304 -0.00499 -0.00722
Sr2 0.00131 0.00077 -0.00927
Sr3 -0.00098 0.00144 0.00280
Sr4 -0.00036 0.00084 0.00066
Sr5 -0.00090 0.00180 0.00378
Sr6 -0.00250 -0.00118 0.00285
Eu1 -0.00045 -0.00010 0.00297
Eu2 0.00000 -0.00185 -0.00730
Eu3 -0.00792 0.00320 -0.01654

Cl18 moved by 0.01500 0.00001 0.00000
Cl1 0.02914 0.00051 -0.00109
Cl2 -0.00038 0.00058 -0.00014
Cl3 0.00099 0.00034 -0.00123
Cl4 -0.00021 0.00085 -0.00074
Cl5 0.00072 0.00173 -0.00099
Cl6 0.00152 -0.00058 -0.00062
Cl7 -0.00024 -0.00057 -0.00061
Cl8 0.00021 -0.00117 0.00022
Cl9 0.00035 0.00009 -0.00067
Cl10 0.00029 -0.00084 0.00078
Cl11 0.00081 -0.00076 -0.00139
Cl12 0.00007 0.00004 -0.00079
Cl13 0.00001 0.00076 -0.00039
Cl14 -0.00019 0.00006 0.00060
Cl15 -0.00102 -0.00172 0.00264
Cl16 -0.00009 0.00044 -0.00076
Cl17 -0.00158 0.00072 -0.00068
Cl18 -0.05282 -0.00567 -0.01235
Cl19 0.00112 -0.00011 0.00077
Cl20 -0.00047 0.00091 -0.00136
Cl21 -0.00115 0.00068 0.00191
Cl22 0.00055 0.00137 0.00024
Cl23 -0.00027 0.00114 0.00045
Cl24 0.00169 -0.00029 -0.00119
Mn1 -0.00028 -0.00131 0.00023
Mn2 -0.00090 -0.00043 0.00175
Co1 0.00198 -0.00110 -0.00031
Sr1 0.00401 0.00053 -0.00118
Sr2 0.00787 0.01078 0.00372
Sr3 0.00727 -0.00074 0.01208
Sr4 0.00486 -0.00590 -0.00154
Sr5 -0.00030 0.00174 0.00064
Sr6 -0.00243 -0.00105 -0.00004
Eu1 -0.00099 -0.00096 0.00218
Eu2 -0.00084 -0.00023 0.00033
Eu3 0.00072 0.00018 -0.00049

Cl18 moved by -0.01500 -0.00001 0.00000
Cl1 -0.02833 -0.00018 -0.00126
Cl2 -0.00197 -0.00078 0.00079
Cl3 -0.00023 -0.00011 -0.00013
Cl4 -0.00006 -0.00019 -0.00186
Cl5 0.00066 0.00173 -0.00091
Cl6 0.00154 -0.00059 -0.00075
Cl7 0.00014 0.00023 0.00077
Cl8 0.00099 -0.00108 0.00107
Cl9 0.00040 0.00005 -0.00093
Cl10 -0.00090 0.00009 -0.00024
Cl11 0.00092 -0.00079 -0.00145
Cl12 0.00009 0.00009 -0.00087
Cl13 -0.00005 0.00076 -0.00060
Cl14 -0.00027 -0.00002 0.00038
Cl15 -0.00179 -0.00002 0.00107
Cl16 -0.00011 0.00042 -0.00078
Cl17 0.00194 0.00061 -0.00038
Cl18 0.05311 0.00523 0.01358
Cl19 0.00113 -0.00009 0.00062
Cl20 -0.00012 0.00068 -0.00140
Cl21 0.00066 -0.00217 -0.00060
Cl22 0.00063 0.00161 0.00007
Cl23 0.00108 -0.00127 0.00015
Cl24 0.00019 0.00083 0.00058
Mn1 0.00104 -0.00044 -0.00115
Mn2 -0.00137 -0.00051 0.00234
Co1 0.00186 -0.00137 -0.00075
Sr1 -0.00223 -0.00068 0.00416
Sr2 -0.00968 -0.01135 -0.00497
Sr3 -0.01075 0.00414 -0.01232
Sr4 -0.00475 0.00553 0.00077
Sr5 -0.00029 0.00174 0.00094
Sr6 -0.00235 -0.00105 0.00018
Eu1 -0.00112 -0.00084 0.00235
Eu2 -0.00069 -0.00016 0.00141
Eu3 0.00069 -0.00005 0.00012

Cl18 moved by 0.00606 0.01372 -0.00006
Cl1 0.01205 -0.00341 -0.00122
Cl2 -0.00139 -0.00032 0.00060
Cl3 0.00095 0.00030 -0.00137
Cl4 -0.00077 0.00194 -0.00105
Cl5 0.00092 0.00194 -0.00097
Cl6 0.00151 -0.00057 -0.00064
Cl7 -0.00050 0.00661 -0.00337
Cl8 0.00068 -0.00144 -0.00002
Cl9 0.00038 0.00017 -0.00073
Cl10 0.00050 -0.00049 0.00084
Cl11 0.00083 -0.00080 -0.00145
Cl12 0.00011 0.00000 -0.00078
Cl13 0.00001 0.00080 -0.00043
Cl14 -0.00028 0.00030 0.00068
Cl15 -0.00138 -0.00085 0.00188
Cl16 -0.00008 0.00037 -0.00076
Cl17 -0.00041 0.00107 0.00421
Cl18 -0.02556 -0.04686 -0.00825
Cl19 0.00110 -0.00016 0.00074
Cl20 -0.00049 0.00063 -0.00171
Cl21 0.00098 0.00369 0.00638
Cl22 0.00045 0.00150 0.00041
Cl23 0.00127 0.01058 -0.00425
Cl24 0.00166 0.00107 -0.00107
Mn1 -0.00130 -0.00275 0.00081
Mn2 -0.00110 -0.00064 0.00204
Co1 0.00192 -0.00059 -0.00059
Sr1 0.00237 0.00341 0.00041
Sr2 0.01028 0.01664 0.00512
Sr3 -0.00081 0.00459 0.00058
Sr4 -0.00063 0.00430 0.00047
Sr5 -0.00028 0.00174 0.00068
Sr6 -0.00246 -0.00102 -0.00009
Eu1 -0.00106 -0.00102 0.00239
Eu2 0.00022 -0.00132 0.00133
Eu3 0.00032 0.00060 -0.00081

Cl18 moved by -0.00606 -0.01372 0.00006
Cl1 -0.01121 0.00363 -0.00110
Cl2 -0.00097 0.00011 0.00004
Cl3 -0.00020 -0.00007 0.00001
Cl4 0.00051 -0.00129 -0.00155
Cl5 0.00047 0.00152 -0.00093
Cl6 0.00155 -0.00060 -0.00073
Cl7 0.00040 -0.00712 0.00365
Cl8 0.00053 -0.00080 0.00131
Cl9 0.00037 -0.00003 -0.00087
Cl10 -0.00112 -0.00023 -0.00031
Cl11 0.00090 -0.00076 -0.00139
Cl12 0.00005 0.00013 -0.00088
Cl13 -0.00005 0.00072 -0.00057
Cl14 -0.00019 -0.00027 0.00029
Cl15 -0.00143 -0.00087 0.00181
Cl16 -0.00012 0.00049 -0.00079
Cl17 0.00078 0.00027 -0.00534
Cl18 0.02706 0.04720 0.01047
Cl19 0.00115 -0.00004 0.00064
Cl20 -0.00010 0.00096 -0.00104
Cl21 -0.00146 -0.00513 -0.00494
Cl22 0.00072 0.00148 -0.00009
Cl23 -0.00051 -0.01050 0.00469
Cl24 0.00019 -0.00052 0.00047
Mn1 0.00208 0.00098 -0.00175
Mn2 -0.00118 -0.00030 0.00206
Co1 0.00193 -0.00188 -0.00046
Sr1 -0.00065 -0.00360 0.00258
Sr2 -0.01288 -0.01801 -0.00678
Sr3 -0.00299 -0.00108 -0.00142
Sr4 0.00068 -0.00473 -0.00127
Sr5 -0.00030 0.00173 0.00091
Sr6 -0.00232 -0.00108 0.00024
Eu1 -0.00105 -0.00077 0.00215
Eu2 -0.00173 0.00094 0.00043
Eu3 0.00109 -0.00048 0.00045

Cl18 moved by 0.00283 0.00090 0.01470
Cl1 0.00613 -0.00015 -0.00735
Cl2 -0.00043 0.00062 0.00037
Cl3 -0.00007 -0.00026 0.00087
Cl4 -0.00078 0.00071 -0.00307
Cl5 0.00135 0.00150 0.00055
Cl6 0.00154 -0.00059 0.00085
Cl7 -0.00044 -0.00285 -0.00099
Cl8 -0.00042 -0.00163 0.00239
Cl9 0.00048 0.00014 0.00040
Cl10 -0.00047 -0.00035 0.00047
Cl11 0.00064 -0.00062 -0.00027
Cl12 0.00006 0.00008 0.00065
Cl13 0.00026 0.00079 0.00106
Cl14 -0.00023 0.00041 0.00228
Cl15 -0.00134 -0.00209 0.00373
Cl16 -0.00043 0.00027 0.00073
Cl17 -0.00005 0.00604 0.00986
Cl18 -0.02345 -0.00864 -0.05096
Cl19 0.00101 -0.00013 0.00222
Cl20 -0.00040 0.00045 -0.00020
Cl21 0.00103 0.00634 0.00610
Cl22 0.00080 0.00174 0.00121
Cl23 0.00072 -0.00387 -0.00027
Cl24 0.00179 -0.00007 -0.00321
Mn1 -0.00015 -0.00216 -0.00024
Mn2 -0.00094 -0.00057 -0.00085
Co1 0.00245 -0.00178 -0.00300
Sr1 0.00079 0.00004 0.00704
Sr2 0.00491 0.00761 0.00938
Sr3 0.01042 -0.00165 0.02179
Sr4 -0.00054 0.00192 0.00775
Sr5 -0.00021 0.00168 -0.00216
Sr6 -0.00244 -0.00101 -0.00269
Eu1 -0.00117 -0.00094 -0.00064
Eu2 -0.00028 -0.00135 -0.00024
Eu3 -0.00014 0.00037 -0.00358

Cl18 moved by -0.00283 -0.00090 -0.01470
Cl1 -0.00533 0.00038 0.00504
Cl2 -0.00191 -0.00080 0.00025
Cl3 0.00083 0.00050 -0.00222
Cl4 0.00051 -0.00005 0.00049
Cl5 0.00004 0.00197 -0.00244
Cl6 0.00153 -0.00057 -0.00222
Cl7 0.00036 0.00246 0.00113
Cl8 0.00160 -0.00063 -0.00107
Cl9 0.00027 0.00000 -0.00200
Cl10 -0.00015 -0.00040 0.00010
Cl11 0.00108 -0.00094 -0.00257
Cl12 0.00010 0.00005 -0.00231
Cl13 -0.00030 0.00072 -0.00205
Cl14 -0.00024 -0.00039 -0.00130
Cl15 -0.00147 0.00033 -0.00001
Cl16 0.00023 0.00059 -0.00226
Cl17 0.00044 -0.00490 -0.01128
Cl18 0.02260 0.00860 0.05156
Cl19 0.00124 -0.00007 -0.00082
Cl20 -0.00019 0.00113 -0.00254
Cl21 -0.00146 -0.00762 -0.00463
Cl22 0.00037 0.00123 -0.00090
Cl23 0.00011 0.00381 0.00088
Cl24 0.00008 0.00060 0.00256
Mn1 0.00090 0.00039 -0.00065
Mn2 -0.00133 -0.00037 0.00493
Co1 0.00140 -0.00070 0.00194
Sr1 0.00106 -0.00016 -0.00414
Sr2 -0.00665 -0.00796 -0.01043
Sr3 -0.01318 0.00481 -0.02132
Sr4 0.00082 -0.00258 -0.00860
Sr5 -0.00038 0.00179 0.00373
Sr6 -0.00234 -0.00109 0.00283
Eu1 -0.00094 -0.00085 0.00516
Eu2 -0.00126 0.00097 0.00195
Eu3 0.00156 -0.00025 0.00321

Cl19 moved by 0.01500 0.00001 0.00000
Cl1 0.00039 0.00006 -0.00133
Cl2 -0.00119 -0.00004 0.00013
Cl3 0.00100 -0.00054 -0.00029
Cl4 -0.00017 0.00037 -0.00130
Cl5 0.00047 0.00149 -0.00087
Cl6 -0.00022 -0.00170 -0.00049
Cl7 -0.00004 -0.00019 -0.00001
Cl8 0.00066 -0.00120 0.00058
Cl9 0.00109 0.00064 0.00008
Cl10 0.00085 0.00020 -0.00096
Cl11 0.00176 -0.00029 -0.00167
Cl12 0.02874 0.00009 -0.00116
Cl13 -0.00036 0.00035 -0.00102
Cl14 -0.00145 0.00033 0.00116
Cl15 -0.00140 -0.00096 0.00165
Cl16 -0.00123 0.00011 -0.00311
Cl17 -0.00021 0.00083 -0.00072
Cl18 0.00014 -0.00033 0.00060
Cl19 -0.04609 0.00652 0.01524
Cl20 -0.00219 0.00110 -0.00102
Cl21 -0.00024 -0.00073 0.00060
Cl22 0.00135 0.00136 0.00038
Cl23 0.00046 0.00005 0.00028
Cl24 0.00094 0.00027 -0.00044
Mn1 0.00030 -0.00081 -0.00032
Mn2 -0.00091 -0.00054 0.00254
Co1 0.00154 -0.00144 -0.00011
Sr1 0.00069 0.00016 0.00151
Sr2 -0.00066 -0.00016 -0.00013
Sr3 -0.00185 0.00174 -0.00012
Sr4 0.00014 -0.00032 -0.00024
Sr5 0.00757 -0.00698 -0.00248
Sr6 0.00078 -0.00181 0.00282
Eu1 0.00061 -0.00028 0.00197
Eu2 -0.00094 -0.00036 0.00016
Eu3 0.00965 0.00298 -0.01189

Cl19 moved by -0.01500 -0.00001 0.00000
Cl1 0.00041 0.00019 -0.00100
Cl2 -0.00117 -0.00016 0.00052
Cl3 -0.00025 0.00078 -0.00105
Cl4 -0.00010 0.00029 -0.00129
Cl5 0.00092 0.00198 -0.00103
Cl6 0.00330 0.00042 -0.00083
Cl7 -0.00006 -0.00019 0.00019
Cl8 0.00053 -0.00105 0.00072
Cl9 -0.00034 -0.00051 -0.00167
Cl10 -0.00147 -0.00094 0.00151
Cl11 -0.00003 -0.00128 -0.00118
Cl12 -0.02858 0.00011 -0.00053
Cl13 0.00031 0.00118 0.00002
Cl14 0.00098 -0.00021 -0.00022
Cl15 -0.00141 -0.00077 0.00205
Cl16 0.00099 0.00075 0.00165
Cl17 0.00058 0.00047 -0.00040
Cl18 0.00015 -0.00028 0.00083
Cl19 0.04835 -0.00640 -0.01399
Cl20 0.00160 0.00044 -0.00180
Cl21 -0.00022 -0.00072 0.00074
Cl22 -0.00019 0.00162 -0.00007
Cl23 0.00036 -0.00012 0.00029
Cl24 0.00093 0.00026 -0.00018
Mn1 0.00046 -0.00096 -0.00060
Mn2 -0.00136 -0.00039 0.00155
Co1 0.00231 -0.00102 -0.00095
Sr1 0.00091 -0.00042 0.00171
Sr2 -0.00090 0.00010 -0.00092
Sr3 -0.00189 0.00179 -0.00065
Sr4 0.00015 -0.00038 -0.00063
Sr5 -0.00783 0.00997 0.00387
Sr6 -0.00576 -0.00019 -0.00293
Eu1 -0.00256 -0.00131 0.00261
Eu2 -0.00059 -0.00001 0.00159
Eu3 -0.00852 -0.00302 0.01209

Cl19 moved by 0.00606 0.01372 -0.00006
Cl1 0.00044 0.00006 -0.00120
Cl2 -0.00117 -0.00018 0.00043
Cl3 0.00109 0.00011 -0.00041
Cl4 -0.00012 0.00044 -0.00135
Cl5 0.00038 0.00170 -0.00151
Cl6 0.00033 0.01338 -0.00822
Cl7 -0.00003 -0.00016 0.00001
Cl8 0.00053 -0.00099 0.00077
Cl9 0.00025 0.00130 -0.00068
Cl10 0.00047 0.00009 -0.00075
Cl11 0.00094 0.00031 -0.00110
Cl12 0.01144 -0.00350 -0.00100
Cl13 0.00056 0.00183 -0.00051
Cl14 -0.00001 0.01191 -0.00480
Cl15 -0.00136 -0.00075 0.00172
Cl16 -0.00135 -0.00062 0.00199
Cl17 -0.00011 0.00047 -0.00091
Cl18 0.00013 -0.00037 0.00064
Cl19 -0.01238 -0.04109 0.01177
Cl20 -0.00089 0.00286 0.00489
Cl21 -0.00027 -0.00079 0.00057
Cl22 0.00044 0.00125 -0.00004
Cl23 0.00036 0.00030 0.00056
Cl24 0.00094 0.00031 -0.00037
Mn1 0.00048 -0.00103 -0.00014
Mn2 -0.00247 -0.00130 0.00355
Co1 0.00252 -0.00074 -0.00091
Sr1 0.00024 0.00057 0.00104
Sr2 -0.00075 -0.00022 -0.00014
Sr3 -0.00187 0.00174 -0.00030
Sr4 0.00023 -0.00029 -0.00040
Sr5 -0.00352 0.00816 0.00245
Sr6 -0.00149 0.00183 0.00067
Eu1 -0.00180 -0.00023 0.00148
Eu2 0.00038 -0.00155 0.00151
Eu3 0.00744 0.00522 -0.00930

Cl19 moved by -0.00606 -0.01372 0.00006
Cl1 0.00036 0.00019 -0.00112
Cl2 -0.00118 -0.00002 0.00022
Cl3 -0.00033 0.00011 -0.00093
Cl4 -0.00015 0.00022 -0.00124
Cl5 0.00100 0.00176 -0.00039
Cl6 0.00268 -0.01420 0.00664
Cl7 -0.00007 -0.00022 0.00018
Cl8 0.00066 -0.00125 0.00053
Cl9 0.00049 -0.00114 -0.00092
Cl10 -0.00108 -0.00083 0.00129
Cl11 0.00079 -0.00184 -0.00176
Cl12 -0.01120 0.00362 -0.00065
Cl13 -0.00060 -0.00032 -0.00050
Cl14 -0.00037 -0.01206 0.00595
Cl15 -0.00145 -0.00098 0.00199
Cl16 0.00113 0.00150 -0.00347
Cl17 0.00047 0.00084 -0.00021
Cl18 0.00016 -0.00024 0.00079
Cl19 0.01404 0.04025 -0.01089
Cl20 0.00029 -0.00129 -0.00759
Cl21 -0.00020 -0.00065 0.00076
Cl22 0.00074 0.00172 0.00036
Cl23 0.00046 -0.00037 0.00001
Cl24 0.00093 0.00023 -0.00025
Mn1 0.00029 -0.00074 -0.00078
Mn2 0.00018 0.00037 0.00057
Co1 0.00134 -0.00173 -0.00016
Sr1 0.00136 -0.00081 0.00217
Sr2 -0.00081 0.00016 -0.00092
Sr3 -0.00187 0.00179 -0.00047
Sr4 0.00006 -0.00041 -0.00047
Sr5 0.00318 -0.00487 -0.00094
Sr6 -0.00329 -0.00391 -0.00052
Eu1 0.00011 -0.00097 0.00325
Eu2 -0.00192 0.00117 0.00021
Eu3 -0.00621 -0.00507 0.00928

Cl19 moved by 0.00283 0.00090 0.01470
Cl1 0.00052 0.00018 0.00042
Cl2 -0.00082 -0.00045 0.00223
Cl3 -0.00005 0.00039 -0.00078
Cl4 -0.00012 0.00026 -0.00006
Cl5 0.00074 0.00114 0.00005
Cl6 0.00105 -0.00710 -0.00112
Cl7 -0.00030 -0.00014 0.00154
Cl8 -0.00002 -0.00060 0.00184
Cl9 -0.00037 -0.00015 -0.00316
Cl10 -0.00118 -0.00103 0.00250
Cl11 0.00124 -0.00014 -0.00137
Cl12 0.00534 -0.00033 -0.00701
Cl13 0.00020 0.00109 -0.00239
Cl14 -0.00010 -0.00537 0.00006
Cl15 -0.00162 -0.00076 0.00305
Cl16 -0.00353 0.00304 0.01136
Cl17 0.00022 0.00033 0.00068
Cl18 0.00021 -0.00028 0.00220
Cl19 0.00743 0.00375 -0.04995
Cl20 -0.00046 0.00748 0.00771
Cl21 0.00000 -0.00063 0.00169
Cl22 0.00154 0.00094 0.00080
Cl23 0.00032 0.00015 0.00209
Cl24 0.00093 0.00031 0.00121
Mn1 0.00021 -0.00112 -0.00300
Mn2 -0.00058 -0.00067 0.00188
Co1 0.00350 -0.00035 -0.00408
Sr1 0.00011 -0.00014 -0.00154
Sr2 -0.00084 -0.00003 -0.00360
Sr3 -0.00188 0.00176 -0.00311
Sr4 0.00031 -0.00035 -0.00345
Sr5 -0.00230 0.00422 0.00892
Sr6 -0.00116 -0.00137 0.00742
Eu1 -0.00043 -0.00006 0.01019
Eu2 -0.00025 -0.00093 -0.00005
Eu3 -0.00786 -0.00301 0.01685

Cl19 moved by -0.00283 -0.00090 -0.01470
Cl1 0.00028 0.00008 -0.00275
Cl2 -0.00154 0.00026 -0.00160
Cl3 0.00080 -0.00015 -0.00059
Cl4 -0.00015 0.00040 -0.00255
Cl5 0.00065 0.00234 -0.00194
Cl6 0.00200 0.00596 -0.00018
Cl7 0.00020 -0.00024 -0.00136
Cl8 0.00122 -0.00166 -0.00055
Cl9 0.00112 0.00029 0.00154
Cl10 0.00056 0.00028 -0.00195
Cl11 0.00047 -0.00143 -0.00145
Cl12 -0.00521 0.00045 0.00536
Cl13 -0.00024 0.00044 0.00142
Cl14 -0.00039 0.00538 0.00087
Cl15 -0.00120 -0.00098 0.00065
Cl16 0.00342 -0.00230 -0.01325
Cl17 0.00014 0.00097 -0.00182
Cl18 0.00007 -0.00033 -0.00077
Cl19 -0.00419 -0.00413 0.05139
Cl20 -0.00016 -0.00570 -0.01022
Cl21 -0.00047 -0.00081 -0.00036
Cl22 -0.00039 0.00205 -0.00048
Cl23 0.00050 -0.00021 -0.00152
Cl24 0.00093 0.00022 -0.00183
Mn1 0.00056 -0.00065 0.00208
Mn2 -0.00168 -0.00027 0.00217
Co1 0.00033 -0.00213 0.00303
Sr1 0.00148 -0.00010 0.00477
Sr2 -0.00072 -0.00002 0.00256
Sr3 -0.00186 0.00177 0.00235
Sr4 -0.00002 -0.00035 0.00259
Sr5 0.00173 -0.00078 -0.00733
Sr6 -0.00405 -0.00049 -0.00789
Eu1 -0.00160 -0.00159 -0.00563
Eu2 -0.00126 0.00054 0.00182
Eu3 0.00866 0.00290 -0.01659

Cl20 moved by 0.01500 0.00001 0.00000
Cl1 0.00124 -0.00013 -0.00038
Cl2 -0.00118 -0.00008 0.00031
Cl3 0.02990 0.00001 -0.00075
Cl4 0.00046 0.00085 -0.00179
Cl5 0.00068 0.00174 -0.00104
Cl6 0.00116 -0.00048 -0.00074
Cl7 -0.00005 -0.00020 -0.00007
Cl8 0.00061 -0.00115 0.00061
Cl9 -0.00028 0.00130 -0.00035
Cl10 -0.00020 -0.00094 -0.00031
Cl11 0.00081 -0.00073 -0.00139
Cl12 0.00064 -0.00055 -0.00047
Cl13 0.00074 0.00137 -0.00160
Cl14 0.00039 0.00059 0.00136
Cl15 -0.00138 -0.00084 0.00173
Cl16 -0.00008 0.00046 -0.00072
Cl17 -0.00063 -0.00048 -0.00081
Cl18 -0.00003 -0.00044 0.00065
Cl19 -0.00077 0.00012 0.00094
Cl20 -0.05074 0.00249 0.00488
Cl21 -0.00025 -0.00072 0.00060
Cl22 0.00057 0.00142 0.00010
Cl23 -0.00147 -0.00023 0.00015
Cl24 0.00097 0.00021 -0.00045
Mn1 0.00037 -0.00088 -0.00026
Mn2 -0.00093 -0.00051 0.00232
Co1 0.00194 -0.00118 -0.00045
Sr1 0.00557 -0.00154 0.00686
Sr2 -0.00089 0.00002 0.00013
Sr3 -0.00179 0.00182 -0.00032
Sr4 0.00011 -0.00051 -0.00007
Sr5 -0.00040 0.00166 0.00012
Sr6 -0.00248 -0.00088 -0.00008
Eu1 0.00709 0.00176 -0.00755
Eu2 0.00561 -0.00782 -0.00165
Eu3 0.00468 0.00449 0.00053

Cl20 moved by -0.01500 -0.00001 0.00000
Cl1 -0.00043 0.00038 -0.00194
Cl2 -0.00117 -0.00012 0.00034
Cl3 -0.02918 0.00019 -0.00058
Cl4 -0.00073 -0.00018 -0.00080
Cl5 0.00070 0.00173 -0.00086
Cl6 0.00190 -0.00069 -0.00063
Cl7 -0.00005 -0.00018 0.00025
Cl8 0.00058 -0.00110 0.00069
Cl9 0.00101 -0.00123 -0.00121
Cl10 -0.00041 0.00018 0.00086
Cl11 0.00092 -0.00082 -0.00145
Cl12 -0.00048 0.00068 -0.00119
Cl13 -0.00077 0.00015 0.00059
Cl14 -0.00085 -0.00056 -0.00039
Cl15 -0.00143 -0.00089 0.00197
Cl16 -0.00012 0.00040 -0.00081
Cl17 0.00098 0.00186 -0.00035
Cl18 0.00032 -0.00017 0.00078
Cl19 0.00302 -0.00028 0.00053
Cl20 0.05015 -0.00104 -0.00752
Cl21 -0.00022 -0.00072 0.00074
Cl22 0.00060 0.00156 0.00021
Cl23 0.00229 0.00013 0.00035
Cl24 0.00090 0.00033 -0.00018
Mn1 0.00040 -0.00089 -0.00066
Mn2 -0.00135 -0.00043 0.00178
Co1 0.00191 -0.00129 -0.00061
Sr1 -0.00377 0.00118 -0.00332
Sr2 -0.00067 -0.00007 -0.00118
Sr3 -0.00195 0.00171 -0.00046
Sr4 0.00018 -0.00020 -0.00079
Sr5 -0.00019 0.00180 0.00146
Sr6 -0.00231 -0.00121 0.00023
Eu1 -0.00891 -0.00339 0.01158
Eu2 -0.00739 0.00788 0.00355
Eu3 -0.00347 -0.00470 -0.00099

Cl20 moved by 0.00606 0.01372 -0.00006
Cl1 0.00034 0.00013 -0.00145
Cl2 -0.00121 -0.00015 0.00034
Cl3 0.01230 -0.00385 -0.00071
Cl4 -0.00043 0.00075 -0.00125
Cl5 0.00065 0.00169 -0.00103
Cl6 0.00126 -0.00080 -0.00098
Cl7 -0.00006 -0.00011 0.00005
Cl8 0.00059 -0.00110 0.00065
Cl9 0.00141 0.01164 -0.00535
Cl10 0.00020 0.00061 0.00002
Cl11 0.00087 -0.00062 -0.00145
Cl12 0.00073 -0.00017 -0.00056
Cl13 0.00048 0.00126 -0.00144
Cl14 -0.00046 0.00126 0.00063
Cl15 -0.00140 -0.00082 0.00179
Cl16 -0.00027 0.00054 -0.00041
Cl17 -0.00108 0.01148 -0.00566
Cl18 0.00018 -0.00057 0.00036
Cl19 0.00066 0.00193 0.00669
Cl20 -0.01863 -0.04202 0.00174
Cl21 -0.00023 -0.00079 0.00066
Cl22 0.00061 0.00137 0.00013
Cl23 -0.00051 0.00039 0.00550
Cl24 0.00101 0.00052 -0.00021
Mn1 0.00035 -0.00089 -0.00043
Mn2 -0.00100 -0.00052 0.00242
Co1 0.00205 -0.00114 -0.00060
Sr1 0.00164 0.00275 0.00247
Sr2 -0.00181 -0.00116 0.00043
Sr3 -0.00181 0.00167 -0.00017
Sr4 0.00055 0.00012 -0.00076
Sr5 0.00075 0.00054 0.00120
Sr6 -0.00290 -0.00045 -0.00050
Eu1 0.00492 0.00419 -0.00519
Eu2 -0.00352 0.00605 0.00235
Eu3 0.00377 0.00627 0.00070

Cl20 moved by -0.00606 -0.01372 0.00006
Cl1 0.00045 0.00013 -0.00089
Cl2 -0.00115 -0.00005 0.00030
Cl3 -0.01159 0.00409 -0.00065
Cl4 0.00015 -0.00011 -0.00135
Cl5 0.00073 0.00177 -0.00087
Cl6 0.00181 -0.00037 -0.00039
Cl7 -0.00004 -0.00027 0.00013
Cl8 0.00060 -0.00115 0.00065
Cl9 -0.00074 -0.01135 0.00359
Cl10 -0.00083 -0.00135 0.00054
Cl11 0.00086 -0.00094 -0.00140
Cl12 -0.00057 0.00031 -0.00110
Cl13 -0.00052 0.00026 0.00045
Cl14 0.00000 -0.00125 0.00035
Cl15 -0.00141 -0.00091 0.00190
Cl16 0.00007 0.00032 -0.00114
Cl17 0.00147 -0.01041 0.00468
Cl18 0.00011 -0.00004 0.00107
Cl19 0.00160 -0.00211 -0.00533
Cl20 0.01891 0.04440 -0.00385
Cl21 -0.00024 -0.00065 0.00067
Cl22 0.00056 0.00161 0.00019
Cl23 0.00131 -0.00050 -0.00492
Cl24 0.00086 0.00002 -0.00042
Mn1 0.00042 -0.00088 -0.00048
Mn2 -0.00127 -0.00041 0.00168
Co1 0.00179 -0.00133 -0.00045
Sr1 -0.00005 -0.00302 0.00074
Sr2 0.00026 0.00111 -0.00149
Sr3 -0.00194 0.00186 -0.00059
Sr4 -0.00026 -0.00082 -0.00010
Sr5 -0.00132 0.00293 0.00040
Sr6 -0.00188 -0.00165 0.00065
Eu1 -0.00684 -0.00596 0.00937
Eu2 0.00171 -0.00618 -0.00053
Eu3 -0.00304 -0.00709 -0.00139

Cl20 moved by 0.00283 0.00090 0.01470
Cl1 0.00145 -0.00040 0.00100
Cl2 -0.00090 -0.00029 0.00188
Cl3 0.00581 -0.00018 -0.00685
Cl4 0.00034 0.00062 -0.00146
Cl5 0.00117 0.00151 0.00057
Cl6 0.00151 -0.00084 0.00055
Cl7 -0.00032 -0.00014 0.00125
Cl8 0.00028 -0.00083 0.00159
Cl9 0.00055 -0.00400 -0.00128
Cl10 0.00038 -0.00039 -0.00182
Cl11 0.00076 -0.00071 -0.00055
Cl12 -0.00029 0.00033 -0.00084
Cl13 -0.00036 0.00023 0.00136
Cl14 -0.00101 -0.00014 -0.00178
Cl15 -0.00189 -0.00109 0.00342
Cl16 -0.00057 0.00028 0.00101
Cl17 -0.00051 -0.00424 -0.00117
Cl18 0.00014 -0.00071 0.00187
Cl19 0.00117 0.00653 0.00950
Cl20 -0.00416 -0.00155 -0.05077
Cl21 0.00001 -0.00058 0.00174
Cl22 0.00087 0.00178 0.00107
Cl23 -0.00001 0.00582 0.01111
Cl24 0.00102 0.00063 0.00147
Mn1 0.00011 -0.00099 -0.00317
Mn2 -0.00101 -0.00051 -0.00065
Co1 0.00202 -0.00134 -0.00307
Sr1 0.00502 -0.00159 0.01225
Sr2 -0.00127 -0.00108 -0.00131
Sr3 -0.00177 0.00185 -0.00294
Sr4 0.00096 -0.00024 -0.00353
Sr5 0.00020 0.00096 -0.00012
Sr6 -0.00300 -0.00088 -0.00265
Eu1 -0.00733 -0.00329 0.01534
Eu2 -0.00233 0.00214 0.00885
Eu3 0.00296 0.00333 0.00812

Cl20 moved by -0.00283 -0.00090 -0.01470
Cl1 -0.00063 0.00064 -0.00330
Cl2 -0.00145 0.00009 -0.00123
Cl3 -0.00503 0.00041 0.00549
Cl4 -0.00060 0.00005 -0.00117
Cl5 0.00022 0.00195 -0.00246
Cl6 0.00156 -0.00033 -0.00190
Cl7 0.00022 -0.00025 -0.00106
Cl8 0.00091 -0.00142 -0.00030
Cl9 0.00021 0.00415 -0.00028
Cl10 -0.00100 -0.00036 0.00234
Cl11 0.00097 -0.00085 -0.00229
Cl12 0.00044 -0.00021 -0.00081
Cl13 0.00032 0.00129 -0.00236
Cl14 0.00055 0.00017 0.00278
Cl15 -0.00092 -0.00064 0.00029
Cl16 0.00038 0.00058 -0.00255
Cl17 0.00088 0.00552 0.00000
Cl18 0.00015 0.00010 -0.00044
Cl19 0.00110 -0.00693 -0.00834
Cl20 0.00251 0.00340 0.04772
Cl21 -0.00048 -0.00086 -0.00040
Cl22 0.00031 0.00121 -0.00075
Cl23 0.00082 -0.00571 -0.01023
Cl24 0.00085 -0.00009 -0.00208
Mn1 0.00065 -0.00078 0.00224
Mn2 -0.00127 -0.00043 0.00473
Co1 0.00182 -0.00114 0.00201
Sr1 -0.00286 0.00105 -0.00828
Sr2 -0.00031 0.00102 0.00029
Sr3 -0.00197 0.00168 0.00216
Sr4 -0.00066 -0.00046 0.00266
Sr5 -0.00080 0.00252 0.00168
Sr6 -0.00177 -0.00121 0.00279
Eu1 0.00573 0.00170 -0.01132
Eu2 0.00079 -0.00250 -0.00712
Eu3 -0.00164 -0.00339 -0.00849

Cl21 moved by 0.01500 0.00001 0.00000
Cl1 0.00128 0.00043 -0.00140
Cl2 0.01699 -0.00025 0.00196
Cl3 0.00037 0.00014 -0.00043
Cl4 0.00058 -0.00021 -0.00043
Cl5 0.00405 0.00306 0.00286
Cl6 0.00159 -0.00057 0.00003
Cl7 0.00384 0.00186 -0.00259
Cl8 0.00172 0.00205 0.00014
Cl9 0.00038 0.00010 -0.00054
Cl10 -0.00035 -0.00041 0.00040
Cl11 0.00081 -0.00057 -0.00124
Cl12 0.00003 0.00008 -0.00062
Cl13 -0.00007 0.00062 -0.00036
Cl14 -0.00022 0.00002 0.00073
Cl15 -0.00136 -0.00157 0.00160
Cl16 0.00009 0.00044 -0.00069
Cl17 0.00022 0.00065 -0.00027
Cl18 -0.00074 0.00145 0.00207
Cl19 0.00111 -0.00013 0.00094
Cl20 -0.00031 0.00081 -0.00112
Cl21 -0.04177 -0.00335 -0.01207
Cl22 0.00138 0.00084 -0.00403
Cl23 0.00004 -0.00025 0.00074
Cl24 -0.00044 -0.00356 0.00030
Mn1 0.00717 0.00829 0.00296
Mn2 -0.00244 -0.00059 0.00152
Co1 -0.00010 -0.00287 0.00043
Sr1 0.00095 -0.00021 0.00133
Sr2 -0.00059 -0.00032 0.00010
Sr3 0.00152 -0.00493 -0.00067
Sr4 0.00753 -0.00094 0.00747
Sr5 -0.00020 0.00161 0.00034
Sr6 -0.00189 -0.00074 -0.00084
Eu1 -0.00116 -0.00086 0.00174
Eu2 -0.00071 -0.00013 0.00029
Eu3 0.00069 0.00004 -0.00064

Cl21 moved by -0.01500 -0.00001 0.00000
Cl1 -0.00049 -0.00020 -0.00092
Cl2 -0.01916 -0.00014 -0.00123
Cl3 0.00038 0.00009 -0.00093
Cl4 -0.00087 0.00088 -0.00219
Cl5 -0.00265 0.00042 -0.00473
Cl6 0.00147 -0.00060 -0.00140
Cl7 -0.00391 -0.00219 0.00276
Cl8 -0.00051 -0.00434 0.00117
Cl9 0.00037 0.00004 -0.00106
Cl10 -0.00026 -0.00033 0.00015
Cl11 0.00092 -0.00098 -0.00161
Cl12 0.00013 0.00005 -0.00104
Cl13 0.00002 0.00090 -0.00063
Cl14 -0.00025 0.00001 0.00025
Cl15 -0.00142 -0.00017 0.00209
Cl16 -0.00030 0.00042 -0.00085
Cl17 0.00014 0.00066 -0.00085
Cl18 0.00106 -0.00204 -0.00062
Cl19 0.00113 -0.00007 0.00046
Cl20 -0.00028 0.00078 -0.00163
Cl21 0.04147 0.00184 0.01380
Cl22 -0.00017 0.00216 0.00438
Cl23 0.00078 0.00019 -0.00017
Cl24 0.00237 0.00403 -0.00087
Mn1 -0.00645 -0.00971 -0.00381
Mn2 0.00017 -0.00034 0.00258
Co1 0.00394 0.00042 -0.00155
Sr1 0.00065 -0.00004 0.00188
Sr2 -0.00096 0.00026 -0.00116
Sr3 -0.00527 0.00830 -0.00014
Sr4 -0.00772 0.00030 -0.00889
Sr5 -0.00038 0.00187 0.00124
Sr6 -0.00289 -0.00136 0.00099
Eu1 -0.00095 -0.00093 0.00279
Eu2 -0.00082 -0.00025 0.00146
Eu3 0.00072 0.00007 0.00028

Cl21 moved by 0.00606 0.01372 -0.00006
Cl1 0.00031 0.00115 -0.00082
Cl2 0.00431 -0.00038 -0.00008
Cl3 0.00035 0.00007 -0.00042
Cl4 0.00016 -0.00006 -0.00116
Cl5 0.00550 0.00284 0.00446
Cl6 0.00156 -0.00050 0.00028
Cl7 0.00534 0.00316 -0.00336
Cl8 0.00504 0.00821 -0.00102
Cl9 0.00038 0.00013 -0.00054
Cl10 -0.00036 -0.00025 0.00040
Cl11 0.00066 -0.00024 -0.00130
Cl12 0.00005 0.00004 -0.00060
Cl13 -0.00002 0.00063 -0.00030
Cl14 -0.00022 0.00007 0.00076
Cl15 -0.00453 0.00308 0.00309
Cl16 0.00029 0.00053 -0.00120
Cl17 0.00026 0.00098 0.00008
Cl18 0.00108 0.00423 0.00720
Cl19 0.00111 -0.00018 0.00088
Cl20 -0.00030 0.00073 -0.00114
Cl21 -0.01996 -0.07222 -0.01004
Cl22 0.00081 -0.00059 -0.00173
Cl23 0.00033 -0.00066 0.00030
Cl24 -0.00580 0.01534 -0.00976
Mn1 0.01162 0.02722 0.00670
Mn2 -0.00215 -0.00072 0.00055
Co1 -0.00060 -0.00196 0.00381
Sr1 0.00141 0.00046 0.00045
Sr2 -0.00227 -0.00206 0.00138
Sr3 -0.00157 0.00547 0.00121
Sr4 0.00055 0.00523 0.00039
Sr5 -0.00016 0.00148 0.00050
Sr6 -0.00194 -0.00018 -0.00047
Eu1 -0.00117 -0.00083 0.00168
Eu2 -0.00069 -0.00031 0.00057
Eu3 0.00061 0.00007 -0.00072

Cl21 moved by -0.00606 -0.01372 0.00006
Cl1 0.00049 -0.00087 -0.00150
Cl2 -0.00679 0.00020 0.00070
Cl3 0.00040 0.00016 -0.00093
Cl4 -0.00042 0.00071 -0.00143
Cl5 -0.00407 0.00062 -0.00628
Cl6 0.00150 -0.00066 -0.00163
Cl7 -0.00533 -0.00350 0.00346
Cl8 -0.00396 -0.01070 0.00239
Cl9 0.00036 0.00001 -0.00105
Cl10 -0.00026 -0.00050 0.00015
Cl11 0.00107 -0.00130 -0.00154
Cl12 0.00011 0.00009 -0.00106
Cl13 -0.00002 0.00088 -0.00069
Cl14 -0.00024 -0.00004 0.00023
Cl15 0.00168 -0.00478 0.00064
Cl16 -0.00049 0.00033 -0.00034
Cl17 0.00011 0.00033 -0.00120
Cl18 -0.00078 -0.00485 -0.00588
Cl19 0.00113 -0.00002 0.00052
Cl20 -0.00029 0.00086 -0.00161
Cl21 0.01824 0.06833 0.01094
Cl22 0.00039 0.00357 0.00199
Cl23 0.00049 0.00058 0.00029
Cl24 0.00754 -0.01457 0.00891
Mn1 -0.00969 -0.02602 -0.00674
Mn2 -0.00014 -0.00020 0.00353
Co1 0.00447 -0.00056 -0.00486
Sr1 0.00019 -0.00072 0.00276
Sr2 0.00071 0.00201 -0.00241
Sr3 -0.00187 -0.00258 -0.00209
Sr4 -0.00030 -0.00589 -0.00129
Sr5 -0.00042 0.00199 0.00107
Sr6 -0.00283 -0.00191 0.00061
Eu1 -0.00094 -0.00096 0.00285
Eu2 -0.00085 -0.00007 0.00117
Eu3 0.00080 0.00004 0.00034

Cl21 moved by 0.00283 0.00090 0.01470
Cl1 0.00075 0.00070 -0.00110
Cl2 0.00307 -0.00032 -0.00327
Cl3 0.00036 0.00014 0.00044
Cl4 0.00036 -0.00024 0.00012
Cl5 0.00537 0.00365 0.00335
Cl6 0.00147 -0.00046 0.00093
Cl7 0.00140 -0.00071 -0.00290
Cl8 0.00076 -0.00231 -0.00086
Cl9 0.00038 0.00012 0.00031
Cl10 -0.00036 -0.00043 0.00122
Cl11 0.00067 -0.00066 -0.00092
Cl12 0.00005 0.00003 0.00034
Cl13 0.00027 0.00105 0.00061
Cl14 -0.00015 0.00006 0.00164
Cl15 -0.00264 0.00152 0.00097
Cl16 -0.00020 0.00004 -0.00047
Cl17 0.00027 0.00076 0.00076
Cl18 0.00127 0.00575 0.00608
Cl19 0.00105 -0.00018 0.00179
Cl20 -0.00037 0.00082 -0.00024
Cl21 -0.02047 -0.01176 -0.03589
Cl22 -0.00363 0.00258 0.00841
Cl23 0.00037 -0.00050 0.00157
Cl24 0.00130 -0.00704 -0.00099
Mn1 0.00426 0.00636 0.00782
Mn2 -0.00202 -0.00217 0.00075
Co1 0.00414 0.00079 0.00102
Sr1 0.00129 -0.00025 -0.00095
Sr2 -0.00104 -0.00070 -0.00085
Sr3 -0.00198 0.00396 0.00623
Sr4 0.00823 -0.00063 0.01204
Sr5 -0.00020 0.00154 -0.00119
Sr6 -0.00277 -0.00051 -0.00264
Eu1 -0.00114 -0.00090 -0.00016
Eu2 -0.00079 -0.00016 -0.00152
Eu3 0.00065 0.00007 -0.00244

Cl21 moved by -0.00283 -0.00090 -0.01470
Cl1 0.00004 -0.00046 -0.00121
Cl2 -0.00542 0.00013 0.00388
Cl3 0.00039 0.00009 -0.00179
Cl4 -0.00064 0.00091 -0.00273
Cl5 -0.00390 -0.00013 -0.00518
Cl6 0.00160 -0.00070 -0.00230
Cl7 -0.00153 0.00032 0.00312
Cl8 0.00044 0.00009 0.00215
Cl9 0.00036 0.00002 -0.00191
Cl10 -0.00026 -0.00032 -0.00067
Cl11 0.00106 -0.00089 -0.00193
Cl12 0.00011 0.00010 -0.00200
Cl13 -0.00031 0.00047 -0.00161
Cl14 -0.00032 -0.00003 -0.00067
Cl15 -0.00017 -0.00324 0.00272
Cl16 0.00000 0.00082 -0.00108
Cl17 0.00009 0.00054 -0.00189
Cl18 -0.00102 -0.00651 -0.00479
Cl19 0.00120 -0.00003 -0.00040
Cl20 -0.00023 0.00077 -0.00252
Cl21 0.02088 0.00991 0.03769
Cl22 0.00466 0.00043 -0.00785
Cl23 0.00045 0.00044 -0.00100
Cl24 0.00057 0.00762 0.00044
Mn1 -0.00343 -0.00789 -0.00882
Mn2 -0.00026 0.00122 0.00335
Co1 -0.00031 -0.00326 -0.00202
Sr1 0.00030 0.00001 0.00417
Sr2 -0.00051 0.00065 -0.00023
Sr3 -0.00179 -0.00039 -0.00699
Sr4 -0.00870 0.00004 -0.01354
Sr5 -0.00039 0.00194 0.00278
Sr6 -0.00201 -0.00158 0.00279
Eu1 -0.00097 -0.00089 0.00469
Eu2 -0.00074 -0.00022 0.00327
Eu3 0.00076 0.00004 0.00208

Cl22 moved by 0.01500 0.00001 0.00000
Cl1 0.00046 0.00023 -0.00051
Cl2 0.00091 0.00141 0.00419
Cl3 0.00036 0.00017 -0.00032
Cl4 -0.00016 0.00031 -0.00097
Cl5 0.01288 0.00186 0.00072
Cl6 0.00322 -0.00072 -0.00196
Cl7 0.00006 -0.00023 0.00036
Cl8 -0.00050 -0.00151 0.00064
Cl9 0.00027 -0.00006 -0.00069
Cl10 -0.00030 -0.00036 0.00061
Cl11 0.00197 -0.00521 -0.00109
Cl12 -0.00032 -0.00017 0.00014
Cl13 -0.00116 0.00535 0.00261
Cl14 -0.00014 0.00000 0.00086
Cl15 -0.00274 -0.00113 0.00220
Cl16 0.00783 0.00977 -0.00606
Cl17 0.00020 0.00065 -0.00023
Cl18 0.00010 -0.00043 0.00096
Cl19 0.00191 -0.00061 0.00157
Cl20 -0.00031 0.00083 -0.00109
Cl21 0.00053 -0.00086 -0.00371
Cl22 -0.06188 -0.02936 -0.02966
Cl23 0.00038 -0.00004 0.00059
Cl24 0.00087 0.00046 -0.00007
Mn1 -0.00021 -0.00182 -0.00068
Mn2 0.00321 -0.00336 0.00329
Co1 0.02630 0.02668 0.01847
Sr1 0.00073 -0.00010 0.00093
Sr2 -0.00074 -0.00010 -0.00117
Sr3 -0.00264 0.00176 -0.00078
Sr4 0.00094 -0.00010 -0.00134
Sr5 0.00032 0.00177 0.00173
Sr6 0.00841 -0.00389 0.00926
Eu1 -0.00063 -0.00115 0.00194
Eu2 -0.00080 -0.00021 0.00028
Eu3 0.00066 0.00017 -0.00098

Cl22 moved by -0.01500 -0.00001 0.00000
Cl1 0.00034 0.00003 -0.00181
Cl2 -0.00326 -0.00162 -0.00357
Cl3 0.00039 0.00006 -0.00102
Cl4 -0.00012 0.00035 -0.00163
Cl5 -0.01155 0.00176 -0.00270
Cl6 -0.00015 -0.00043 0.00061
Cl7 -0.00016 -0.00015 -0.00017
Cl8 0.00169 -0.00069 0.00068
Cl9 0.00048 0.00020 -0.00091
Cl10 -0.00031 -0.00038 -0.00005
Cl11 -0.00025 0.00362 -0.00175
Cl12 0.00046 0.00030 -0.00180
Cl13 0.00103 -0.00385 -0.00363
Cl14 -0.00032 0.00003 0.00012
Cl15 -0.00008 -0.00067 0.00154
Cl16 -0.00807 -0.00911 0.00455
Cl17 0.00016 0.00066 -0.00089
Cl18 0.00019 -0.00018 0.00048
Cl19 0.00036 0.00040 -0.00015
Cl20 -0.00028 0.00076 -0.00166
Cl21 -0.00103 -0.00059 0.00502
Cl22 0.06271 0.03334 0.02990
Cl23 0.00044 -0.00003 -0.00002
Cl24 0.00100 0.00008 -0.00054
Mn1 0.00099 0.00003 -0.00020
Mn2 -0.00559 0.00280 0.00088
Co1 -0.02259 -0.03021 -0.02016
Sr1 0.00087 -0.00015 0.00228
Sr2 -0.00082 0.00004 0.00010
Sr3 -0.00111 0.00177 0.00000
Sr4 -0.00064 -0.00060 0.00046
Sr5 -0.00091 0.00171 -0.00013
Sr6 -0.01240 0.00163 -0.00848
Eu1 -0.00149 -0.00065 0.00259
Eu2 -0.00073 -0.00017 0.00146
Eu3 0.00075 -0.00006 0.00060

Cl22 moved by 0.00606 0.01372 -0.00006
Cl1 0.00048 0.00033 -0.00040
Cl2 0.00120 0.00063 0.00422
Cl3 0.00039 0.00004 -0.00028
Cl4 -0.00015 0.00028 -0.00083
Cl5 0.00236 0.00210 -0.00269
Cl6 0.00088 -0.00028 0.00010
Cl7 -0.00015 0.00005 0.00056
Cl8 0.00052 0.00284 0.00313
Cl9 0.00031 0.00023 -0.00053
Cl10 -0.00028 -0.00033 0.00069
Cl11 -0.00157 0.00554 -0.00345
Cl12 -0.00004 -0.00033 -0.00092
Cl13 0.00494 0.01307 0.01386
Cl14 -0.00011 0.00036 0.00152
Cl15 -0.00010 0.01195 -0.00752
Cl16 0.01252 0.01106 -0.00761
Cl17 0.00019 0.00071 -0.00012
Cl18 0.00002 -0.00029 0.00106
Cl19 0.00132 -0.00049 0.00055
Cl20 -0.00037 0.00071 -0.00098
Cl21 -0.00051 -0.00258 0.00012
Cl22 -0.05162 -0.10087 -0.04009
Cl23 0.00039 -0.00011 0.00070
Cl24 0.00101 0.00016 -0.00062
Mn1 -0.00166 -0.00179 0.00209
Mn2 -0.00128 0.00037 0.00356
Co1 0.03514 0.05480 0.03081
Sr1 0.00072 -0.00010 0.00069
Sr2 -0.00085 -0.00017 -0.00128
Sr3 -0.00113 0.00022 -0.00028
Sr4 0.00073 0.00026 -0.00176
Sr5 -0.00095 -0.00097 0.00289
Sr6 -0.00178 0.00294 0.00296
Eu1 -0.00041 -0.00003 0.00061
Eu2 -0.00087 -0.00016 -0.00007
Eu3 0.00074 -0.00014 -0.00068

Cl22 moved by -0.00606 -0.01372 0.00006
Cl1 0.00032 -0.00008 -0.00193
Cl2 -0.00354 -0.00081 -0.00358
Cl3 0.00036 0.00019 -0.00108
Cl4 -0.00012 0.00038 -0.00177
Cl5 -0.00086 0.00137 0.00081
Cl6 0.00219 -0.00090 -0.00147
Cl7 0.00006 -0.00044 -0.00038
Cl8 0.00066 -0.00511 -0.00186
Cl9 0.00044 -0.00009 -0.00108
Cl10 -0.00033 -0.00041 -0.00014
Cl11 0.00336 -0.00717 0.00065
Cl12 0.00020 0.00047 -0.00076
Cl13 -0.00492 -0.01134 -0.01448
Cl14 -0.00035 -0.00033 -0.00053
Cl15 -0.00273 -0.01337 0.01100
Cl16 -0.01304 -0.01045 0.00618
Cl17 0.00017 0.00060 -0.00101
Cl18 0.00027 -0.00031 0.00037
Cl19 0.00093 0.00029 0.00083
Cl20 -0.00023 0.00087 -0.00177
Cl21 0.00003 0.00114 0.00127
Cl22 0.05572 0.10708 0.04283
Cl23 0.00043 0.00004 -0.00013
Cl24 0.00086 0.00037 -0.00001
Mn1 0.00243 0.00005 -0.00301
Mn2 -0.00129 -0.00084 0.00065
Co1 -0.03376 -0.06112 -0.03470
Sr1 0.00087 -0.00015 0.00253
Sr2 -0.00071 0.00011 0.00024
Sr3 -0.00261 0.00330 -0.00048
Sr4 -0.00044 -0.00096 0.00090
Sr5 0.00035 0.00443 -0.00131
Sr6 -0.00302 -0.00506 -0.00283
Eu1 -0.00169 -0.00175 0.00393
Eu2 -0.00066 -0.00022 0.00182
Eu3 0.00067 0.00026 0.00033

Cl22 moved by 0.00283 0.00090 0.01470
Cl1 0.00046 0.00032 0.00021
Cl2 0.00265 0.00194 0.00440
Cl3 0.00035 0.00017 0.00041
Cl4 -0.00019 0.00027 -0.00020
Cl5 0.00307 0.00148 -0.00354
Cl6 0.00115 0.00030 -0.00033
Cl7 -0.00013 -0.00025 0.00074
Cl8 0.00044 0.00174 0.00099
Cl9 0.00028 0.00005 -0.00001
Cl10 -0.00029 -0.00036 0.00134
Cl11 0.00140 -0.00269 -0.00282
Cl12 0.00043 -0.00052 0.00116
Cl13 0.00429 0.01369 0.01064
Cl14 -0.00008 0.00016 0.00176
Cl15 -0.00107 -0.00503 0.00104
Cl16 0.00052 0.00022 -0.00631
Cl17 0.00024 0.00068 0.00055
Cl18 0.00021 -0.00009 0.00180
Cl19 0.00148 -0.00052 0.00145
Cl20 -0.00036 0.00079 -0.00038
Cl21 -0.00418 -0.00101 0.00874
Cl22 -0.04219 -0.04143 -0.05796
Cl23 0.00040 -0.00011 0.00138
Cl24 0.00093 0.00011 0.00008
Mn1 0.00051 -0.00034 0.00108
Mn2 -0.00008 0.00037 0.00776
Co1 0.02464 0.03220 0.02531
Sr1 0.00076 -0.00012 -0.00066
Sr2 -0.00076 -0.00019 -0.00254
Sr3 -0.00197 0.00011 -0.00112
Sr4 0.00007 0.00018 -0.00313
Sr5 -0.00052 0.00100 0.00139
Sr6 0.00825 -0.00204 0.01056
Eu1 -0.00044 -0.00101 -0.00018
Eu2 -0.00085 -0.00021 -0.00127
Eu3 0.00055 0.00014 -0.00234

Cl22 moved by -0.00283 -0.00090 -0.01470
Cl1 0.00034 -0.00007 -0.00254
Cl2 -0.00508 -0.00218 -0.00383
Cl3 0.00040 0.00006 -0.00176
Cl4 -0.00008 0.00039 -0.00240
Cl5 -0.00169 0.00198 0.00166
Cl6 0.00192 -0.00145 -0.00105
Cl7 0.00004 -0.00014 -0.00056
Cl8 0.00076 -0.00402 0.00031
Cl9 0.00046 0.00009 -0.00159
Cl10 -0.00033 -0.00039 -0.00079
Cl11 0.00034 0.00113 -0.00004
Cl12 -0.00026 0.00064 -0.00278
Cl13 -0.00424 -0.01179 -0.01136
Cl14 -0.00039 -0.00014 -0.00078
Cl15 -0.00174 0.00327 0.00274
Cl16 -0.00063 0.00072 0.00472
Cl17 0.00012 0.00063 -0.00167
Cl18 0.00008 -0.00052 -0.00037
Cl19 0.00077 0.00032 -0.00005
Cl20 -0.00023 0.00080 -0.00237
Cl21 0.00385 -0.00046 -0.00764
Cl22 0.04341 0.04593 0.05835
Cl23 0.00042 0.00004 -0.00080
Cl24 0.00093 0.00043 -0.00069
Mn1 0.00028 -0.00142 -0.00204
Mn2 -0.00219 -0.00130 -0.00364
Co1 -0.02175 -0.03643 -0.02677
Sr1 0.00084 -0.00013 0.00387
Sr2 -0.00080 0.00014 0.00148
Sr3 -0.00178 0.00344 0.00033
Sr4 0.00022 -0.00089 0.00226
Sr5 -0.00007 0.00248 0.00021
Sr6 -0.01240 -0.00018 -0.01010
Eu1 -0.00167 -0.00079 0.00471
Eu2 -0.00068 -0.00017 0.00301
Eu3 0.00086 -0.00002 0.00196

Cl23 moved by 0.01500 0.00001 0.00000
Cl1 0.00109 0.00058 -0.00025
Cl2 -0.00072 0.00047 -0.00043
Cl3 0.00099 0.00060 -0.00124
Cl4 0.02934 0.00009 -0.00129
Cl5 0.00070 0.00171 -0.00094
Cl6 0.00153 -0.00057 -0.00071
Cl7 0.00054 -0.00065 0.00049
Cl8 0.00050 -0.00110 0.00071
Cl9 0.00021 -0.00005 -0.00084
Cl10 -0.00121 -0.00148 0.00007
Cl11 0.00087 -0.00079 -0.00143
Cl12 0.00005 0.00005 -0.00094
Cl13 -0.00002 0.00079 -0.00045
Cl14 0.00079 -0.00031 0.00146
Cl15 -0.00135 -0.00087 0.00188
Cl16 -0.00010 0.00044 -0.00083
Cl17 0.00025 0.00010 -0.00127
Cl18 -0.00053 0.00101 0.00106
Cl19 0.00117 -0.00018 0.00061
Cl20 -0.00217 0.00064 -0.00138
Cl21 -0.00060 -0.00064 0.00069
Cl22 0.00056 0.00148 0.00015
Cl23 -0.04959 0.00370 0.00538
Cl24 -0.00093 -0.00007 -0.00099
Mn1 0.00051 -0.00099 -0.00063
Mn2 -0.00115 -0.00046 0.00204
Co1 0.00212 -0.00130 -0.00040
Sr1 0.00899 -0.01003 -0.00176
Sr2 0.00454 0.00614 0.00083
Sr3 -0.00205 0.00186 -0.00099
Sr4 0.00587 0.00120 -0.00722
Sr5 -0.00019 0.00182 0.00074
Sr6 -0.00240 -0.00106 0.00015
Eu1 -0.00111 -0.00111 0.00257
Eu2 0.00290 -0.00120 0.00472
Eu3 0.00061 0.00019 0.00045

Cl23 moved by -0.01500 -0.00001 0.00000
Cl1 -0.00029 -0.00033 -0.00207
Cl2 -0.00164 -0.00068 0.00108
Cl3 -0.00024 -0.00037 -0.00012
Cl4 -0.02970 0.00062 -0.00133
Cl5 0.00069 0.00176 -0.00096
Cl6 0.00154 -0.00059 -0.00066
Cl7 -0.00064 0.00027 -0.00030
Cl8 0.00070 -0.00115 0.00059
Cl9 0.00054 0.00019 -0.00076
Cl10 0.00061 0.00066 0.00051
Cl11 0.00086 -0.00077 -0.00142
Cl12 0.00011 0.00008 -0.00073
Cl13 -0.00002 0.00072 -0.00054
Cl14 -0.00126 0.00033 -0.00049
Cl15 -0.00146 -0.00087 0.00182
Cl16 -0.00010 0.00042 -0.00070
Cl17 0.00011 0.00122 0.00014
Cl18 0.00083 -0.00155 0.00034
Cl19 0.00107 -0.00002 0.00079
Cl20 0.00158 0.00098 -0.00129
Cl21 0.00014 -0.00080 0.00065
Cl22 0.00061 0.00150 0.00016
Cl23 0.05041 -0.00366 -0.00480
Cl24 0.00281 0.00055 0.00030
Mn1 0.00027 -0.00078 -0.00029
Mn2 -0.00112 -0.00048 0.00205
Co1 0.00172 -0.00117 -0.00066
Sr1 -0.00713 0.00929 0.00481
Sr2 -0.00590 -0.00583 -0.00178
Sr3 -0.00170 0.00168 0.00022
Sr4 -0.00580 -0.00201 0.00674
Sr5 -0.00040 0.00165 0.00085
Sr6 -0.00238 -0.00104 0.00000
Eu1 -0.00099 -0.00067 0.00196
Eu2 -0.00463 0.00093 -0.00328
Eu3 0.00080 -0.00008 -0.00081

Cl23 moved by 0.00606 0.01372 -0.00006
Cl1 0.00011 0.00138 -0.00110
Cl2 -0.00090 0.00038 -0.00046
Cl3 0.00005 0.00045 -0.00054
Cl4 0.01168 -0.00381 -0.00131
Cl5 0.00068 0.00167 -0.00094
Cl6 0.00154 -0.00063 -0.00069
Cl7 0.00075 -0.00048 0.00041
Cl8 0.00069 -0.00090 0.00063
Cl9 0.00042 -0.00019 -0.00114
Cl10 -0.00157 0.00969 -0.00466
Cl11 0.00085 -0.00074 -0.00142
Cl12 0.00005 0.00016 -0.00087
Cl13 -0.00005 0.00071 -0.00046
Cl14 -0.00030 0.00008 0.00022
Cl15 -0.00168 -0.00082 0.00239
Cl16 -0.00010 0.00047 -0.00084
Cl17 0.00081 0.00173 -0.00080
Cl18 0.00100 0.01019 -0.00347
Cl19 0.00123 0.00017 0.00079
Cl20 -0.00121 0.00126 0.00393
Cl21 -0.00059 -0.00122 0.00030
Cl22 0.00057 0.00141 0.00009
Cl23 -0.01692 -0.04534 -0.00147
Cl24 0.00030 0.00272 0.00605
Mn1 -0.00029 -0.00022 -0.00137
Mn2 -0.00104 -0.00036 0.00191
Co1 0.00212 -0.00135 -0.00024
Sr1 -0.00267 0.00713 0.00330
Sr2 0.00487 0.00976 0.00125
Sr3 -0.00080 0.00059 0.00032
Sr4 0.00388 0.00412 -0.00521
Sr5 -0.00023 0.00166 0.00098
Sr6 -0.00241 -0.00103 0.00010
Eu1 -0.00062 -0.00041 0.00187
Eu2 0.00013 0.00288 0.00166
Eu3 -0.00039 -0.00108 0.00077

Cl23 moved by -0.00606 -0.01372 0.00006
Cl1 0.00068 -0.00111 -0.00122
Cl2 -0.00145 -0.00058 0.00110
Cl3 0.00071 -0.00020 -0.00082
Cl4 -0.01190 0.00447 -0.00129
Cl5 0.00070 0.00180 -0.00095
Cl6 0.00152 -0.00054 -0.00067
Cl7 -0.00085 0.00008 -0.00022
Cl8 0.00051 -0.00134 0.00067
Cl9 0.00032 0.00033 -0.00046
Cl10 0.00092 -0.01023 0.00507
Cl11 0.00088 -0.00082 -0.00142
Cl12 0.00010 -0.00002 -0.00079
Cl13 0.00001 0.00081 -0.00054
Cl14 -0.00016 -0.00006 0.00077
Cl15 -0.00114 -0.00092 0.00132
Cl16 -0.00010 0.00039 -0.00069
Cl17 -0.00044 -0.00042 -0.00034
Cl18 -0.00065 -0.01094 0.00505
Cl19 0.00102 -0.00037 0.00061
Cl20 0.00064 0.00037 -0.00668
Cl21 0.00012 -0.00022 0.00103
Cl22 0.00060 0.00157 0.00023
Cl23 0.01675 0.04437 0.00145
Cl24 0.00155 -0.00220 -0.00662
Mn1 0.00106 -0.00155 0.00045
Mn2 -0.00124 -0.00058 0.00217
Co1 0.00172 -0.00113 -0.00083
Sr1 0.00456 -0.00762 -0.00017
Sr2 -0.00568 -0.00876 -0.00196
Sr3 -0.00296 0.00294 -0.00112
Sr4 -0.00374 -0.00485 0.00462
Sr5 -0.00035 0.00182 0.00059
Sr6 -0.00237 -0.00106 0.00004
Eu1 -0.00149 -0.00138 0.00264
Eu2 -0.00166 -0.00323 0.00008
Eu3 0.00179 0.00119 -0.00112

Cl23 moved by 0.00283 0.00090 0.01470
Cl1 -0.00033 0.00004 -0.00353
Cl2 -0.00131 -0.00076 0.00207
Cl3 0.00080 0.00034 -0.00080
Cl4 0.00525 -0.00001 -0.00760
Cl5 0.00123 0.00151 0.00063
Cl6 0.00154 -0.00060 0.00088
Cl7 -0.00030 0.00010 0.00020
Cl8 0.00046 -0.00083 0.00148
Cl9 0.00041 -0.00026 0.00027
Cl10 -0.00086 -0.00498 -0.00044
Cl11 0.00060 -0.00061 -0.00031
Cl12 -0.00007 0.00011 0.00036
Cl13 0.00021 0.00079 0.00109
Cl14 0.00097 -0.00057 0.00287
Cl15 -0.00218 -0.00108 0.00385
Cl16 -0.00040 0.00024 0.00082
Cl17 0.00086 0.00066 -0.00272
Cl18 0.00023 -0.00426 0.00017
Cl19 0.00113 0.00021 0.00247
Cl20 -0.00076 0.00639 0.00916
Cl21 0.00013 -0.00093 0.00186
Cl22 0.00088 0.00180 0.00116
Cl23 -0.00334 -0.00652 -0.04519
Cl24 0.00059 0.00745 0.00896
Mn1 -0.00075 -0.00087 -0.00374
Mn2 -0.00092 -0.00054 -0.00092
Co1 0.00193 -0.00137 -0.00307
Sr1 -0.00147 0.00317 0.00995
Sr2 0.00196 0.00412 0.00808
Sr3 -0.00149 0.00104 -0.00128
Sr4 -0.00394 -0.00176 0.01045
Sr5 -0.00015 0.00171 -0.00210
Sr6 -0.00247 -0.00098 -0.00267
Eu1 -0.00032 -0.00079 -0.00102
Eu2 0.00173 -0.00106 0.00956
Eu3 0.00016 -0.00090 -0.00095

Cl23 moved by -0.00283 -0.00090 -0.01470
Cl1 0.00112 0.00021 0.00119
Cl2 -0.00104 0.00056 -0.00142
Cl3 -0.00006 -0.00011 -0.00053
Cl4 -0.00553 0.00066 0.00501
Cl5 0.00016 0.00196 -0.00253
Cl6 0.00152 -0.00056 -0.00224
Cl7 0.00021 -0.00048 -0.00004
Cl8 0.00073 -0.00142 -0.00019
Cl9 0.00034 0.00040 -0.00186
Cl10 0.00024 0.00426 0.00103
Cl11 0.00113 -0.00095 -0.00254
Cl12 0.00023 0.00002 -0.00202
Cl13 -0.00025 0.00072 -0.00209
Cl14 -0.00146 0.00060 -0.00192
Cl15 -0.00063 -0.00065 -0.00014
Cl16 0.00020 0.00062 -0.00236
Cl17 -0.00050 0.00065 0.00162
Cl18 0.00004 0.00365 0.00122
Cl19 0.00111 -0.00041 -0.00109
Cl20 0.00018 -0.00498 -0.01221
Cl21 -0.00059 -0.00052 -0.00052
Cl22 0.00029 0.00118 -0.00085
Cl23 0.00510 0.00615 0.04606
Cl24 0.00125 -0.00671 -0.00935
Mn1 0.00151 -0.00090 0.00282
Mn2 -0.00136 -0.00040 0.00502
Co1 0.00192 -0.00110 0.00201
Sr1 0.00308 -0.00344 -0.00671
Sr2 -0.00343 -0.00400 -0.00913
Sr3 -0.00224 0.00248 0.00053
Sr4 0.00381 0.00089 -0.01084
Sr5 -0.00044 0.00176 0.00369
Sr6 -0.00230 -0.00112 0.00282
Eu1 -0.00180 -0.00101 0.00555
Eu2 -0.00379 0.00096 -0.00853
Eu3 0.00127 0.00102 0.00055

Cl24 moved by 0.01500 0.00001 0.00000
Cl1 -0.00137 0.00066 -0.00110
Cl2 -0.00170 -0.00020 -0.00034
Cl3 0.00035 0.00014 -0.00059
Cl4 0.00055 -0.00027 -0.00106
Cl5 0.00104 0.00160 -0.00056
Cl6 0.00155 -0.00057 -0.00060
Cl7 0.02761 -0.00205 -0.00214
Cl8 0.00228 0.00034 0.00129
Cl9 0.00037 0.00006 -0.00079
Cl10 -0.00072 -0.00023 0.00014
Cl11 0.00092 -0.00078 -0.00132
Cl12 0.00007 0.00008 -0.00082
Cl13 -0.00005 0.00079 -0.00060
Cl14 -0.00023 -0.00004 0.00046
Cl15 -0.00339 -0.00059 -0.00215
Cl16 -0.00016 0.00033 -0.00085
Cl17 0.00104 0.00110 -0.00145
Cl18 0.00089 0.00017 0.00141
Cl19 0.00113 -0.00010 0.00070
Cl20 -0.00026 0.00086 -0.00130
Cl21 -0.00166 -0.00732 0.00170
Cl22 0.00053 0.00161 0.00016
Cl23 -0.00146 0.00014 0.00034
Cl24 -0.05133 0.01079 0.01490
Mn1 0.00664 -0.00158 0.00598
Mn2 -0.00180 -0.00070 0.00224
Co1 0.00265 -0.00167 -0.00053
Sr1 0.00071 -0.00019 0.00092
Sr2 0.01088 0.00284 -0.01336
Sr3 0.00612 -0.00823 -0.00468
Sr4 0.00255 0.00317 0.00050
Sr5 -0.00024 0.00173 0.00081
Sr6 -0.00234 -0.00097 -0.00001
Eu1 -0.00108 -0.00088 0.00223
Eu2 -0.00087 -0.00001 0.00053
Eu3 0.00080 -0.00003 -0.00008

Cl24 moved by -0.01500 -0.00001 0.00000
Cl1 0.00216 -0.00051 -0.00118
Cl2 -0.00065 0.00000 0.00099
Cl3 0.00040 0.00009 -0.00076
Cl4 -0.00083 0.00091 -0.00155
Cl5 0.00035 0.00186 -0.00134
Cl6 0.00152 -0.00060 -0.00077
Cl7 -0.02752 0.00154 0.00240
Cl8 -0.00108 -0.00257 0.00002
Cl9 0.00037 0.00008 -0.00082
Cl10 0.00011 -0.00052 0.00040
Cl11 0.00081 -0.00078 -0.00152
Cl12 0.00009 0.00005 -0.00085
Cl13 0.00001 0.00072 -0.00040
Cl14 -0.00023 0.00006 0.00052
Cl15 0.00066 -0.00114 0.00577
Cl16 -0.00004 0.00053 -0.00069
Cl17 -0.00067 0.00021 0.00031
Cl18 -0.00061 -0.00077 0.00002
Cl19 0.00112 -0.00010 0.00070
Cl20 -0.00033 0.00073 -0.00145
Cl21 0.00114 0.00599 -0.00040
Cl22 0.00065 0.00138 0.00015
Cl23 0.00228 -0.00016 0.00030
Cl24 0.05266 -0.01043 -0.01569
Mn1 -0.00554 -0.00037 -0.00635
Mn2 -0.00048 -0.00024 0.00186
Co1 0.00120 -0.00081 -0.00054
Sr1 0.00088 -0.00007 0.00229
Sr2 -0.01205 -0.00273 0.01167
Sr3 -0.01013 0.01225 0.00413
Sr4 -0.00238 -0.00410 -0.00141
Sr5 -0.00034 0.00175 0.00078
Sr6 -0.00244 -0.00112 0.00016
Eu1 -0.00103 -0.00091 0.00230
Eu2 -0.00067 -0.00036 0.00121
Eu3 0.00061 0.00014 -0.00028

Cl24 moved by 0.00606 0.01372 -0.00006
Cl1 0.00072 0.01461 -0.00791
Cl2 -0.00065 0.00098 0.00007
Cl3 0.00039 0.00022 -0.00069
Cl4 0.00058 0.00049 -0.00112
Cl5 0.00049 0.00163 -0.00112
Cl6 0.00153 -0.00061 -0.00070
Cl7 0.00953 -0.00313 -0.00096
Cl8 0.00140 -0.00018 0.00174
Cl9 0.00036 0.00001 -0.00081
Cl10 -0.00058 -0.00061 -0.00008
Cl11 0.00087 -0.00070 -0.00127
Cl12 0.00007 0.00009 -0.00083
Cl13 0.00000 0.00072 -0.00046
Cl14 -0.00019 -0.00005 0.00052
Cl15 -0.00256 -0.00284 0.00235
Cl16 -0.00018 0.00044 -0.00074
Cl17 0.00069 0.00092 -0.00130
Cl18 -0.00006 0.00090 0.00074
Cl19 0.00113 -0.00007 0.00073
Cl20 -0.00034 0.00109 -0.00103
Cl21 -0.00422 0.01296 -0.00599
Cl22 0.00074 0.00136 -0.00001
Cl23 -0.00062 0.00261 0.00672
Cl24 -0.01003 -0.05112 0.01045
Mn1 0.00073 0.00306 0.00009
Mn2 -0.00099 -0.00019 0.00178
Co1 0.00178 -0.00212 -0.00064
Sr1 0.00204 -0.00135 0.00244
Sr2 0.00689 0.00415 -0.00909
Sr3 -0.00791 0.01021 0.00357
Sr4 0.00265 0.00641 0.00016
Sr5 -0.00027 0.00174 0.00074
Sr6 -0.00236 -0.00112 0.00021
Eu1 -0.00099 -0.00087 0.00218
Eu2 -0.00131 0.00043 0.00022
Eu3 0.00069 -0.00009 0.00004

Cl24 moved by -0.00606 -0.01372 0.00006
Cl1 0.00000 -0.01407 0.00536
Cl2 -0.00171 -0.00118 0.00059
Cl3 0.00036 0.00001 -0.00067
Cl4 -0.00086 0.00019 -0.00149
Cl5 0.00090 0.00184 -0.00079
Cl6 0.00154 -0.00055 -0.00068
Cl7 -0.00977 0.00276 0.00116
Cl8 -0.00020 -0.00208 -0.00043
Cl9 0.00038 0.00013 -0.00080
Cl10 -0.00003 -0.00014 0.00063
Cl11 0.00086 -0.00086 -0.00157
Cl12 0.00009 0.00004 -0.00083
Cl13 -0.00004 0.00080 -0.00055
Cl14 -0.00028 0.00008 0.00045
Cl15 -0.00019 0.00110 0.00123
Cl16 -0.00002 0.00042 -0.00080
Cl17 -0.00034 0.00039 0.00017
Cl18 0.00035 -0.00153 0.00070
Cl19 0.00111 -0.00014 0.00066
Cl20 -0.00026 0.00049 -0.00173
Cl21 0.00388 -0.01465 0.00751
Cl22 0.00044 0.00163 0.00033
Cl23 0.00146 -0.00268 -0.00622
Cl24 0.01265 0.05246 -0.01046
Mn1 0.00001 -0.00485 -0.00105
Mn2 -0.00130 -0.00076 0.00234
Co1 0.00206 -0.00034 -0.00044
Sr1 -0.00043 0.00110 0.00079
Sr2 -0.00829 -0.00426 0.00776
Sr3 0.00388 -0.00650 -0.00425
Sr4 -0.00292 -0.00806 -0.00125
Sr5 -0.00032 0.00173 0.00085
Sr6 -0.00242 -0.00098 -0.00006
Eu1 -0.00112 -0.00092 0.00236
Eu2 -0.00022 -0.00082 0.00153
Eu3 0.00072 0.00021 -0.00040

Cl24 moved by 0.00283 0.00090 0.01470
Cl1 -0.00004 -0.00680 -0.00156
Cl2 -0.00112 0.00073 -0.00162
Cl3 0.00044 0.00009 0.00058
Cl4 -0.00045 0.00056 -0.00122
Cl5 0.00104 0.00116 0.00008
Cl6 0.00148 -0.00064 0.00093
Cl7 0.00817 -0.00114 -0.00693
Cl8 0.00218 0.00058 0.00135
Cl9 0.00040 0.00012 0.00068
Cl10 -0.00027 -0.00074 0.00165
Cl11 0.00017 -0.00005 0.00004
Cl12 0.00002 0.00010 0.00065
Cl13 0.00041 0.00062 0.00133
Cl14 -0.00011 0.00006 0.00201
Cl15 -0.00998 0.00128 0.02178
Cl16 -0.00019 0.00057 0.00024
Cl17 -0.00030 0.00014 0.00119
Cl18 -0.00061 -0.00060 -0.00185
Cl19 0.00099 -0.00010 0.00224
Cl20 -0.00043 0.00101 0.00045
Cl21 -0.00015 -0.01119 0.00017
Cl22 0.00082 0.00107 0.00051
Cl23 -0.00058 0.00717 0.00944
Cl24 0.00611 0.00308 -0.06229
Mn1 0.00638 -0.00211 0.01457
Mn2 0.00048 0.00086 -0.00238
Co1 0.00296 -0.00213 -0.00075
Sr1 0.00120 -0.00099 0.00051
Sr2 -0.00814 -0.00160 0.01273
Sr3 -0.00737 0.00803 0.00939
Sr4 0.00092 0.00123 0.00724
Sr5 -0.00021 0.00158 -0.00218
Sr6 -0.00247 -0.00099 -0.00238
Eu1 -0.00099 -0.00086 -0.00088
Eu2 -0.00151 -0.00014 -0.00252
Eu3 0.00070 0.00007 -0.00318

Cl24 moved by -0.00283 -0.00090 -0.01470
Cl1 0.00086 0.00706 -0.00069
Cl2 -0.00125 -0.00093 0.00225
Cl3 0.00031 0.00015 -0.00193
Cl4 0.00018 0.00009 -0.00137
Cl5 0.00033 0.00231 -0.00200
Cl6 0.00158 -0.00053 -0.00230
Cl7 -0.00823 0.00077 0.00706
Cl8 -0.00095 -0.00280 -0.00004
Cl9 0.00035 0.00002 -0.00228
Cl10 -0.00035 0.00000 -0.00110
Cl11 0.00155 -0.00149 -0.00288
Cl12 0.00014 0.00003 -0.00231
Cl13 -0.00045 0.00090 -0.00233
Cl14 -0.00035 -0.00003 -0.00104
Cl15 0.00693 -0.00293 -0.01750
Cl16 0.00000 0.00030 -0.00179
Cl17 0.00067 0.00117 -0.00232
Cl18 0.00090 0.00000 0.00330
Cl19 0.00125 -0.00011 -0.00085
Cl20 -0.00016 0.00058 -0.00320
Cl21 -0.00033 0.00968 0.00111
Cl22 0.00036 0.00191 -0.00020
Cl23 0.00144 -0.00745 -0.00910
Cl24 -0.00552 -0.00212 0.06066
Mn1 -0.00466 -0.00008 -0.01428
Mn2 -0.00274 -0.00177 0.00646
Co1 0.00088 -0.00035 -0.00028
Sr1 0.00038 0.00075 0.00269
Sr2 0.00709 0.00169 -0.01422
Sr3 0.00356 -0.00444 -0.01021
Sr4 -0.00066 -0.00204 -0.00812
Sr5 -0.00037 0.00190 0.00377
Sr6 -0.00231 -0.00111 0.00254
Eu1 -0.00112 -0.00093 0.00541
Eu2 -0.00001 -0.00025 0.00427
Eu3 0.00071 0.00005 0.00282

Mn1 moved by 0.01500 0.00001 0.00000
Cl1 0.00063 0.00174 -0.00175
Cl2 -0.00018 0.00141 0.00062
Cl3 0.00036 0.00025 -0.00068
Cl4 -0.00024 0.00116 0.00026
Cl5 0.00954 -0.00324 0.01089
Cl6 0.00086 -0.00104 -0.00242
Cl7 0.01106 -0.00047 -0.00791
Cl8 0.00500 0.00086 0.00029
Cl9 0.00035 -0.00005 -0.00101
Cl10 -0.00017 -0.00039 0.00007
Cl11 -0.00045 -0.00025 -0.00081
Cl12 0.00031 0.00013 -0.00099
Cl13 0.00059 0.00044 0.00039
Cl14 -0.00027 0.00003 0.00047
Cl15 0.00383 -0.00615 0.00055
Cl16 0.00017 0.00144 -0.00088
Cl17 0.00025 0.00058 -0.00077
Cl18 -0.00051 -0.00187 0.00040
Cl19 0.00104 0.00003 0.00053
Cl20 -0.00031 0.00076 -0.00165
Cl21 0.00659 0.00781 0.00271
Cl22 -0.00001 -0.00047 0.00051
Cl23 0.00053 -0.00083 -0.00084
Cl24 0.00689 -0.00194 0.00404
Mn1 -0.05722 -0.00535 -0.01102
Mn2 0.00931 0.00468 -0.00369
Co1 0.00021 0.00182 0.00228
Sr1 0.00063 -0.00036 0.00213
Sr2 -0.00664 0.00106 -0.00128
Sr3 0.00521 0.00156 0.00217
Sr4 0.00815 -0.00103 0.00069
Sr5 -0.00055 0.00208 0.00077
Sr6 -0.00474 -0.00345 0.00219
Eu1 -0.00066 -0.00091 0.00256
Eu2 -0.00029 -0.00007 0.00106
Eu3 0.00071 0.00003 0.00012

Mn1 moved by -0.01500 -0.00001 0.00000
Cl1 0.00017 -0.00148 -0.00057
Cl2 -0.00219 -0.00159 0.00002
Cl3 0.00039 -0.00002 -0.00067
Cl4 -0.00004 -0.00050 -0.00285
Cl5 -0.00788 0.00650 -0.01211
Cl6 0.00220 -0.00012 0.00107
Cl7 -0.01029 0.00014 0.00714
Cl8 -0.00372 -0.00285 0.00105
Cl9 0.00039 0.00020 -0.00058
Cl10 -0.00045 -0.00035 0.00047
Cl11 0.00218 -0.00130 -0.00203
Cl12 -0.00015 0.00000 -0.00068
Cl13 -0.00063 0.00108 -0.00140
Cl14 -0.00020 0.00000 0.00051
Cl15 -0.00767 0.00499 0.00376
Cl16 -0.00037 -0.00059 -0.00066
Cl17 0.00011 0.00072 -0.00036
Cl18 0.00080 0.00125 0.00103
Cl19 0.00120 -0.00024 0.00087
Cl20 -0.00028 0.00083 -0.00111
Cl21 -0.00703 -0.00950 -0.00145
Cl22 0.00119 0.00347 -0.00020
Cl23 0.00029 0.00076 0.00142
Cl24 -0.00529 0.00262 -0.00515
Mn1 0.05808 0.00295 0.01030
Mn2 -0.01166 -0.00565 0.00784
Co1 0.00367 -0.00430 -0.00334
Sr1 0.00097 0.00011 0.00109
Sr2 0.00507 -0.00111 0.00023
Sr3 -0.00899 0.00204 -0.00297
Sr4 -0.00782 0.00031 -0.00157
Sr5 -0.00003 0.00139 0.00082
Sr6 -0.00003 0.00136 -0.00205
Eu1 -0.00145 -0.00088 0.00197
Eu2 -0.00124 -0.00031 0.00068
Eu3 0.00070 0.00009 -0.00049

Mn1 moved by 0.00606 0.01372 -0.00006
Cl1 0.00058 -0.00005 -0.00150
Cl2 0.00049 -0.00298 0.00260
Cl3 0.00039 0.00016 -0.00077
Cl4 -0.00034 0.00094 -0.00080
Cl5 0.00305 0.00509 -0.00203
Cl6 0.00148 -0.00039 -0.00012
Cl7 0.00572 0.00392 -0.00441
Cl8 0.00548 0.00204 0.00181
Cl9 0.00036 0.00012 -0.00095
Cl10 -0.00022 -0.00042 0.00017
Cl11 0.00044 -0.00077 -0.00272
Cl12 0.00013 -0.00009 -0.00098
Cl13 0.00002 0.00108 -0.00056
Cl14 -0.00023 0.00003 0.00031
Cl15 -0.00236 0.00342 0.00118
Cl16 0.00074 -0.00032 -0.00174
Cl17 0.00015 0.00053 -0.00082
Cl18 -0.00052 -0.00263 -0.00041
Cl19 0.00116 -0.00023 0.00042
Cl20 -0.00030 0.00078 -0.00157
Cl21 0.01015 0.02425 0.00474
Cl22 -0.00049 0.00012 0.00097
Cl23 0.00036 0.00035 -0.00017
Cl24 0.00286 0.00353 0.00045
Mn1 -0.02650 -0.05546 -0.00309
Mn2 -0.00164 -0.00358 0.00293
Co1 -0.00203 0.01065 0.00148
Sr1 0.00057 -0.00025 0.00240
Sr2 -0.00196 0.00084 -0.00259
Sr3 -0.00046 0.01224 -0.00356
Sr4 0.00742 -0.00358 0.00492
Sr5 -0.00042 0.00149 0.00167
Sr6 -0.00311 0.00011 -0.00102
Eu1 -0.00112 -0.00084 0.00243
Eu2 -0.00059 -0.00015 0.00114
Eu3 0.00071 0.00005 0.00019

Mn1 moved by -0.00606 -0.01372 0.00006
Cl1 0.00022 0.00032 -0.00081
Cl2 -0.00284 0.00276 -0.00195
Cl3 0.00036 0.00007 -0.00058
Cl4 0.00007 -0.00029 -0.00180
Cl5 -0.00178 -0.00151 -0.00007
Cl6 0.00159 -0.00077 -0.00122
Cl7 -0.00573 -0.00438 0.00447
Cl8 -0.00356 -0.00296 -0.00020
Cl9 0.00039 0.00002 -0.00065
Cl10 -0.00040 -0.00032 0.00038
Cl11 0.00127 -0.00076 -0.00013
Cl12 0.00002 0.00022 -0.00069
Cl13 -0.00006 0.00043 -0.00044
Cl14 -0.00024 -0.00001 0.00066
Cl15 -0.00040 -0.00523 0.00248
Cl16 -0.00091 0.00118 0.00017
Cl17 0.00022 0.00078 -0.00031
Cl18 0.00081 0.00204 0.00186
Cl19 0.00109 0.00002 0.00097
Cl20 -0.00029 0.00081 -0.00118
Cl21 -0.01178 -0.02869 -0.00421
Cl22 0.00168 0.00282 -0.00070
Cl23 0.00045 -0.00043 0.00074
Cl24 -0.00091 -0.00304 -0.00096
Mn1 0.02757 0.05541 0.00299
Mn2 -0.00065 0.00265 0.00112
Co1 0.00582 -0.01304 -0.00246
Sr1 0.00103 0.00001 0.00081
Sr2 0.00038 -0.00093 0.00157
Sr3 -0.00321 -0.00883 0.00273
Sr4 -0.00718 0.00294 -0.00585
Sr5 -0.00017 0.00198 -0.00008
Sr6 -0.00164 -0.00217 0.00117
Eu1 -0.00100 -0.00094 0.00210
Eu2 -0.00094 -0.00023 0.00061
Eu3 0.00070 0.00007 -0.00055

Mn1 moved by 0.00283 0.00090 0.01470
Cl1 0.00001 0.00176 -0.00173
Cl2 0.00029 -0.00115 0.00729
Cl3 0.00032 0.00006 -0.00341
Cl4 0.00017 -0.00009 -0.00424
Cl5 0.01391 -0.00806 0.02314
Cl6 0.00117 -0.00101 -0.00534
Cl7 -0.00775 -0.00055 0.01298
Cl8 0.00042 0.00042 0.00606
Cl9 0.00037 -0.00016 -0.00360
Cl10 -0.00043 -0.00008 -0.00257
Cl11 0.00112 -0.00205 -0.00249
Cl12 0.00039 0.00016 -0.00359
Cl13 0.00006 0.00071 -0.00296
Cl14 -0.00046 -0.00007 -0.00223
Cl15 -0.00442 -0.00169 0.01158
Cl16 -0.00057 0.00108 -0.00085
Cl17 0.00020 0.00093 -0.00331
Cl18 0.00067 0.00036 0.00059
Cl19 0.00125 0.00018 -0.00193
Cl20 -0.00010 0.00071 -0.00417
Cl21 0.00488 0.00809 0.00867
Cl22 0.00019 0.00393 0.00171
Cl23 0.00026 -0.00105 -0.00311
Cl24 0.00765 -0.00169 0.01328
Mn1 -0.02169 -0.00391 -0.07490
Mn2 0.00622 0.00366 0.00762
Co1 0.00133 -0.00037 -0.00723
Sr1 0.00082 0.00053 0.00637
Sr2 -0.00318 -0.00272 0.00919
Sr3 0.00018 -0.00217 -0.01334
Sr4 0.00241 0.00769 -0.00056
Sr5 -0.00065 0.00283 0.00565
Sr6 -0.00440 -0.00504 0.00713
Eu1 -0.00063 -0.00107 0.00820
Eu2 -0.00067 -0.00023 0.00686
Eu3 0.00066 0.00004 0.00524

Mn1 moved by -0.00283 -0.00090 -0.01470
Cl1 0.00080 -0.00152 -0.00060
Cl2 -0.00265 0.00096 -0.00665
Cl3 0.00043 0.00017 0.00206
Cl4 -0.00044 0.00075 0.00163
Cl5 -0.01114 0.01068 -0.02315
Cl6 0.00189 -0.00016 0.00398
Cl7 0.00818 0.00022 -0.01312
Cl8 0.00080 -0.00260 -0.00479
Cl9 0.00037 0.00030 0.00200
Cl10 -0.00018 -0.00067 0.00312
Cl11 0.00060 0.00049 -0.00034
Cl12 -0.00023 -0.00003 0.00193
Cl13 -0.00009 0.00080 0.00196
Cl14 -0.00001 0.00010 0.00321
Cl15 0.00153 -0.00005 -0.00790
Cl16 0.00037 -0.00022 -0.00067
Cl17 0.00016 0.00037 0.00218
Cl18 -0.00039 -0.00098 0.00082
Cl19 0.00099 -0.00039 0.00333
Cl20 -0.00049 0.00088 0.00142
Cl21 -0.00540 -0.00971 -0.00725
Cl22 0.00100 -0.00094 -0.00138
Cl23 0.00056 0.00099 0.00370
Cl24 -0.00668 0.00263 -0.01507
Mn1 0.02149 0.00261 0.07350
Mn2 -0.00843 -0.00456 -0.00354
Co1 0.00254 -0.00212 0.00611
Sr1 0.00078 -0.00078 -0.00315
Sr2 0.00165 0.00269 -0.01029
Sr3 -0.00397 0.00573 0.01264
Sr4 -0.00214 -0.00843 -0.00028
Sr5 0.00007 0.00066 -0.00407
Sr6 -0.00038 0.00292 -0.00696
Eu1 -0.00148 -0.00072 -0.00367
Eu2 -0.00087 -0.00015 -0.00512
Eu3 0.00076 0.00007 -0.00561

Mn2 moved by 0.01500 0.00001 0.00000
Cl1 0.00032 -0.00001 -0.00099
Cl2 -0.00091 -0.00111 0.00044
Cl3 0.00049 0.00015 -0.00040
Cl4 -0.00017 0.00031 -0.00127
Cl5 0.00585 0.00696 0.00032
Cl6 0.00756 0.00161 -0.00496
Cl7 0.00056 0.00013 -0.00080
Cl8 0.00000 0.00083 0.00030
Cl9 0.00051 0.00084 0.00030
Cl10 -0.00033 -0.00035 0.00056
Cl11 0.00767 -0.00927 -0.00345
Cl12 -0.00057 0.00160 -0.00053
Cl13 0.01111 0.00111 0.00742
Cl14 -0.00030 -0.00078 -0.00107
Cl15 0.00744 0.00414 -0.01000
Cl16 0.00090 -0.00106 -0.00107
Cl17 0.00017 0.00053 -0.00057
Cl18 0.00037 -0.00037 0.00088
Cl19 0.00135 -0.00165 0.00131
Cl20 -0.00008 0.00085 -0.00129
Cl21 -0.00154 -0.00125 0.00005
Cl22 0.00503 -0.00057 0.00049
Cl23 0.00039 0.00008 0.00051
Cl24 0.00027 0.00073 0.00143
Mn1 0.01083 -0.00602 0.00529
Mn2 -0.05859 0.00401 0.01267
Co1 0.00021 -0.00429 -0.00332
Sr1 0.00083 -0.00011 0.00130
Sr2 -0.00039 -0.00001 -0.00083
Sr3 -0.00423 0.00417 -0.00250
Sr4 -0.00012 -0.00070 -0.00041
Sr5 0.00765 0.00242 -0.00033
Sr6 0.00464 -0.00088 -0.00250
Eu1 -0.00712 -0.00203 0.00306
Eu2 -0.00033 -0.00029 0.00068
Eu3 0.00052 0.00028 -0.00071

Mn2 moved by -0.01500 -0.00001 0.00000
Cl1 0.00048 0.00027 -0.00133
Cl2 -0.00145 0.00092 0.00022
Cl3 0.00026 0.00009 -0.00095
Cl4 -0.00010 0.00035 -0.00133
Cl5 -0.00549 -0.00407 -0.00281
Cl6 -0.00477 -0.00292 0.00408
Cl7 -0.00065 -0.00051 0.00099
Cl8 0.00120 -0.00310 0.00101
Cl9 0.00024 -0.00070 -0.00190
Cl10 -0.00029 -0.00040 -0.00001
Cl11 -0.00592 0.00796 0.00069
Cl12 0.00073 -0.00146 -0.00113
Cl13 -0.01028 0.00035 -0.00747
Cl14 -0.00017 0.00081 0.00204
Cl15 -0.00998 -0.00566 0.01302
Cl16 -0.00111 0.00191 -0.00047
Cl17 0.00019 0.00077 -0.00056
Cl18 -0.00009 -0.00025 0.00056
Cl19 0.00090 0.00145 0.00008
Cl20 -0.00051 0.00074 -0.00147
Cl21 0.00107 -0.00020 0.00128
Cl22 -0.00377 0.00329 -0.00022
Cl23 0.00043 -0.00015 0.00007
Cl24 0.00159 -0.00020 -0.00206
Mn1 -0.01014 0.00428 -0.00626
Mn2 0.05641 -0.00432 -0.00878
Co1 0.00367 0.00182 0.00227
Sr1 0.00077 -0.00014 0.00192
Sr2 -0.00117 -0.00005 -0.00022
Sr3 0.00049 -0.00064 0.00173
Sr4 0.00041 0.00000 -0.00045
Sr5 -0.00820 0.00108 0.00193
Sr6 -0.00946 -0.00129 0.00268
Eu1 0.00500 0.00023 0.00147
Eu2 -0.00119 -0.00009 0.00107
Eu3 0.00089 -0.00016 0.00034

Mn2 moved by 0.00606 0.01372 -0.00006
Cl1 0.00030 -0.00011 -0.00129
Cl2 -0.00178 -0.00167 -0.00053
Cl3 0.00051 0.00001 -0.00070
Cl4 -0.00016 0.00034 -0.00145
Cl5 0.00587 0.01036 -0.00054
Cl6 0.00459 0.00449 -0.00355
Cl7 0.00040 0.00039 -0.00068
Cl8 0.00120 -0.00089 0.00120
Cl9 0.00052 0.00108 -0.00036
Cl10 -0.00031 -0.00037 0.00030
Cl11 -0.00492 0.01928 0.00155
Cl12 0.00022 -0.00102 -0.00173
Cl13 0.00286 0.00513 0.00110
Cl14 -0.00008 -0.00002 -0.00026
Cl15 0.00336 0.00639 -0.00870
Cl16 -0.00097 -0.00365 0.00127
Cl17 0.00015 0.00060 -0.00066
Cl18 0.00027 -0.00051 0.00071
Cl19 0.00115 -0.00155 0.00081
Cl20 -0.00025 0.00077 -0.00136
Cl21 -0.00087 -0.00115 -0.00112
Cl22 -0.00034 0.00234 0.00142
Cl23 0.00041 0.00012 0.00032
Cl24 0.00045 0.00084 0.00166
Mn1 0.00935 -0.00816 0.00507
Mn2 -0.01994 -0.05272 0.00790
Co1 0.00447 0.00813 -0.00084
Sr1 0.00082 -0.00011 0.00171
Sr2 -0.00041 0.00003 -0.00061
Sr3 -0.00305 0.00486 -0.00322
Sr4 0.00005 -0.00088 0.00044
Sr5 -0.00117 -0.00097 0.00532
Sr6 0.00189 0.00963 -0.00510
Eu1 -0.00474 -0.00086 0.00077
Eu2 -0.00059 -0.00026 0.00097
Eu3 0.00079 0.00012 0.00020

Mn2 moved by -0.00606 -0.01372 0.00006
Cl1 0.00050 0.00037 -0.00103
Cl2 -0.00057 0.00148 0.00119
Cl3 0.00024 0.00022 -0.00065
Cl4 -0.00011 0.00032 -0.00115
Cl5 -0.00526 -0.00720 -0.00177
Cl6 -0.00168 -0.00568 0.00244
Cl7 -0.00050 -0.00078 0.00087
Cl8 0.00000 -0.00135 0.00010
Cl9 0.00022 -0.00094 -0.00124
Cl10 -0.00030 -0.00038 0.00024
Cl11 0.00595 -0.01956 -0.00401
Cl12 -0.00006 0.00115 0.00007
Cl13 -0.00290 -0.00366 -0.00209
Cl14 -0.00038 0.00005 0.00125
Cl15 -0.00590 -0.00814 0.01187
Cl16 0.00073 0.00450 -0.00280
Cl17 0.00021 0.00071 -0.00046
Cl18 0.00001 -0.00010 0.00073
Cl19 0.00110 0.00133 0.00056
Cl20 -0.00034 0.00081 -0.00139
Cl21 0.00040 -0.00030 0.00246
Cl22 0.00176 0.00019 -0.00124
Cl23 0.00041 -0.00019 0.00026
Cl24 0.00141 -0.00031 -0.00228
Mn1 -0.00862 0.00641 -0.00602
Mn2 0.01890 0.05141 -0.00340
Co1 -0.00057 -0.01063 -0.00027
Sr1 0.00078 -0.00014 0.00151
Sr2 -0.00115 -0.00009 -0.00045
Sr3 -0.00069 -0.00134 0.00244
Sr4 0.00024 0.00018 -0.00132
Sr5 0.00059 0.00439 -0.00370
Sr6 -0.00673 -0.01170 0.00531
Eu1 0.00264 -0.00091 0.00374
Eu2 -0.00094 -0.00012 0.00077
Eu3 0.00062 -0.00001 -0.00057

Mn2 moved by 0.00283 0.00090 0.01470
Cl1 0.00029 0.00036 -0.00382
Cl2 -0.00061 0.00017 0.00024
Cl3 0.00026 0.00039 -0.00329
Cl4 0.00007 0.00030 -0.00421
Cl5 0.00546 0.00283 0.00925
Cl6 -0.00373 -0.00201 0.01206
Cl7 0.00016 -0.00016 -0.00272
Cl8 0.00078 0.00204 0.00205
Cl9 0.00056 -0.00070 -0.00355
Cl10 -0.00043 -0.00041 -0.00247
Cl11 -0.00171 0.00485 0.00574
Cl12 -0.00073 0.00134 -0.00069
Cl13 0.01269 0.00054 0.01585
Cl14 -0.00057 -0.00078 -0.00282
Cl15 -0.01017 -0.00815 0.02006
Cl16 -0.00120 -0.00120 0.00611
Cl17 0.00016 0.00059 -0.00336
Cl18 -0.00010 -0.00023 -0.00210
Cl19 0.00165 0.00094 0.00048
Cl20 0.00001 0.00107 -0.00412
Cl21 -0.00100 -0.00221 -0.00067
Cl22 0.00239 0.00234 0.00572
Cl23 0.00040 -0.00015 -0.00264
Cl24 0.00098 -0.00002 -0.00434
Mn1 -0.00299 0.00129 0.00729
Mn2 -0.00174 -0.00204 -0.06819
Co1 0.00192 -0.00149 -0.00820
Sr1 0.00084 -0.00007 0.00714
Sr2 -0.00106 -0.00016 0.00552
Sr3 -0.00074 -0.00134 0.00590
Sr4 0.00041 0.00060 0.00467
Sr5 0.00044 0.00996 -0.00009
Sr6 -0.00177 -0.00485 -0.01399
Eu1 -0.00083 -0.00410 0.01225
Eu2 -0.00068 -0.00022 0.00678
Eu3 0.00061 0.00069 0.00414

Mn2 moved by -0.00283 -0.00090 -0.01470
Cl1 0.00051 -0.00011 0.00149
Cl2 -0.00175 -0.00037 0.00039
Cl3 0.00048 -0.00016 0.00194
Cl4 -0.00034 0.00036 0.00161
Cl5 -0.00463 0.00038 -0.01134
Cl6 0.00628 0.00063 -0.01283
Cl7 -0.00025 -0.00022 0.00291
Cl8 0.00043 -0.00432 -0.00076
Cl9 0.00019 0.00084 0.00195
Cl10 -0.00019 -0.00034 0.00302
Cl11 0.00346 -0.00650 -0.00867
Cl12 0.00089 -0.00119 -0.00096
Cl13 -0.01147 0.00088 -0.01583
Cl14 0.00010 0.00081 0.00379
Cl15 0.00824 0.00690 -0.01734
Cl16 0.00099 0.00204 -0.00765
Cl17 0.00020 0.00072 0.00223
Cl18 0.00039 -0.00038 0.00353
Cl19 0.00060 -0.00114 0.00092
Cl20 -0.00060 0.00052 0.00137
Cl21 0.00053 0.00076 0.00200
Cl22 -0.00126 0.00071 -0.00538
Cl23 0.00042 0.00009 0.00321
Cl24 0.00089 0.00056 0.00370
Mn1 0.00374 -0.00308 -0.00822
Mn2 -0.00161 0.00129 0.07191
Co1 0.00196 -0.00096 0.00721
Sr1 0.00076 -0.00018 -0.00392
Sr2 -0.00051 0.00010 -0.00657
Sr3 -0.00299 0.00489 -0.00668
Sr4 -0.00011 -0.00131 -0.00553
Sr5 -0.00099 -0.00645 0.00163
Sr6 -0.00302 0.00270 0.01409
Eu1 -0.00129 0.00228 -0.00767
Eu2 -0.00085 -0.00016 -0.00504
Eu3 0.00080 -0.00057 -0.00451

Co1 moved by 0.01500 0.00001 0.00000
Cl1 0.00003 -0.00070 -0.00280
Cl2 0.02862 -0.01202 0.03408
Cl3 0.00035 0.00014 -0.00077
Cl4 -0.00019 0.00055 -0.00117
Cl5 -0.00006 0.00494 -0.00189
Cl6 0.00225 -0.00011 -0.00165
Cl7 -0.00194 0.00223 0.00203
Cl8 0.02506 -0.02847 -0.01691
Cl9 0.00058 -0.00007 -0.00076
Cl10 -0.00031 -0.00051 0.00018
Cl11 -0.00116 0.00111 -0.00423
Cl12 0.00014 0.00009 -0.00135
Cl13 -0.00190 -0.00164 -0.00245
Cl14 -0.00029 -0.00020 0.00036
Cl15 -0.00215 -0.00408 0.00279
Cl16 0.02975 0.01237 -0.03452
Cl17 0.00016 0.00064 -0.00048
Cl18 0.00020 -0.00033 0.00125
Cl19 0.00074 0.00072 0.00234
Cl20 -0.00028 0.00093 -0.00129
Cl21 -0.00227 -0.00261 0.00348
Cl22 0.02508 0.02896 0.01780
Cl23 0.00061 0.00009 0.00025
Cl24 0.00166 -0.00021 0.00064
Mn1 -0.00132 -0.00438 -0.00053
Mn2 -0.00285 0.00304 0.00214
Co1 -0.10333 -0.00140 -0.00063
Sr1 0.00114 -0.00027 0.00177
Sr2 -0.00107 0.00040 -0.00125
Sr3 0.00602 0.00401 -0.00093
Sr4 -0.00367 -0.00265 0.00184
Sr5 -0.00411 0.00401 -0.00150
Sr6 0.00549 -0.00328 0.00062
Eu1 -0.00134 -0.00132 0.00300
Eu2 -0.00071 -0.00018 0.00087
Eu3 0.00106 0.00019 -0.00035

Co1 moved by -0.01500 -0.00001 0.00000
Cl1 0.00078 0.00095 0.00046
Cl2 -0.03154 0.01233 -0.03513
Cl3 0.00040 0.00009 -0.00058
Cl4 -0.00008 0.00011 -0.00143
Cl5 0.00145 -0.00152 0.00000
Cl6 0.00082 -0.00104 0.00027
Cl7 0.00183 -0.00263 -0.00186
Cl8 -0.02377 0.02523 0.01757
Cl9 0.00016 0.00021 -0.00085
Cl10 -0.00031 -0.00024 0.00036
Cl11 0.00286 -0.00262 0.00132
Cl12 0.00002 0.00004 -0.00031
Cl13 0.00185 0.00317 0.00147
Cl14 -0.00018 0.00023 0.00062
Cl15 -0.00065 0.00239 0.00091
Cl16 -0.03052 -0.01203 0.03468
Cl17 0.00020 0.00067 -0.00064
Cl18 0.00009 -0.00027 0.00019
Cl19 0.00151 -0.00092 -0.00094
Cl20 -0.00031 0.00066 -0.00146
Cl21 0.00177 0.00112 -0.00207
Cl22 -0.02381 -0.02497 -0.01685
Cl23 0.00021 -0.00016 0.00033
Cl24 0.00021 0.00073 -0.00126
Mn1 0.00213 0.00265 -0.00039
Mn2 0.00061 -0.00402 0.00196
Co1 0.10813 -0.00108 -0.00044
Sr1 0.00046 0.00002 0.00145
Sr2 -0.00049 -0.00045 0.00020
Sr3 -0.00977 -0.00050 0.00012
Sr4 0.00393 0.00194 -0.00270
Sr5 0.00350 -0.00053 0.00308
Sr6 -0.01027 0.00120 -0.00043
Eu1 -0.00076 -0.00048 0.00152
Eu2 -0.00082 -0.00020 0.00087
Eu3 0.00035 -0.00007 -0.00002

Co1 moved by 0.00606 0.01372 -0.00006
Cl1 0.00043 0.00038 -0.00100
Cl2 0.00090 0.00583 -0.00303
Cl3 0.00034 0.00012 -0.00092
Cl4 -0.00007 0.00024 -0.00153
Cl5 0.00199 -0.00084 0.00084
Cl6 0.00221 -0.00111 -0.00178
Cl7 -0.00015 -0.00168 -0.00093
Cl8 -0.01492 0.03390 0.01724
Cl9 0.00052 -0.00008 -0.00086
Cl10 -0.00035 -0.00036 0.00015
Cl11 0.00156 -0.00008 -0.00037
Cl12 -0.00002 0.00066 -0.00159
Cl13 -0.00142 -0.00265 -0.00309
Cl14 -0.00034 -0.00025 0.00017
Cl15 -0.00328 -0.00605 0.00441
Cl16 0.02211 0.01643 -0.03178
Cl17 0.00018 0.00064 -0.00074
Cl18 0.00029 0.00027 0.00038
Cl19 0.00078 0.00082 0.00221
Cl20 -0.00024 0.00092 -0.00144
Cl21 -0.00259 -0.00151 0.00401
Cl22 0.03762 0.06085 0.03269
Cl23 0.00044 -0.00007 0.00018
Cl24 0.00084 -0.00064 -0.00063
Mn1 0.00251 0.00831 -0.00085
Mn2 -0.00463 0.01158 0.00179
Co1 -0.04257 -0.11928 -0.02322
Sr1 0.00073 -0.00014 0.00187
Sr2 -0.00059 -0.00004 0.00022
Sr3 -0.00430 -0.00212 0.00306
Sr4 -0.00150 0.00004 -0.00173
Sr5 -0.00175 0.00398 -0.00240
Sr6 0.00643 -0.00675 0.00395
Eu1 -0.00148 -0.00126 0.00359
Eu2 -0.00074 -0.00019 0.00122
Eu3 0.00107 0.00014 -0.00008

Co1 moved by -0.00606 -0.01372 0.00006
Cl1 0.00037 -0.00013 -0.00134
Cl2 -0.00292 -0.00628 0.00415
Cl3 0.00041 0.00012 -0.00043
Cl4 -0.00020 0.00042 -0.00107
Cl5 -0.00059 0.00432 -0.00274
Cl6 0.00086 -0.00006 0.00041
Cl7 0.00007 0.00127 0.00109
Cl8 0.01704 -0.03701 -0.01674
Cl9 0.00023 0.00022 -0.00074
Cl10 -0.00027 -0.00039 0.00040
Cl11 0.00017 -0.00150 -0.00248
Cl12 0.00018 -0.00052 -0.00008
Cl13 0.00138 0.00417 0.00210
Cl14 -0.00012 0.00028 0.00081
Cl15 0.00053 0.00435 -0.00070
Cl16 -0.02280 -0.01540 0.03133
Cl17 0.00018 0.00067 -0.00038
Cl18 0.00000 -0.00088 0.00106
Cl19 0.00147 -0.00102 -0.00081
Cl20 -0.00035 0.00067 -0.00131
Cl21 0.00207 0.00007 -0.00260
Cl22 -0.03398 -0.05387 -0.02948
Cl23 0.00038 0.00000 0.00040
Cl24 0.00103 0.00118 0.00002
Mn1 -0.00166 -0.01006 -0.00011
Mn2 0.00235 -0.01249 0.00238
Co1 0.04307 0.11371 0.01843
Sr1 0.00087 -0.00011 0.00135
Sr2 -0.00096 -0.00001 -0.00127
Sr3 0.00055 0.00568 -0.00385
Sr4 0.00175 -0.00076 0.00087
Sr5 0.00115 -0.00050 0.00397
Sr6 -0.01118 0.00463 -0.00379
Eu1 -0.00063 -0.00053 0.00094
Eu2 -0.00079 -0.00019 0.00052
Eu3 0.00034 -0.00003 -0.00029

Co1 moved by 0.00283 0.00090 0.01470
Cl1 -0.00001 -0.00060 -0.00508
Cl2 0.03951 -0.02228 0.06140
Cl3 0.00045 0.00005 -0.00317
Cl4 -0.00005 0.00060 -0.00391
Cl5 0.00260 -0.00042 0.00691
Cl6 0.00166 -0.00063 -0.00113
Cl7 -0.00070 0.00119 -0.00098
Cl8 -0.01517 0.02330 0.01974
Cl9 0.00028 0.00022 -0.00321
Cl10 -0.00031 -0.00049 -0.00239
Cl11 -0.00042 0.00383 -0.00072
Cl12 -0.00016 -0.00008 -0.00339
Cl13 -0.00004 0.00127 -0.00228
Cl14 -0.00035 0.00013 -0.00201
Cl15 -0.00361 -0.00424 0.01007
Cl16 -0.03195 -0.01847 0.05007
Cl17 0.00003 0.00063 -0.00312
Cl18 0.00038 -0.00045 -0.00172
Cl19 0.00145 -0.00050 -0.00253
Cl20 -0.00021 0.00070 -0.00391
Cl21 0.00025 0.00315 0.00241
Cl22 0.02629 0.03731 0.02598
Cl23 0.00058 0.00023 -0.00231
Cl24 0.00105 0.00002 -0.00041
Mn1 0.00301 0.00002 -0.00774
Mn2 -0.00438 0.00174 -0.00520
Co1 -0.01620 -0.03293 -0.17045
Sr1 0.00112 -0.00026 0.00714
Sr2 -0.00078 0.00072 0.00410
Sr3 0.00089 0.00745 0.00124
Sr4 -0.00275 -0.00369 0.00822
Sr5 0.00113 -0.00073 0.00844
Sr6 -0.00218 0.00381 0.00190
Eu1 -0.00117 -0.00034 0.00693
Eu2 -0.00076 -0.00013 0.00597
Eu3 0.00049 -0.00010 0.00515

Co1 moved by -0.00283 -0.00090 -0.01470
Cl1 0.00082 0.00085 0.00275
Cl2 -0.04506 0.02380 -0.06477
Cl3 0.00030 0.00018 0.00182
Cl4 -0.00022 0.00006 0.00131
Cl5 -0.00122 0.00388 -0.00881
Cl6 0.00141 -0.00053 -0.00024
Cl7 0.00061 -0.00159 0.00114
Cl8 0.01677 -0.02610 -0.01835
Cl9 0.00046 -0.00008 0.00161
Cl10 -0.00031 -0.00026 0.00293
Cl11 0.00210 -0.00534 -0.00212
Cl12 0.00031 0.00021 0.00172
Cl13 0.00000 0.00026 0.00131
Cl14 -0.00012 -0.00010 0.00299
Cl15 0.00079 0.00251 -0.00636
Cl16 0.02983 0.01838 -0.04967
Cl17 0.00033 0.00068 0.00200
Cl18 -0.00010 -0.00016 0.00316
Cl19 0.00080 0.00031 0.00393
Cl20 -0.00038 0.00089 0.00116
Cl21 -0.00073 -0.00460 -0.00108
Cl22 -0.02418 -0.03262 -0.02524
Cl23 0.00024 -0.00030 0.00288
Cl24 0.00082 0.00052 -0.00021
Mn1 -0.00222 -0.00176 0.00684
Mn2 0.00213 -0.00272 0.00927
Co1 0.02387 0.02850 0.17098
Sr1 0.00048 0.00001 -0.00392
Sr2 -0.00078 -0.00078 -0.00515
Sr3 -0.00467 -0.00393 -0.00201
Sr4 0.00302 0.00301 -0.00911
Sr5 -0.00175 0.00418 -0.00683
Sr6 -0.00258 -0.00588 -0.00176
Eu1 -0.00094 -0.00145 -0.00240
Eu2 -0.00078 -0.00025 -0.00422
Eu3 0.00092 0.00022 -0.00552

Sr1 moved by 0.01500 0.00001 0.00000
Cl1 0.00937 -0.00321 0.00895
Cl2 -0.00155 -0.00018 -0.00061
Cl3 0.00777 0.00254 -0.00792
Cl4 0.00379 0.00155 0.00003
Cl5 0.00076 0.00168 -0.00094
Cl6 0.00167 -0.00054 -0.00059
Cl7 0.00003 -0.00102 -0.00038
Cl8 0.00055 -0.00118 0.00080
Cl9 0.00025 0.00108 -0.00033
Cl10 0.00454 -0.00334 -0.00126
Cl11 0.00085 -0.00070 -0.00137
Cl12 0.00007 0.00049 -0.00008
Cl13 0.00004 0.00076 -0.00066
Cl14 -0.00035 -0.00120 0.00004
Cl15 -0.00144 -0.00089 0.00194
Cl16 -0.00006 0.00047 -0.00095
Cl17 0.00641 0.00580 0.00181
Cl18 0.00318 -0.00007 0.00007
Cl19 0.00101 -0.00067 0.00006
Cl20 0.00428 -0.00028 0.00167
Cl21 -0.00008 -0.00012 0.00111
Cl22 0.00052 0.00144 0.00013
Cl23 0.00833 -0.00732 -0.00304
Cl24 0.00085 0.00166 0.00004
Mn1 0.00021 -0.00106 -0.00039
Mn2 -0.00110 -0.00046 0.00208
Co1 0.00226 -0.00147 -0.00025
Sr1 -0.05831 0.00569 -0.00231
Sr2 0.00234 -0.00045 -0.00039
Sr3 -0.00556 0.00157 -0.00039
Sr4 0.00691 -0.00009 -0.00074
Sr5 -0.00055 0.00170 0.00085
Sr6 -0.00217 -0.00104 0.00010
Eu1 -0.00494 -0.00081 0.00231
Eu2 0.00255 -0.00022 0.00074
Eu3 0.00757 -0.00009 -0.00012

Sr1 moved by -0.01500 -0.00001 0.00000
Cl1 -0.00829 0.00332 -0.01077
Cl2 -0.00081 -0.00002 0.00126
Cl3 -0.00674 -0.00217 0.00613
Cl4 -0.00386 -0.00062 -0.00255
Cl5 0.00063 0.00178 -0.00096
Cl6 0.00140 -0.00062 -0.00077
Cl7 -0.00013 0.00063 0.00056
Cl8 0.00064 -0.00107 0.00050
Cl9 0.00050 -0.00094 -0.00127
Cl10 -0.00495 0.00228 0.00172
Cl11 0.00088 -0.00086 -0.00147
Cl12 0.00009 -0.00036 -0.00159
Cl13 -0.00008 0.00075 -0.00033
Cl14 -0.00012 0.00123 0.00094
Cl15 -0.00137 -0.00084 0.00176
Cl16 -0.00014 0.00039 -0.00059
Cl17 -0.00631 -0.00489 -0.00307
Cl18 -0.00306 -0.00062 0.00158
Cl19 0.00123 0.00047 0.00134
Cl20 -0.00507 0.00197 -0.00471
Cl21 -0.00039 -0.00132 0.00023
Cl22 0.00066 0.00154 0.00018
Cl23 -0.00779 0.00773 0.00377
Cl24 0.00102 -0.00112 -0.00066
Mn1 0.00055 -0.00071 -0.00053
Mn2 -0.00117 -0.00047 0.00201
Co1 0.00158 -0.00101 -0.00081
Sr1 0.05986 -0.00598 0.00552
Sr2 -0.00390 0.00036 -0.00064
Sr3 0.00182 0.00196 -0.00039
Sr4 -0.00662 -0.00059 -0.00009
Sr5 -0.00003 0.00178 0.00074
Sr6 -0.00261 -0.00106 0.00005
Eu1 0.00283 -0.00098 0.00222
Eu2 -0.00408 -0.00013 0.00098
Eu3 -0.00616 0.00019 -0.00027

Sr1 moved by 0.00606 0.01372 -0.00006
Cl1 0.00120 0.00296 -0.00061
Cl2 -0.00102 0.00018 0.00025
Cl3 0.00545 0.00500 -0.00618
Cl4 0.00483 0.00495 0.00096
Cl5 0.00069 0.00175 -0.00101
Cl6 0.00169 -0.00067 -0.00062
Cl7 0.00025 -0.00140 -0.00108
Cl8 0.00048 -0.00141 0.00075
Cl9 0.00023 -0.00067 -0.00141
Cl10 -0.00315 0.00420 0.00168
Cl11 0.00088 -0.00075 -0.00141
Cl12 -0.00008 0.00075 -0.00040
Cl13 -0.00009 0.00067 -0.00056
Cl14 -0.00017 -0.00173 -0.00031
Cl15 -0.00132 -0.00099 0.00183
Cl16 -0.00011 0.00044 -0.00083
Cl17 0.00902 0.01099 0.00301
Cl18 0.00191 0.00303 0.00024
Cl19 0.00134 0.00024 0.00035
Cl20 0.00035 0.00376 -0.00129
Cl21 -0.00025 0.00015 0.00071
Cl22 0.00059 0.00149 0.00016
Cl23 -0.00528 0.00832 0.00301
Cl24 0.00085 -0.00038 -0.00089
Mn1 0.00009 -0.00099 0.00021
Mn2 -0.00111 -0.00046 0.00208
Co1 0.00193 -0.00129 -0.00055
Sr1 -0.01755 -0.05366 0.00033
Sr2 0.00040 0.01128 -0.00426
Sr3 -0.00357 0.00265 -0.00255
Sr4 0.00241 -0.00523 0.00486
Sr5 -0.00038 0.00165 0.00125
Sr6 -0.00227 -0.00109 0.00007
Eu1 -0.00254 0.00012 0.00006
Eu2 0.00072 0.01104 -0.00352
Eu3 0.00355 -0.00491 0.00565

Sr1 moved by -0.00606 -0.01372 0.00006
Cl1 -0.00048 -0.00267 -0.00184
Cl2 -0.00134 -0.00038 0.00040
Cl3 -0.00454 -0.00473 0.00459
Cl4 -0.00451 -0.00343 -0.00331
Cl5 0.00069 0.00171 -0.00089
Cl6 0.00138 -0.00050 -0.00075
Cl7 -0.00035 0.00100 0.00124
Cl8 0.00072 -0.00084 0.00054
Cl9 0.00051 0.00082 -0.00018
Cl10 0.00270 -0.00516 -0.00121
Cl11 0.00085 -0.00081 -0.00143
Cl12 0.00024 -0.00062 -0.00126
Cl13 0.00005 0.00085 -0.00044
Cl14 -0.00029 0.00177 0.00130
Cl15 -0.00150 -0.00075 0.00187
Cl16 -0.00009 0.00042 -0.00071
Cl17 -0.00951 -0.01082 -0.00454
Cl18 -0.00174 -0.00371 0.00133
Cl19 0.00090 -0.00045 0.00105
Cl20 -0.00089 -0.00221 -0.00138
Cl21 -0.00022 -0.00159 0.00062
Cl22 0.00059 0.00150 0.00016
Cl23 0.00587 -0.00816 -0.00235
Cl24 0.00102 0.00091 0.00027
Mn1 0.00067 -0.00078 -0.00112
Mn2 -0.00117 -0.00048 0.00201
Co1 0.00191 -0.00118 -0.00052
Sr1 0.01945 0.05370 0.00316
Sr2 -0.00205 -0.01129 0.00328
Sr3 -0.00016 0.00090 0.00177
Sr4 -0.00209 0.00448 -0.00569
Sr5 -0.00021 0.00183 0.00033
Sr6 -0.00250 -0.00101 0.00007
Eu1 0.00042 -0.00193 0.00448
Eu2 -0.00217 -0.01148 0.00520
Eu3 -0.00217 0.00507 -0.00606

Sr1 moved by 0.00283 0.00090 0.01470
Cl1 0.01358 -0.00494 0.01983
Cl2 -0.00216 0.00002 -0.00334
Cl3 -0.00627 -0.00205 0.01164
Cl4 0.00139 0.00092 0.00735
Cl5 -0.00030 0.00213 -0.00410
Cl6 0.00139 -0.00039 -0.00380
Cl7 0.00058 -0.00017 -0.00102
Cl8 0.00137 -0.00139 -0.00137
Cl9 -0.00032 0.00078 -0.00162
Cl10 -0.00090 0.00085 0.00837
Cl11 0.00131 -0.00111 -0.00360
Cl12 0.00039 -0.00038 -0.00384
Cl13 -0.00040 0.00090 -0.00345
Cl14 0.00043 0.00059 -0.00046
Cl15 -0.00056 -0.00025 -0.00113
Cl16 0.00057 0.00082 -0.00398
Cl17 0.00401 0.00447 0.00834
Cl18 -0.00195 -0.00008 0.00680
Cl19 0.00102 -0.00075 -0.00253
Cl20 0.00522 -0.00029 0.00815
Cl21 -0.00048 -0.00170 -0.00170
Cl22 -0.00009 0.00078 -0.00194
Cl23 -0.00187 0.00259 0.00863
Cl24 0.00024 0.00163 -0.00132
Mn1 0.00085 -0.00026 0.00421
Mn2 -0.00143 -0.00020 0.00762
Co1 0.00213 -0.00104 0.00501
Sr1 -0.01412 -0.00276 -0.06855
Sr2 0.00003 -0.00363 -0.01180
Sr3 -0.00255 -0.00056 0.00797
Sr4 0.00160 0.00560 0.00145
Sr5 -0.00032 0.00230 0.00592
Sr6 -0.00237 -0.00121 0.00572
Eu1 -0.00171 -0.00325 0.01123
Eu2 -0.00024 -0.00376 -0.01048
Eu3 0.00190 0.00581 0.00179

Sr1 moved by -0.00283 -0.00090 -0.01470
Cl1 -0.01183 0.00479 -0.02093
Cl2 -0.00020 -0.00022 0.00398
Cl3 0.00745 0.00246 -0.01348
Cl4 -0.00159 -0.00017 -0.00993
Cl5 0.00168 0.00134 0.00220
Cl6 0.00168 -0.00078 0.00244
Cl7 -0.00067 -0.00022 0.00122
Cl8 -0.00018 -0.00086 0.00266
Cl9 0.00107 -0.00064 0.00001
Cl10 0.00026 -0.00154 -0.00780
Cl11 0.00042 -0.00044 0.00076
Cl12 -0.00024 0.00051 0.00218
Cl13 0.00035 0.00061 0.00245
Cl14 -0.00090 -0.00057 0.00142
Cl15 -0.00225 -0.00148 0.00484
Cl16 -0.00077 0.00004 0.00244
Cl17 -0.00377 -0.00332 -0.00948
Cl18 0.00203 -0.00064 -0.00507
Cl19 0.00123 0.00055 0.00393
Cl20 -0.00636 0.00215 -0.01165
Cl21 0.00001 0.00025 0.00303
Cl22 0.00126 0.00220 0.00226
Cl23 0.00270 -0.00270 -0.00811
Cl24 0.00162 -0.00108 0.00071
Mn1 -0.00008 -0.00150 -0.00514
Mn2 -0.00084 -0.00074 -0.00353
Co1 0.00171 -0.00144 -0.00606
Sr1 0.01515 0.00266 0.07150
Sr2 -0.00159 0.00354 0.01068
Sr3 -0.00121 0.00407 -0.00871
Sr4 -0.00129 -0.00627 -0.00235
Sr5 -0.00027 0.00118 -0.00434
Sr6 -0.00241 -0.00088 -0.00557
Eu1 -0.00038 0.00148 -0.00672
Eu2 -0.00130 0.00341 0.01229
Eu3 -0.00051 -0.00573 -0.00212

Sr2 moved by 0.01500 0.00001 0.00000
Cl1 0.00267 0.00115 -0.00161
Cl2 -0.00089 0.00033 0.00082
Cl3 0.00030 0.00135 -0.00025
Cl4 0.00782 -0.00681 -0.00420
Cl5 0.00066 0.00185 -0.00136
Cl6 0.00151 -0.00065 -0.00074
Cl7 0.00426 -0.00060 0.00017
Cl8 0.00101 -0.00162 0.00015
Cl9 0.00033 -0.00041 -0.00151
Cl10 0.00737 -0.00301 0.00797
Cl11 0.00076 -0.00069 -0.00136
Cl12 0.00018 0.00007 -0.00065
Cl13 0.00005 0.00075 -0.00029
Cl14 -0.00032 0.00060 0.00120
Cl15 -0.00222 -0.00082 0.00327
Cl16 -0.00006 0.00045 -0.00074
Cl17 0.00522 0.00204 -0.00406
Cl18 0.00906 0.00875 0.00448
Cl19 0.00125 -0.00012 0.00061
Cl20 -0.00040 -0.00029 -0.00178
Cl21 -0.00004 -0.00243 0.00047
Cl22 0.00063 0.00139 0.00018
Cl23 0.00553 0.00327 0.00178
Cl24 0.01220 0.00338 -0.01019
Mn1 -0.00546 0.00041 -0.00188
Mn2 -0.00075 -0.00023 0.00168
Co1 0.00163 -0.00091 -0.00050
Sr1 0.00392 -0.00014 0.00182
Sr2 -0.06297 -0.00857 0.00286
Sr3 0.00440 0.00091 0.00056
Sr4 0.00296 0.00081 -0.00016
Sr5 -0.00008 0.00173 0.00068
Sr6 -0.00241 -0.00110 0.00002
Eu1 -0.00132 -0.00087 0.00215
Eu2 0.00639 0.00007 0.00068
Eu3 -0.00319 -0.00003 -0.00027

Sr2 moved by -0.01500 -0.00001 0.00000
Cl1 -0.00203 -0.00071 -0.00066
Cl2 -0.00146 -0.00053 -0.00018
Cl3 0.00045 -0.00111 -0.00110
Cl4 -0.00778 0.00699 0.00144
Cl5 0.00072 0.00162 -0.00054
Cl6 0.00155 -0.00051 -0.00062
Cl7 -0.00424 0.00015 0.00017
Cl8 0.00018 -0.00063 0.00115
Cl9 0.00041 0.00055 -0.00008
Cl10 -0.00826 0.00241 -0.00788
Cl11 0.00096 -0.00086 -0.00149
Cl12 -0.00002 0.00006 -0.00101
Cl13 -0.00009 0.00076 -0.00070
Cl14 -0.00015 -0.00057 -0.00022
Cl15 -0.00059 -0.00092 0.00043
Cl16 -0.00014 0.00041 -0.00079
Cl17 -0.00464 -0.00062 0.00263
Cl18 -0.00849 -0.00886 -0.00286
Cl19 0.00100 -0.00008 0.00078
Cl20 -0.00019 0.00188 -0.00097
Cl21 -0.00043 0.00100 0.00087
Cl22 0.00055 0.00159 0.00014
Cl23 -0.00492 -0.00367 -0.00130
Cl24 -0.01073 -0.00300 0.01015
Mn1 0.00624 -0.00219 0.00096
Mn2 -0.00152 -0.00070 0.00241
Co1 0.00221 -0.00157 -0.00056
Sr1 -0.00232 -0.00008 0.00138
Sr2 0.06152 0.00858 -0.00388
Sr3 -0.00814 0.00264 -0.00130
Sr4 -0.00267 -0.00155 -0.00068
Sr5 -0.00051 0.00175 0.00091
Sr6 -0.00236 -0.00099 0.00012
Eu1 -0.00079 -0.00092 0.00238
Eu2 -0.00792 -0.00047 0.00103
Eu3 0.00460 0.00015 -0.00010

Sr2 moved by 0.00606 0.01372 -0.00006
Cl1 0.00013 0.00170 -0.00067
Cl2 -0.00159 -0.00042 -0.00051
Cl3 0.00036 -0.00062 -0.00126
Cl4 -0.00480 0.00778 0.00057
Cl5 0.00071 0.00161 -0.00086
Cl6 0.00150 -0.00059 -0.00069
Cl7 0.00068 0.00274 -0.00028
Cl8 0.00100 -0.00037 0.00032
Cl9 0.00055 0.00046 -0.00099
Cl10 0.00044 0.00272 0.00059
Cl11 0.00079 -0.00069 -0.00141
Cl12 0.00020 -0.00005 -0.00077
Cl13 0.00004 0.00075 -0.00043
Cl14 -0.00050 0.00088 0.00077
Cl15 -0.00202 -0.00051 0.00280
Cl16 -0.00004 0.00049 -0.00090
Cl17 0.00381 0.00504 -0.00340
Cl18 0.01431 0.01680 0.00697
Cl19 0.00106 -0.00025 0.00070
Cl20 -0.00030 -0.00080 -0.00244
Cl21 -0.00042 -0.00336 0.00012
Cl22 0.00054 0.00134 0.00004
Cl23 0.00761 0.00767 0.00303
Cl24 0.00809 0.00464 -0.00660
Mn1 -0.00097 0.00009 -0.00383
Mn2 -0.00096 -0.00032 0.00174
Co1 0.00220 -0.00129 0.00010
Sr1 0.00173 0.01128 -0.00227
Sr2 -0.03400 -0.06040 0.00000
Sr3 0.00140 -0.00285 0.00572
Sr4 0.00126 0.01108 -0.00401
Sr5 -0.00020 0.00168 0.00076
Sr6 -0.00238 -0.00098 0.00008
Eu1 -0.00119 -0.00100 0.00276
Eu2 0.00199 -0.00536 0.00680
Eu3 -0.00098 0.00110 -0.00256

Sr2 moved by -0.00606 -0.01372 0.00006
Cl1 0.00058 -0.00128 -0.00160
Cl2 -0.00076 0.00022 0.00115
Cl3 0.00039 0.00086 -0.00009
Cl4 0.00475 -0.00733 -0.00325
Cl5 0.00067 0.00185 -0.00103
Cl6 0.00156 -0.00057 -0.00068
Cl7 -0.00079 -0.00310 0.00044
Cl8 0.00020 -0.00187 0.00098
Cl9 0.00019 -0.00032 -0.00061
Cl10 -0.00100 -0.00349 0.00004
Cl11 0.00094 -0.00086 -0.00143
Cl12 -0.00004 0.00018 -0.00089
Cl13 -0.00008 0.00076 -0.00057
Cl14 0.00004 -0.00085 0.00021
Cl15 -0.00079 -0.00122 0.00090
Cl16 -0.00016 0.00037 -0.00064
Cl17 -0.00330 -0.00367 0.00208
Cl18 -0.01298 -0.01604 -0.00499
Cl19 0.00119 0.00004 0.00069
Cl20 -0.00029 0.00240 -0.00029
Cl21 -0.00005 0.00189 0.00120
Cl22 0.00063 0.00164 0.00028
Cl23 -0.00755 -0.00883 -0.00277
Cl24 -0.00637 -0.00410 0.00618
Mn1 0.00176 -0.00184 0.00289
Mn2 -0.00131 -0.00062 0.00235
Co1 0.00165 -0.00118 -0.00115
Sr1 -0.00005 -0.01159 0.00541
Sr2 0.03198 0.06002 -0.00133
Sr3 -0.00511 0.00634 -0.00645
Sr4 -0.00105 -0.01173 0.00321
Sr5 -0.00039 0.00179 0.00083
Sr6 -0.00239 -0.00111 0.00007
Eu1 -0.00092 -0.00078 0.00176
Eu2 -0.00354 0.00502 -0.00509
Eu3 0.00237 -0.00100 0.00221

Sr2 moved by 0.00283 0.00090 0.01470
Cl1 0.00073 -0.00003 0.00683
Cl2 -0.00159 0.00009 -0.00074
Cl3 -0.00029 0.00116 -0.00159
Cl4 -0.00186 0.00231 0.00684
Cl5 -0.00035 0.00253 -0.00458
Cl6 0.00151 -0.00065 -0.00392
Cl7 0.00318 -0.00056 0.00625
Cl8 0.00103 -0.00279 -0.00183
Cl9 0.00008 -0.00059 -0.00406
Cl10 0.00985 -0.00393 0.01620
Cl11 0.00136 -0.00117 -0.00378
Cl12 0.00015 0.00021 -0.00373
Cl13 -0.00058 0.00070 -0.00355
Cl14 -0.00013 -0.00045 -0.00244
Cl15 -0.00029 -0.00059 -0.00154
Cl16 0.00054 0.00073 -0.00385
Cl17 -0.00407 -0.00048 0.00863
Cl18 0.00680 0.00686 0.01051
Cl19 0.00153 0.00012 -0.00249
Cl20 0.00033 0.00125 -0.00248
Cl21 0.00040 0.00059 0.00007
Cl22 -0.00003 0.00092 -0.00170
Cl23 0.00300 0.00221 0.00901
Cl24 -0.00925 -0.00254 0.01391
Mn1 -0.00141 -0.00248 0.00911
Mn2 -0.00136 -0.00035 0.00806
Co1 0.00117 -0.00004 0.00422
Sr1 0.00148 -0.00351 -0.00959
Sr2 -0.00944 -0.00657 -0.06956
Sr3 -0.00029 0.00644 0.00132
Sr4 0.00076 -0.00312 -0.01103
Sr5 -0.00026 0.00185 0.00689
Sr6 -0.00242 -0.00128 0.00561
Eu1 -0.00098 -0.00039 0.00769
Eu2 0.00076 0.00581 0.00257
Eu3 -0.00009 -0.00222 0.00874

Sr2 moved by -0.00283 -0.00090 -0.01470
Cl1 0.00008 0.00026 -0.00916
Cl2 -0.00076 -0.00029 0.00140
Cl3 0.00104 -0.00093 0.00022
Cl4 0.00156 -0.00160 -0.00940
Cl5 0.00173 0.00094 0.00268
Cl6 0.00155 -0.00052 0.00255
Cl7 -0.00292 -0.00007 -0.00547
Cl8 0.00016 0.00053 0.00311
Cl9 0.00067 0.00073 0.00247
Cl10 -0.01128 0.00356 -0.01667
Cl11 0.00036 -0.00038 0.00094
Cl12 0.00001 -0.00008 0.00207
Cl13 0.00053 0.00082 0.00255
Cl14 -0.00034 0.00048 0.00342
Cl15 -0.00252 -0.00114 0.00525
Cl16 -0.00073 0.00013 0.00231
Cl17 0.00474 0.00194 -0.01015
Cl18 -0.00635 -0.00723 -0.00908
Cl19 0.00072 -0.00032 0.00388
Cl20 -0.00092 0.00034 -0.00028
Cl21 -0.00086 -0.00202 0.00128
Cl22 0.00121 0.00207 0.00202
Cl23 -0.00225 -0.00238 -0.00845
Cl24 0.01062 0.00292 -0.01407
Mn1 0.00214 0.00068 -0.00999
Mn2 -0.00091 -0.00059 -0.00397
Co1 0.00266 -0.00242 -0.00527
Sr1 0.00011 0.00330 0.01287
Sr2 0.00846 0.00623 0.06884
Sr3 -0.00342 -0.00288 -0.00212
Sr4 -0.00046 0.00240 0.01009
Sr5 -0.00033 0.00163 -0.00531
Sr6 -0.00236 -0.00082 -0.00546
Eu1 -0.00113 -0.00141 -0.00316
Eu2 -0.00232 -0.00624 -0.00079
Eu3 0.00151 0.00236 -0.00914

Sr3 moved by 0.01500 0.00001 0.00000
Cl1 0.00362 0.00051 -0.00207
Cl2 0.00670 0.01050 0.00291
Cl3 0.00044 0.00009 -0.00070
Cl4 -0.00008 -0.00076 -0.00151
Cl5 0.00171 0.00045 0.00013
Cl6 0.00158 -0.00059 -0.00059
Cl7 0.00004 -0.00309 -0.00020
Cl8 0.01058 0.00269 -0.00778
Cl9 0.00036 0.00010 -0.00071
Cl10 -0.00036 0.00013 0.00092
Cl11 0.00136 -0.00104 -0.00092
Cl12 0.00003 0.00013 -0.00079
Cl13 -0.00013 0.00086 -0.00084
Cl14 -0.00023 -0.00007 0.00037
Cl15 0.00175 -0.00257 0.00389
Cl16 -0.00066 0.00073 -0.00105
Cl17 0.00016 0.00015 -0.00144
Cl18 0.00902 -0.00297 0.01092
Cl19 0.00114 -0.00011 0.00068
Cl20 -0.00021 0.00083 -0.00130
Cl21 0.00314 -0.00198 0.00002
Cl22 -0.00018 0.00263 0.00013
Cl23 0.00023 0.00123 0.00062
Cl24 0.00920 -0.01004 -0.00695
Mn1 0.00746 -0.00255 0.00039
Mn2 -0.00348 -0.00070 0.00365
Co1 0.00982 -0.00735 0.00120
Sr1 -0.00289 -0.00036 0.00166
Sr2 0.00548 0.00075 -0.00019
Sr3 -0.06596 0.01421 -0.00313
Sr4 0.00394 -0.00139 -0.00095
Sr5 -0.00003 0.00174 0.00074
Sr6 -0.00244 -0.00114 -0.00007
Eu1 -0.00110 -0.00091 0.00229
Eu2 -0.00099 -0.00013 0.00083
Eu3 0.00098 0.00003 -0.00016

Sr3 moved by -0.01500 -0.00001 0.00000
Cl1 -0.00261 -0.00017 -0.00049
Cl2 -0.00847 -0.01008 -0.00200
Cl3 0.00031 0.00014 -0.00065
Cl4 -0.00019 0.00142 -0.00109
Cl5 -0.00032 0.00302 -0.00204
Cl6 0.00148 -0.00058 -0.00078
Cl7 -0.00025 0.00263 0.00037
Cl8 -0.01028 -0.00513 0.00974
Cl9 0.00038 0.00004 -0.00089
Cl10 -0.00025 -0.00088 -0.00037
Cl11 0.00036 -0.00051 -0.00193
Cl12 0.00013 0.00001 -0.00087
Cl13 0.00009 0.00066 -0.00016
Cl14 -0.00023 0.00010 0.00060
Cl15 -0.00453 0.00076 -0.00009
Cl16 0.00047 0.00013 -0.00050
Cl17 0.00020 0.00115 0.00032
Cl18 -0.00900 0.00250 -0.01001
Cl19 0.00111 -0.00010 0.00071
Cl20 -0.00038 0.00076 -0.00146
Cl21 -0.00364 0.00068 0.00134
Cl22 0.00135 0.00033 0.00018
Cl23 0.00058 -0.00130 -0.00005
Cl24 -0.00705 0.01007 0.00609
Mn1 -0.00675 0.00069 -0.00130
Mn2 0.00123 -0.00023 0.00043
Co1 -0.00598 0.00493 -0.00218
Sr1 0.00449 0.00011 0.00157
Sr2 -0.00705 -0.00082 -0.00089
Sr3 0.06246 -0.01079 0.00233
Sr4 -0.00363 0.00074 0.00006
Sr5 -0.00056 0.00173 0.00085
Sr6 -0.00234 -0.00096 0.00022
Eu1 -0.00101 -0.00088 0.00224
Eu2 -0.00054 -0.00025 0.00092
Eu3 0.00043 0.00009 -0.00021

Sr3 moved by 0.00606 0.01372 -0.00006
Cl1 0.00239 0.00353 -0.00207
Cl2 0.00953 0.01442 0.00275
Cl3 0.00034 -0.00001 -0.00057
Cl4 -0.00003 -0.00104 -0.00204
Cl5 0.00036 -0.00027 -0.00072
Cl6 0.00149 -0.00068 -0.00057
Cl7 -0.00231 -0.00339 0.00057
Cl8 0.00726 0.00562 -0.00354
Cl9 0.00038 0.00011 -0.00067
Cl10 -0.00043 0.00036 0.00071
Cl11 0.00077 -0.00014 -0.00079
Cl12 0.00006 0.00011 -0.00076
Cl13 0.00012 0.00049 -0.00015
Cl14 -0.00025 0.00003 0.00057
Cl15 -0.00286 0.00246 -0.00168
Cl16 -0.00033 0.00145 -0.00152
Cl17 0.00032 0.00093 -0.00066
Cl18 0.00153 0.00242 0.00209
Cl19 0.00111 -0.00012 0.00070
Cl20 -0.00021 0.00069 -0.00126
Cl21 -0.00506 0.00575 0.00323
Cl22 0.00028 0.00040 -0.00131
Cl23 0.00042 -0.00074 -0.00018
Cl24 -0.00501 0.00860 0.00381
Mn1 0.00297 0.00912 -0.00433
Mn2 0.00013 0.00157 -0.00080
Co1 0.00720 -0.00854 0.00538
Sr1 -0.00088 0.00073 -0.00058
Sr2 0.00095 -0.00393 0.00435
Sr3 -0.01670 -0.04839 -0.00026
Sr4 -0.00002 0.00897 -0.00386
Sr5 -0.00008 0.00156 0.00061
Sr6 -0.00233 -0.00093 0.00084
Eu1 -0.00102 -0.00082 0.00203
Eu2 -0.00088 -0.00035 0.00111
Eu3 0.00080 0.00005 -0.00042

Sr3 moved by -0.00606 -0.01372 0.00006
Cl1 -0.00147 -0.00322 -0.00040
Cl2 -0.01092 -0.01382 -0.00174
Cl3 0.00041 0.00024 -0.00078
Cl4 -0.00024 0.00171 -0.00053
Cl5 0.00102 0.00372 -0.00120
Cl6 0.00158 -0.00048 -0.00080
Cl7 0.00203 0.00265 -0.00046
Cl8 -0.00635 -0.00785 0.00503
Cl9 0.00036 0.00003 -0.00093
Cl10 -0.00018 -0.00111 -0.00016
Cl11 0.00095 -0.00142 -0.00205
Cl12 0.00010 0.00002 -0.00091
Cl13 -0.00016 0.00102 -0.00084
Cl14 -0.00022 -0.00001 0.00040
Cl15 0.00013 -0.00425 0.00552
Cl16 0.00013 -0.00058 -0.00004
Cl17 0.00004 0.00037 -0.00048
Cl18 -0.00118 -0.00302 -0.00057
Cl19 0.00114 -0.00008 0.00069
Cl20 -0.00038 0.00090 -0.00149
Cl21 0.00431 -0.00659 -0.00174
Cl22 0.00089 0.00257 0.00162
Cl23 0.00040 0.00068 0.00076
Cl24 0.00713 -0.00827 -0.00454
Mn1 -0.00230 -0.01084 0.00346
Mn2 -0.00238 -0.00248 0.00488
Co1 -0.00331 0.00603 -0.00638
Sr1 0.00246 -0.00100 0.00382
Sr2 -0.00253 0.00393 -0.00543
Sr3 0.01224 0.05107 -0.00111
Sr4 0.00039 -0.00973 0.00291
Sr5 -0.00050 0.00192 0.00098
Sr6 -0.00245 -0.00117 -0.00068
Eu1 -0.00109 -0.00097 0.00250
Eu2 -0.00065 -0.00002 0.00063
Eu3 0.00061 0.00007 0.00006

Sr3 moved by 0.00283 0.00090 0.01470
Cl1 -0.00140 0.00003 0.00549
Cl2 0.00517 0.00407 0.00933
Cl3 0.00049 0.00029 -0.00330
Cl4 0.00034 0.00083 -0.00223
Cl5 0.00106 0.00222 -0.00098
Cl6 0.00157 -0.00039 -0.00311
Cl7 -0.00197 -0.00190 0.00755
Cl8 -0.00605 -0.00079 0.00765
Cl9 0.00030 -0.00002 -0.00338
Cl10 -0.00015 -0.00078 -0.00244
Cl11 0.00184 -0.00096 -0.00383
Cl12 0.00016 -0.00006 -0.00347
Cl13 -0.00058 0.00098 -0.00335
Cl14 -0.00035 -0.00010 -0.00220
Cl15 0.00166 -0.00541 0.01315
Cl16 -0.00018 0.00039 -0.00326
Cl17 -0.00013 0.00006 -0.00380
Cl18 0.01317 -0.00450 0.02139
Cl19 0.00138 -0.00014 -0.00208
Cl20 -0.00021 0.00097 -0.00393
Cl21 -0.00024 0.00136 0.00725
Cl22 0.00006 0.00188 -0.00060
Cl23 -0.00021 0.00115 -0.00055
Cl24 -0.00247 0.00535 0.00920
Mn1 0.00424 -0.00505 -0.01381
Mn2 -0.00351 -0.00247 0.00894
Co1 0.00305 0.00123 0.00159
Sr1 0.00010 -0.00237 0.00994
Sr2 0.00124 0.00595 0.00103
Sr3 -0.01572 0.00183 -0.06434
Sr4 0.00108 -0.00468 -0.01148
Sr5 -0.00038 0.00170 0.00630
Sr6 -0.00226 -0.00012 0.00481
Eu1 -0.00101 -0.00086 0.00758
Eu2 -0.00081 0.00040 0.00559
Eu3 0.00073 -0.00007 0.00537

Sr3 moved by -0.00283 -0.00090 -0.01470
Cl1 0.00242 0.00033 -0.00813
Cl2 -0.00729 -0.00406 -0.00867
Cl3 0.00026 -0.00006 0.00195
Cl4 -0.00061 -0.00016 -0.00038
Cl5 0.00033 0.00124 -0.00090
Cl6 0.00149 -0.00077 0.00175
Cl7 0.00186 0.00150 -0.00741
Cl8 0.00707 -0.00148 -0.00632
Cl9 0.00044 0.00016 0.00178
Cl10 -0.00047 0.00003 0.00299
Cl11 -0.00010 -0.00059 0.00098
Cl12 0.00000 0.00019 0.00181
Cl13 0.00054 0.00054 0.00236
Cl14 -0.00012 0.00013 0.00318
Cl15 -0.00420 0.00315 -0.00884
Cl16 -0.00004 0.00046 0.00173
Cl17 0.00049 0.00125 0.00269
Cl18 -0.01386 0.00429 -0.02121
Cl19 0.00086 -0.00006 0.00348
Cl20 -0.00038 0.00061 0.00118
Cl21 -0.00020 -0.00285 -0.00595
Cl22 0.00112 0.00110 0.00094
Cl23 0.00103 -0.00123 0.00111
Cl24 0.00435 -0.00480 -0.00975
Mn1 -0.00347 0.00326 0.01283
Mn2 0.00124 0.00151 -0.00485
Co1 0.00083 -0.00370 -0.00270
Sr1 0.00151 0.00215 -0.00676
Sr2 -0.00284 -0.00605 -0.00206
Sr3 0.01237 0.00160 0.06451
Sr4 -0.00079 0.00403 0.01069
Sr5 -0.00020 0.00177 -0.00471
Sr6 -0.00252 -0.00196 -0.00466
Eu1 -0.00110 -0.00093 -0.00306
Eu2 -0.00072 -0.00079 -0.00385
Eu3 0.00069 0.00019 -0.00574

Sr4 moved by 0.01500 0.00001 0.00000
Cl1 0.00811 0.00694 0.00200
Cl2 0.00394 0.00117 -0.00267
Cl3 0.00035 -0.00036 -0.00135
Cl4 0.00330 -0.00006 0.00011
Cl5 -0.00019 0.00173 -0.00102
Cl6 0.00158 -0.00059 -0.00076
Cl7 0.00672 -0.00769 -0.00262
Cl8 0.00121 -0.00012 0.00094
Cl9 0.00048 0.00005 -0.00093
Cl10 -0.00035 -0.00163 -0.00015
Cl11 0.00096 -0.00088 -0.00150
Cl12 0.00007 0.00005 -0.00092
Cl13 -0.00011 0.00072 -0.00055
Cl14 -0.00012 0.00003 0.00063
Cl15 -0.00058 -0.00142 0.00087
Cl16 -0.00021 0.00025 0.00009
Cl17 0.00012 0.00178 -0.00009
Cl18 0.00505 -0.00330 -0.00077
Cl19 0.00112 -0.00001 0.00086
Cl20 -0.00033 0.00125 -0.00057
Cl21 0.00765 -0.00363 0.00830
Cl22 0.00138 0.00178 -0.00009
Cl23 0.00635 0.00159 -0.00506
Cl24 0.00347 0.00233 -0.00007
Mn1 0.00837 0.00359 0.00007
Mn2 -0.00140 -0.00045 0.00237
Co1 -0.00189 -0.00135 -0.00274
Sr1 0.00757 -0.00066 0.00180
Sr2 0.00203 0.00001 -0.00046
Sr3 0.00192 -0.00015 -0.00004
Sr4 -0.05923 -0.00072 0.00058
Sr5 -0.00038 0.00184 0.00066
Sr6 -0.00212 -0.00116 0.00022
Eu1 -0.00081 -0.00090 0.00227
Eu2 -0.00445 -0.00005 0.00080
Eu3 0.00041 0.00004 -0.00020

Sr4 moved by -0.01500 -0.00001 0.00000
Cl1 -0.00764 -0.00718 -0.00452
Cl2 -0.00639 -0.00149 0.00351
Cl3 0.00040 0.00060 -0.00001
Cl4 -0.00376 0.00081 -0.00295
Cl5 0.00157 0.00174 -0.00088
Cl6 0.00149 -0.00058 -0.00061
Cl7 -0.00724 0.00783 0.00302
Cl8 -0.00001 -0.00212 0.00036
Cl9 0.00026 0.00009 -0.00067
Cl10 -0.00027 0.00089 0.00070
Cl11 0.00077 -0.00068 -0.00135
Cl12 0.00009 0.00008 -0.00074
Cl13 0.00006 0.00080 -0.00045
Cl14 -0.00035 -0.00001 0.00035
Cl15 -0.00223 -0.00032 0.00283
Cl16 0.00001 0.00061 -0.00163
Cl17 0.00024 -0.00047 -0.00103
Cl18 -0.00457 0.00239 0.00211
Cl19 0.00113 -0.00019 0.00053
Cl20 -0.00026 0.00033 -0.00218
Cl21 -0.00760 0.00209 -0.00639
Cl22 -0.00020 0.00120 0.00040
Cl23 -0.00532 -0.00155 0.00528
Cl24 -0.00146 -0.00158 -0.00050
Mn1 -0.00760 -0.00531 -0.00096
Mn2 -0.00087 -0.00048 0.00173
Co1 0.00571 -0.00113 0.00167
Sr1 -0.00597 0.00040 0.00138
Sr2 -0.00359 -0.00004 -0.00061
Sr3 -0.00565 0.00363 -0.00072
Sr4 0.05947 0.00006 -0.00159
Sr5 -0.00020 0.00164 0.00092
Sr6 -0.00265 -0.00094 -0.00007
Eu1 -0.00131 -0.00089 0.00226
Eu2 0.00292 -0.00033 0.00095
Eu3 0.00100 0.00008 -0.00016

Sr4 moved by 0.00606 0.01372 -0.00006
Cl1 0.01091 0.01247 0.00330
Cl2 0.00407 0.00223 -0.00295
Cl3 0.00050 0.00050 -0.00091
Cl4 0.00029 0.00359 -0.00157
Cl5 0.00024 0.00247 -0.00154
Cl6 0.00156 -0.00058 -0.00085
Cl7 -0.00406 0.00549 0.00137
Cl8 0.00081 -0.00347 0.00024
Cl9 0.00034 -0.00008 -0.00089
Cl10 -0.00030 -0.00211 -0.00069
Cl11 0.00102 -0.00103 -0.00159
Cl12 0.00007 0.00008 -0.00090
Cl13 -0.00011 0.00080 -0.00063
Cl14 -0.00009 -0.00013 0.00053
Cl15 -0.00042 -0.00167 -0.00015
Cl16 -0.00021 0.00007 0.00010
Cl17 0.00006 -0.00006 -0.00139
Cl18 -0.00304 0.00525 0.00274
Cl19 0.00115 -0.00002 0.00077
Cl20 -0.00046 0.00151 -0.00094
Cl21 0.00224 0.00395 0.00302
Cl22 0.00114 0.00213 0.00050
Cl23 0.00433 0.00446 -0.00371
Cl24 0.00554 0.00733 0.00037
Mn1 0.00302 -0.00209 0.00760
Mn2 -0.00157 -0.00086 0.00313
Co1 -0.00172 0.00005 -0.00426
Sr1 0.00375 -0.00527 0.00746
Sr2 0.00147 0.01088 -0.00393
Sr3 -0.00135 0.01080 -0.00465
Sr4 -0.02401 -0.05727 -0.00185
Sr5 -0.00042 0.00189 0.00073
Sr6 -0.00229 -0.00128 0.00008
Eu1 -0.00094 -0.00093 0.00228
Eu2 -0.00213 0.00103 -0.00125
Eu3 0.00063 -0.00014 0.00042

Sr4 moved by -0.00606 -0.01372 0.00006
Cl1 -0.01107 -0.01338 -0.00608
Cl2 -0.00660 -0.00254 0.00387
Cl3 0.00025 -0.00028 -0.00045
Cl4 -0.00054 -0.00296 -0.00099
Cl5 0.00115 0.00100 -0.00035
Cl6 0.00150 -0.00059 -0.00052
Cl7 0.00381 -0.00578 -0.00114
Cl8 0.00038 0.00123 0.00104
Cl9 0.00041 0.00022 -0.00071
Cl10 -0.00031 0.00138 0.00126
Cl11 0.00071 -0.00053 -0.00125
Cl12 0.00009 0.00005 -0.00076
Cl13 0.00007 0.00072 -0.00037
Cl14 -0.00038 0.00016 0.00045
Cl15 -0.00239 -0.00006 0.00383
Cl16 0.00002 0.00079 -0.00164
Cl17 0.00030 0.00138 0.00027
Cl18 0.00353 -0.00611 -0.00140
Cl19 0.00110 -0.00019 0.00062
Cl20 -0.00013 0.00007 -0.00181
Cl21 -0.00271 -0.00539 -0.00170
Cl22 0.00003 0.00086 -0.00018
Cl23 -0.00338 -0.00448 0.00408
Cl24 -0.00310 -0.00580 -0.00081
Mn1 -0.00220 0.00026 -0.00847
Mn2 -0.00072 -0.00009 0.00097
Co1 0.00557 -0.00252 0.00320
Sr1 -0.00218 0.00506 -0.00428
Sr2 -0.00295 -0.01100 0.00282
Sr3 -0.00246 -0.00722 0.00393
Sr4 0.02464 0.05700 0.00119
Sr5 -0.00016 0.00159 0.00085
Sr6 -0.00249 -0.00082 0.00007
Eu1 -0.00117 -0.00086 0.00225
Eu2 0.00059 -0.00143 0.00301
Eu3 0.00078 0.00026 -0.00079

Sr4 moved by 0.00283 0.00090 0.01470
Cl1 0.00546 0.00512 0.00830
Cl2 -0.00585 -0.00129 0.00905
Cl3 0.00018 -0.00048 -0.00383
Cl4 0.00379 -0.00016 0.00643
Cl5 -0.00033 0.00150 -0.00375
Cl6 0.00147 -0.00063 -0.00378
Cl7 -0.00359 0.00165 0.00793
Cl8 -0.00018 0.00070 0.00089
Cl9 0.00043 0.00020 -0.00363
Cl10 0.00024 0.00021 -0.00083
Cl11 0.00133 -0.00093 -0.00341
Cl12 0.00022 -0.00002 -0.00376
Cl13 -0.00049 0.00061 -0.00346
Cl14 -0.00051 0.00019 -0.00241
Cl15 -0.00089 -0.00142 0.00088
Cl16 0.00046 0.00107 -0.00415
Cl17 -0.00038 0.00160 -0.00157
Cl18 -0.00044 0.00110 0.00893
Cl19 0.00132 -0.00014 -0.00233
Cl20 0.00003 0.00039 -0.00435
Cl21 0.00958 -0.00354 0.01376
Cl22 -0.00013 0.00053 -0.00232
Cl23 -0.00504 -0.00159 0.01106
Cl24 0.00257 0.00141 0.00724
Mn1 0.00297 0.00506 -0.00055
Mn2 -0.00119 0.00047 0.00721
Co1 0.00329 -0.00352 0.00726
Sr1 0.00176 0.00523 0.00365
Sr2 0.00008 -0.00332 -0.01106
Sr3 -0.00171 -0.00143 -0.01143
Sr4 -0.01014 -0.00648 -0.06115
Sr5 -0.00019 0.00179 0.00656
Sr6 -0.00229 -0.00120 0.00579
Eu1 -0.00089 -0.00089 0.00841
Eu2 -0.00151 -0.00226 0.00946
Eu3 0.00058 0.00049 0.00495

Sr4 moved by -0.00283 -0.00090 -0.01470
Cl1 -0.00482 -0.00506 -0.01064
Cl2 0.00320 0.00085 -0.00795
Cl3 0.00057 0.00072 0.00249
Cl4 -0.00452 0.00106 -0.00969
Cl5 0.00172 0.00197 0.00186
Cl6 0.00159 -0.00054 0.00242
Cl7 0.00350 -0.00207 -0.00780
Cl8 0.00137 -0.00292 0.00042
Cl9 0.00031 -0.00006 0.00203
Cl10 -0.00086 -0.00095 0.00137
Cl11 0.00039 -0.00063 0.00057
Cl12 -0.00006 0.00015 0.00210
Cl13 0.00045 0.00090 0.00246
Cl14 0.00005 -0.00016 0.00338
Cl15 -0.00193 -0.00033 0.00283
Cl16 -0.00066 -0.00021 0.00262
Cl17 0.00074 -0.00030 0.00044
Cl18 0.00071 -0.00167 -0.00748
Cl19 0.00093 -0.00006 0.00372
Cl20 -0.00063 0.00119 0.00159
Cl21 -0.00926 0.00196 -0.01175
Cl22 0.00130 0.00246 0.00263
Cl23 0.00624 0.00169 -0.01095
Cl24 -0.00067 -0.00083 -0.00787
Mn1 -0.00216 -0.00679 -0.00042
Mn2 -0.00108 -0.00140 -0.00312
Co1 0.00054 0.00102 -0.00830
Sr1 -0.00019 -0.00552 -0.00040
Sr2 -0.00165 0.00330 0.01009
Sr3 -0.00203 0.00493 0.01059
Sr4 0.01016 0.00590 0.06032
Sr5 -0.00039 0.00169 -0.00498
Sr6 -0.00249 -0.00089 -0.00565
Eu1 -0.00122 -0.00090 -0.00388
Eu2 0.00000 0.00190 -0.00775
Eu3 0.00083 -0.00037 -0.00531

Sr5 moved by 0.01500 0.00001 0.00000
Cl1 0.00039 0.00004 -0.00132
Cl2 -0.00129 0.00008 -0.00054
Cl3 0.00026 -0.00093 -0.00118
Cl4 -0.00003 0.00031 -0.00144
Cl5 0.00152 0.00229 0.00001
Cl6 0.00394 -0.00254 -0.00099
Cl7 -0.00013 -0.00015 0.00015
Cl8 0.00139 -0.00141 0.00090
Cl9 0.00648 -0.00175 0.00495
Cl10 -0.00038 -0.00086 -0.00046
Cl11 0.00895 0.00217 -0.00925
Cl12 0.00486 0.00308 0.00057
Cl13 0.00664 0.00822 0.00228
Cl14 0.00324 0.00054 -0.00122
Cl15 -0.00229 -0.00087 0.00193
Cl16 0.00506 -0.00088 0.00233
Cl17 0.00012 0.00115 0.00004
Cl18 0.00014 -0.00029 0.00080
Cl19 0.00866 -0.00693 -0.00232
Cl20 -0.00040 0.00197 -0.00092
Cl21 -0.00014 -0.00062 0.00074
Cl22 0.00121 0.00050 -0.00013
Cl23 0.00051 -0.00001 0.00042
Cl24 0.00098 0.00027 -0.00024
Mn1 0.00013 -0.00091 -0.00078
Mn2 0.00679 -0.00496 0.00152
Co1 -0.00189 -0.00113 0.00167
Sr1 0.00054 -0.00010 0.00163
Sr2 -0.00056 -0.00002 -0.00053
Sr3 -0.00161 0.00188 -0.00054
Sr4 0.00006 -0.00045 -0.00030
Sr5 -0.05958 0.00192 -0.00023
Sr6 0.00137 0.00089 -0.00025
Eu1 0.00184 -0.00082 0.00219
Eu2 -0.00440 -0.00033 0.00094
Eu3 0.00761 0.00065 -0.00045

Sr5 moved by -0.01500 -0.00001 0.00000
Cl1 0.00041 0.00022 -0.00100
Cl2 -0.00106 -0.00028 0.00118
Cl3 0.00049 0.00116 -0.00017
Cl4 -0.00025 0.00035 -0.00116
Cl5 -0.00013 0.00118 -0.00190
Cl6 -0.00074 0.00117 -0.00043
Cl7 0.00003 -0.00023 0.00004
Cl8 -0.00019 -0.00084 0.00041
Cl9 -0.00550 0.00177 -0.00617
Cl10 -0.00024 0.00011 0.00101
Cl11 -0.00669 -0.00363 0.00583
Cl12 -0.00452 -0.00265 -0.00214
Cl13 -0.00711 -0.00723 -0.00349
Cl14 -0.00390 -0.00060 0.00244
Cl15 -0.00052 -0.00087 0.00177
Cl16 -0.00536 0.00186 -0.00408
Cl17 0.00024 0.00016 -0.00116
Cl18 0.00015 -0.00032 0.00063
Cl19 -0.00674 0.00722 0.00390
Cl20 -0.00019 -0.00039 -0.00183
Cl21 -0.00032 -0.00082 0.00059
Cl22 -0.00003 0.00247 0.00044
Cl23 0.00030 -0.00006 0.00016
Cl24 0.00088 0.00026 -0.00038
Mn1 0.00064 -0.00086 -0.00014
Mn2 -0.00906 0.00397 0.00255
Co1 0.00572 -0.00134 -0.00272
Sr1 0.00106 -0.00015 0.00158
Sr2 -0.00099 -0.00004 -0.00052
Sr3 -0.00214 0.00165 -0.00024
Sr4 0.00023 -0.00025 -0.00056
Sr5 0.05893 0.00151 0.00195
Sr6 -0.00613 -0.00294 0.00038
Eu1 -0.00395 -0.00100 0.00236
Eu2 0.00287 -0.00005 0.00080
Eu3 -0.00620 -0.00052 0.00011

Sr5 moved by 0.00606 0.01372 -0.00006
Cl1 0.00038 0.00013 -0.00122
Cl2 -0.00116 -0.00031 0.00049
Cl3 0.00046 -0.00148 -0.00173
Cl4 -0.00019 0.00020 -0.00136
Cl5 0.00040 0.00139 -0.00213
Cl6 -0.00053 0.00415 -0.00025
Cl7 -0.00002 -0.00012 0.00000
Cl8 0.00069 -0.00073 0.00117
Cl9 0.00132 0.00303 -0.00050
Cl10 -0.00013 -0.00002 0.00000
Cl11 0.00473 0.00612 -0.00520
Cl12 0.00760 0.00849 0.00238
Cl13 0.00896 0.01216 0.00295
Cl14 0.00213 0.00355 -0.00121
Cl15 -0.00167 -0.00014 0.00133
Cl16 -0.00127 0.00172 -0.00177
Cl17 -0.00005 0.00143 -0.00036
Cl18 0.00014 -0.00030 0.00071
Cl19 -0.00360 0.00707 0.00266
Cl20 -0.00040 0.00010 -0.00183
Cl21 -0.00031 -0.00089 0.00056
Cl22 0.00087 -0.00162 -0.00047
Cl23 0.00053 -0.00014 0.00032
Cl24 0.00095 0.00028 -0.00042
Mn1 0.00060 -0.00128 0.00036
Mn2 0.00266 -0.00520 0.00954
Co1 0.00246 0.00011 -0.00244
Sr1 0.00065 -0.00019 0.00214
Sr2 -0.00070 -0.00008 -0.00045
Sr3 -0.00176 0.00163 -0.00049
Sr4 0.00020 -0.00028 -0.00038
Sr5 -0.02388 -0.05412 -0.00111
Sr6 0.00011 0.00930 -0.00427
Eu1 -0.00103 0.00999 -0.00133
Eu2 -0.00237 0.00073 -0.00118
Eu3 0.00324 -0.00467 0.00553

Sr5 moved by -0.00606 -0.01372 0.00006
Cl1 0.00042 0.00013 -0.00110
Cl2 -0.00120 0.00011 0.00015
Cl3 0.00029 0.00170 0.00036
Cl4 -0.00009 0.00046 -0.00124
Cl5 0.00099 0.00208 0.00024
Cl6 0.00378 -0.00559 -0.00118
Cl7 -0.00007 -0.00026 0.00018
Cl8 0.00051 -0.00152 0.00012
Cl9 -0.00062 -0.00287 -0.00117
Cl10 -0.00049 -0.00072 0.00055
Cl11 -0.00287 -0.00768 0.00223
Cl12 -0.00674 -0.00730 -0.00370
Cl13 -0.00993 -0.01160 -0.00436
Cl14 -0.00273 -0.00358 0.00236
Cl15 -0.00115 -0.00161 0.00238
Cl16 0.00108 -0.00089 0.00025
Cl17 0.00041 -0.00013 -0.00077
Cl18 0.00014 -0.00031 0.00072
Cl19 0.00565 -0.00710 -0.00118
Cl20 -0.00019 0.00149 -0.00092
Cl21 -0.00016 -0.00056 0.00078
Cl22 0.00032 0.00462 0.00081
Cl23 0.00029 0.00007 0.00026
Cl24 0.00092 0.00026 -0.00020
Mn1 0.00017 -0.00049 -0.00129
Mn2 -0.00499 0.00429 -0.00549
Co1 0.00135 -0.00261 0.00140
Sr1 0.00094 -0.00006 0.00109
Sr2 -0.00086 0.00002 -0.00060
Sr3 -0.00198 0.00190 -0.00028
Sr4 0.00009 -0.00042 -0.00048
Sr5 0.02357 0.05770 0.00276
Sr6 -0.00479 -0.01145 0.00436
Eu1 -0.00115 -0.01173 0.00593
Eu2 0.00086 -0.00109 0.00291
Eu3 -0.00180 0.00475 -0.00587

Sr5 moved by 0.00283 0.00090 0.01470
Cl1 0.00026 0.00005 -0.00422
Cl2 -0.00175 0.00059 -0.00329
Cl3 0.00098 0.00049 -0.00169
Cl4 0.00017 0.00058 -0.00434
Cl5 0.00053 0.00138 -0.00142
Cl6 0.00097 -0.00030 0.00685
Cl7 0.00042 -0.00036 -0.00274
Cl8 0.00159 -0.00217 -0.00166
Cl9 0.00875 -0.00247 0.01293
Cl10 -0.00061 -0.00095 -0.00293
Cl11 -0.00561 -0.00248 0.00855
Cl12 0.00242 0.00277 0.00777
Cl13 0.00590 0.00530 0.00850
Cl14 -0.00324 -0.00054 0.00833
Cl15 -0.00075 -0.00112 -0.00079
Cl16 0.00621 -0.00102 0.00876
Cl17 0.00032 0.00026 -0.00344
Cl18 -0.00001 -0.00037 -0.00218
Cl19 -0.00104 0.00243 0.00883
Cl20 -0.00098 0.00166 -0.00214
Cl21 -0.00066 -0.00084 -0.00123
Cl22 0.00161 0.00296 0.00036
Cl23 0.00038 0.00018 -0.00259
Cl24 0.00096 0.00019 -0.00328
Mn1 0.00033 0.00005 0.00435
Mn2 -0.00071 0.00381 0.00152
Co1 -0.00090 -0.00350 0.00790
Sr1 0.00080 0.00037 0.00674
Sr2 -0.00085 0.00001 0.00560
Sr3 -0.00188 0.00162 0.00511
Sr4 0.00001 -0.00034 0.00538
Sr5 -0.01261 -0.00377 -0.06086
Sr6 -0.00111 -0.00359 -0.01116
Eu1 -0.00085 -0.00425 -0.00864
Eu2 -0.00140 -0.00239 0.00942
Eu3 0.00234 0.00572 0.00171

Sr5 moved by -0.00283 -0.00090 -0.01470
Cl1 0.00054 0.00020 0.00190
Cl2 -0.00060 -0.00080 0.00394
Cl3 -0.00023 -0.00026 0.00035
Cl4 -0.00044 0.00009 0.00174
Cl5 0.00084 0.00209 -0.00049
Cl6 0.00207 -0.00081 -0.00820
Cl7 -0.00052 -0.00002 0.00292
Cl8 -0.00040 -0.00008 0.00296
Cl9 -0.00732 0.00230 -0.01363
Cl10 -0.00001 0.00020 0.00347
Cl11 0.00769 0.00098 -0.01164
Cl12 -0.00218 -0.00251 -0.00942
Cl13 -0.00613 -0.00399 -0.00950
Cl14 0.00251 0.00043 -0.00699
Cl15 -0.00205 -0.00061 0.00448
Cl16 -0.00689 0.00230 -0.01107
Cl17 0.00005 0.00104 0.00231
Cl18 0.00029 -0.00024 0.00362
Cl19 0.00330 -0.00267 -0.00748
Cl20 0.00039 -0.00007 -0.00060
Cl21 0.00020 -0.00061 0.00256
Cl22 -0.00045 0.00000 -0.00006
Cl23 0.00044 -0.00025 0.00316
Cl24 0.00091 0.00034 0.00266
Mn1 0.00044 -0.00183 -0.00527
Mn2 -0.00157 -0.00476 0.00264
Co1 0.00475 0.00106 -0.00900
Sr1 0.00080 -0.00061 -0.00352
Sr2 -0.00071 -0.00007 -0.00665
Sr3 -0.00187 0.00191 -0.00588
Sr4 0.00029 -0.00036 -0.00625
Sr5 0.01186 0.00726 0.06223
Sr6 -0.00368 0.00150 0.01138
Eu1 -0.00126 0.00242 0.01310
Eu2 -0.00015 0.00198 -0.00766
Eu3 -0.00090 -0.00556 -0.00211

Sr6 moved by 0.01500 0.00001 0.00000
Cl1 0.00042 0.00013 -0.00114
Cl2 -0.00174 -0.00040 0.00060
Cl3 0.00035 0.00062 0.00014
Cl4 -0.00014 0.00041 -0.00118
Cl5 0.00384 0.00345 -0.00301
Cl6 0.00975 0.00978 0.00585
Cl7 -0.00016 -0.00029 0.00043
Cl8 -0.00017 -0.00226 0.00068
Cl9 0.00016 -0.00108 -0.00112
Cl10 -0.00019 -0.00038 0.00013
Cl11 0.00420 0.00044 -0.00078
Cl12 0.00911 0.00288 -0.01117
Cl13 0.00009 0.00350 -0.00016
Cl14 -0.00019 0.00102 0.00069
Cl15 -0.00038 0.00041 0.00077
Cl16 0.00774 -0.01013 -0.00338
Cl17 0.00028 0.00066 -0.00047
Cl18 0.00010 -0.00036 0.00068
Cl19 0.00450 -0.00060 0.00169
Cl20 -0.00038 0.00027 -0.00196
Cl21 0.00026 -0.00046 0.00017
Cl22 0.01055 -0.00229 0.00860
Cl23 0.00040 -0.00006 0.00020
Cl24 0.00098 0.00027 -0.00040
Mn1 -0.00196 -0.00066 -0.00207
Mn2 0.00588 0.00118 0.00122
Co1 0.00979 0.00487 -0.00225
Sr1 0.00102 -0.00010 0.00159
Sr2 -0.00080 -0.00001 -0.00055
Sr3 -0.00193 0.00185 -0.00025
Sr4 0.00041 -0.00036 -0.00038
Sr5 0.00346 0.00275 0.00133
Sr6 -0.06650 -0.01336 0.00283
Eu1 0.00531 -0.00172 0.00196
Eu2 -0.00097 -0.00025 0.00090
Eu3 -0.00312 0.00027 -0.00018

Sr6 moved by -0.01500 -0.00001 0.00000
Cl1 0.00038 0.00013 -0.00118
Cl2 -0.00061 0.00020 0.00005
Cl3 0.00040 -0.00039 -0.00149
Cl4 -0.00013 0.00026 -0.00141
Cl5 -0.00243 0.00011 0.00102
Cl6 -0.00639 -0.01043 -0.00698
Cl7 0.00007 -0.00009 -0.00025
Cl8 0.00136 0.00003 0.00062
Cl9 0.00058 0.00122 -0.00048
Cl10 -0.00043 -0.00037 0.00041
Cl11 -0.00251 -0.00213 -0.00209
Cl12 -0.00922 -0.00289 0.01004
Cl13 -0.00024 -0.00190 -0.00082
Cl14 -0.00028 -0.00099 0.00028
Cl15 -0.00242 -0.00215 0.00294
Cl16 -0.00736 0.01038 0.00158
Cl17 0.00008 0.00065 -0.00065
Cl18 0.00019 -0.00025 0.00075
Cl19 -0.00204 0.00031 -0.00005
Cl20 -0.00021 0.00131 -0.00080
Cl21 -0.00074 -0.00099 0.00117
Cl22 -0.01027 0.00546 -0.00895
Cl23 0.00042 -0.00001 0.00037
Cl24 0.00088 0.00026 -0.00022
Mn1 0.00275 -0.00112 0.00116
Mn2 -0.00822 -0.00202 0.00286
Co1 -0.00596 -0.00740 0.00112
Sr1 0.00058 -0.00015 0.00163
Sr2 -0.00075 -0.00004 -0.00050
Sr3 -0.00182 0.00168 -0.00052
Sr4 -0.00012 -0.00035 -0.00049
Sr5 -0.00404 0.00068 0.00029
Sr6 0.06196 0.01137 -0.00266
Eu1 -0.00743 -0.00006 0.00259
Eu2 -0.00056 -0.00013 0.00084
Eu3 0.00453 -0.00016 -0.00019

Sr6 moved by 0.00606 0.01372 -0.00006
Cl1 0.00043 0.00012 -0.00115
Cl2 -0.00141 0.00067 -0.00021
Cl3 0.00015 0.00084 -0.00019
Cl4 -0.00012 0.00040 -0.00114
Cl5 0.00482 0.00660 -0.00644
Cl6 0.01456 0.01658 0.00891
Cl7 -0.00028 -0.00053 0.00070
Cl8 0.00030 -0.00313 -0.00079
Cl9 0.00017 -0.00157 -0.00149
Cl10 -0.00034 -0.00049 0.00032
Cl11 0.00790 0.00566 0.00144
Cl12 0.00602 0.00503 -0.00786
Cl13 0.00222 0.00024 0.00024
Cl14 -0.00028 -0.00050 -0.00007
Cl15 -0.00025 -0.00181 0.00120
Cl16 -0.00414 0.00620 -0.00051
Cl17 0.00031 0.00054 -0.00040
Cl18 0.00013 -0.00030 0.00075
Cl19 0.00169 0.00292 0.00054
Cl20 -0.00018 0.00112 -0.00150
Cl21 0.00026 0.00013 0.00088
Cl22 0.00223 0.00505 0.00297
Cl23 0.00040 -0.00002 0.00033
Cl24 0.00102 0.00017 -0.00029
Mn1 -0.00278 0.00131 -0.00457
Mn2 0.00195 0.01073 -0.00248
Co1 0.00304 -0.00352 0.00400
Sr1 0.00090 -0.00016 0.00142
Sr2 -0.00084 0.00007 -0.00078
Sr3 -0.00197 0.00196 0.00051
Sr4 0.00015 -0.00054 -0.00055
Sr5 0.00293 0.01180 -0.00221
Sr6 -0.03993 -0.06074 0.00275
Eu1 0.00238 -0.00559 0.00702
Eu2 -0.00082 -0.00030 0.00114
Eu3 -0.00063 0.00106 -0.00247

Sr6 moved by -0.00606 -0.01372 0.00006
Cl1 0.00037 0.00014 -0.00117
Cl2 -0.00095 -0.00087 0.00085
Cl3 0.00060 -0.00060 -0.00116
Cl4 -0.00015 0.00026 -0.00146
Cl5 -0.00322 -0.00283 0.00410
Cl6 -0.01046 -0.01646 -0.00964
Cl7 0.00018 0.00015 -0.00051
Cl8 0.00091 0.00088 0.00210
Cl9 0.00057 0.00170 -0.00012
Cl10 -0.00028 -0.00026 0.00023
Cl11 -0.00675 -0.00862 -0.00456
Cl12 -0.00600 -0.00491 0.00644
Cl13 -0.00232 0.00142 -0.00121
Cl14 -0.00018 0.00052 0.00104
Cl15 -0.00258 0.00008 0.00252
Cl16 0.00404 -0.00536 -0.00104
Cl17 0.00005 0.00076 -0.00072
Cl18 0.00016 -0.00031 0.00068
Cl19 0.00055 -0.00310 0.00082
Cl20 -0.00042 0.00047 -0.00124
Cl21 -0.00072 -0.00157 0.00046
Cl22 -0.00105 -0.00204 -0.00264
Cl23 0.00042 -0.00004 0.00025
Cl24 0.00085 0.00036 -0.00033
Mn1 0.00354 -0.00309 0.00363
Mn2 -0.00414 -0.01173 0.00649
Co1 0.00077 0.00108 -0.00504
Sr1 0.00070 -0.00009 0.00180
Sr2 -0.00072 -0.00012 -0.00028
Sr3 -0.00177 0.00158 -0.00129
Sr4 0.00014 -0.00017 -0.00031
Sr5 -0.00360 -0.00825 0.00387
Sr6 0.03459 0.05828 -0.00274
Eu1 -0.00446 0.00375 -0.00246
Eu2 -0.00072 -0.00008 0.00060
Eu3 0.00205 -0.00092 0.00208

Sr6 moved by 0.00283 0.00090 0.01470
Cl1 0.00020 0.00008 -0.00400
Cl2 -0.00133 -0.00025 -0.00208
Cl3 0.00064 -0.00034 -0.00340
Cl4 -0.00003 0.00033 -0.00410
Cl5 -0.00094 -0.00175 0.00913
Cl6 0.00812 0.00846 0.01125
Cl7 0.00051 -0.00005 -0.00263
Cl8 0.00084 -0.00116 -0.00012
Cl9 0.00098 0.00068 -0.00159
Cl10 -0.00025 -0.00017 -0.00241
Cl11 0.00212 0.00170 0.00543
Cl12 -0.01051 -0.00352 0.01686
Cl13 0.00189 0.00018 0.00714
Cl14 -0.00074 0.00082 -0.00019
Cl15 -0.00140 0.00010 0.00142
Cl16 -0.00346 0.00061 0.00732
Cl17 -0.00002 0.00087 -0.00328
Cl18 0.00003 -0.00045 -0.00202
Cl19 0.00473 -0.00065 0.00827
Cl20 -0.00046 0.00017 -0.00414
Cl21 -0.00102 -0.00082 -0.00192
Cl22 0.01074 0.00047 0.01029
Cl23 0.00048 -0.00005 -0.00248
Cl24 0.00086 0.00043 -0.00278
Mn1 0.00188 -0.00275 0.00579
Mn2 -0.00233 -0.00398 -0.01164
Co1 0.00378 0.00353 0.00101
Sr1 0.00086 -0.00011 0.00724
Sr2 -0.00084 0.00003 0.00500
Sr3 -0.00203 0.00268 0.00440
Sr4 0.00033 -0.00040 0.00527
Sr5 0.00023 -0.00199 -0.01030
Sr6 -0.01235 -0.00566 -0.06368
Eu1 -0.00069 0.00483 0.00331
Eu2 -0.00080 0.00027 0.00560
Eu3 -0.00005 -0.00215 0.00803

Sr6 moved by -0.00283 -0.00090 -0.01470
Cl1 0.00059 0.00018 0.00167
Cl2 -0.00104 0.00005 0.00271
Cl3 0.00011 0.00057 0.00204
Cl4 -0.00024 0.00033 0.00150
Cl5 0.00252 0.00557 -0.01142
Cl6 -0.00483 -0.00933 -0.01259
Cl7 -0.00060 -0.00033 0.00281
Cl8 0.00036 -0.00108 0.00140
Cl9 -0.00023 -0.00053 0.00000
Cl10 -0.00037 -0.00057 0.00296
Cl11 -0.00041 -0.00334 -0.00824
Cl12 0.01010 0.00343 -0.01789
Cl13 -0.00193 0.00132 -0.00812
Cl14 0.00027 -0.00079 0.00118
Cl15 -0.00141 -0.00183 0.00226
Cl16 0.00327 0.00028 -0.00881
Cl17 0.00038 0.00044 0.00215
Cl18 0.00026 -0.00015 0.00345
Cl19 -0.00205 0.00025 -0.00628
Cl20 -0.00014 0.00141 0.00138
Cl21 0.00055 -0.00063 0.00327
Cl22 -0.01024 0.00265 -0.01032
Cl23 0.00034 -0.00002 0.00306
Cl24 0.00101 0.00010 0.00215
Mn1 -0.00110 0.00101 -0.00670
Mn2 0.00004 0.00308 0.01578
Co1 0.00004 -0.00602 -0.00202
Sr1 0.00073 -0.00014 -0.00401
Sr2 -0.00072 -0.00009 -0.00605
Sr3 -0.00172 0.00083 -0.00517
Sr4 -0.00004 -0.00030 -0.00613
Sr5 -0.00080 0.00544 0.01180
Sr6 0.00798 0.00325 0.06322
Eu1 -0.00142 -0.00659 0.00119
Eu2 -0.00073 -0.00065 -0.00386
Eu3 0.00145 0.00224 -0.00836

Eu1 moved by 0.01500 0.00001 0.00000
Cl1 0.00048 0.00017 -0.00115
Cl2 -0.00114 -0.00012 0.00029
Cl3 0.00513 -0.00119 0.00284
Cl4 -0.00023 -0.00028 -0.00205
Cl5 -0.00014 0.00169 -0.00242
Cl6 0.01285 -0.00367 0.00930
Cl7 0.00003 -0.00019 -0.00012
Cl8 0.00064 -0.00102 0.00063
Cl9 0.00502 -0.00273 -0.00216
Cl10 -0.00045 0.00078 0.00074
Cl11 0.00105 0.00099 -0.00122
Cl12 0.00866 -0.00879 -0.00459
Cl13 0.00409 0.00107 -0.00033
Cl14 0.00763 0.00712 0.00339
Cl15 -0.00143 -0.00098 0.00227
Cl16 0.00019 -0.00002 -0.00126
Cl17 0.00006 -0.00065 -0.00107
Cl18 0.00021 -0.00034 0.00058
Cl19 0.00264 -0.00193 0.00107
Cl20 0.00756 0.00357 -0.00952
Cl21 -0.00034 -0.00081 0.00060
Cl22 0.00102 0.00201 0.00067
Cl23 0.00035 0.00048 0.00103
Cl24 0.00091 0.00035 -0.00025
Mn1 0.00078 -0.00113 -0.00008
Mn2 -0.00719 -0.00182 0.00353
Co1 0.00163 -0.00157 -0.00057
Sr1 -0.00308 -0.00002 0.00167
Sr2 -0.00104 -0.00005 -0.00040
Sr3 -0.00192 0.00182 -0.00034
Sr4 0.00040 -0.00034 -0.00031
Sr5 0.00261 0.00054 0.00050
Sr6 0.00398 -0.00014 -0.00085
Eu1 -0.06145 0.00764 -0.00106
Eu2 0.00657 -0.00042 0.00111
Eu3 0.00389 0.00003 -0.00046

Eu1 moved by -0.01500 -0.00001 0.00000
Cl1 0.00031 0.00008 -0.00118
Cl2 -0.00122 -0.00008 0.00035
Cl3 -0.00415 0.00131 -0.00388
Cl4 -0.00005 0.00095 -0.00055
Cl5 0.00153 0.00178 0.00052
Cl6 -0.01019 0.00266 -0.01125
Cl7 -0.00012 -0.00019 0.00030
Cl8 0.00056 -0.00122 0.00067
Cl9 -0.00447 0.00318 0.00065
Cl10 -0.00017 -0.00152 -0.00019
Cl11 0.00067 -0.00255 -0.00162
Cl12 -0.00823 0.00844 0.00275
Cl13 -0.00401 0.00051 -0.00081
Cl14 -0.00777 -0.00661 -0.00225
Cl15 -0.00138 -0.00075 0.00144
Cl16 -0.00039 0.00088 -0.00027
Cl17 0.00030 0.00196 -0.00005
Cl18 0.00008 -0.00027 0.00085
Cl19 -0.00054 0.00157 0.00027
Cl20 -0.00843 -0.00214 0.00724
Cl21 -0.00013 -0.00064 0.00073
Cl22 0.00016 0.00098 -0.00036
Cl23 0.00047 -0.00054 -0.00045
Cl24 0.00096 0.00019 -0.00038
Mn1 -0.00001 -0.00064 -0.00084
Mn2 0.00493 0.00089 0.00056
Co1 0.00221 -0.00090 -0.00049
Sr1 0.00468 -0.00023 0.00155
Sr2 -0.00052 0.00000 -0.00065
Sr3 -0.00183 0.00171 -0.00044
Sr4 -0.00010 -0.00036 -0.00055
Sr5 -0.00319 0.00296 0.00106
Sr6 -0.00876 -0.00197 0.00097
Eu1 0.05938 -0.00952 0.00555
Eu2 -0.00810 0.00005 0.00066
Eu3 -0.00248 0.00007 0.00011

Eu1 moved by 0.00606 0.01372 -0.00006
Cl1 0.00053 0.00002 -0.00112
Cl2 -0.00120 -0.00006 0.00019
Cl3 0.00069 0.00332 -0.00103
Cl4 0.00007 0.00070 -0.00160
Cl5 0.00064 0.00205 -0.00116
Cl6 0.00382 0.00105 0.00135
Cl7 -0.00004 -0.00019 0.00002
Cl8 0.00067 -0.00119 0.00052
Cl9 -0.00307 0.00508 0.00074
Cl10 -0.00046 -0.00112 -0.00037
Cl11 0.00121 -0.00202 -0.00182
Cl12 -0.00632 0.00919 0.00218
Cl13 0.00263 0.00394 -0.00087
Cl14 0.01143 0.01372 0.00484
Cl15 -0.00145 -0.00108 0.00229
Cl16 0.00055 -0.00025 -0.00197
Cl17 0.00020 -0.00117 -0.00145
Cl18 0.00012 -0.00042 0.00065
Cl19 0.00204 -0.00095 0.00136
Cl20 0.00523 0.00596 -0.00772
Cl21 -0.00024 -0.00071 0.00064
Cl22 0.00053 0.00267 0.00026
Cl23 0.00018 0.00075 0.00071
Cl24 0.00094 0.00032 -0.00024
Mn1 0.00053 -0.00093 -0.00049
Mn2 -0.00464 -0.00055 -0.00019
Co1 0.00142 -0.00157 0.00004
Sr1 -0.00069 0.00092 -0.00069
Sr2 -0.00087 -0.00016 -0.00002
Sr3 -0.00191 0.00187 -0.00036
Sr4 0.00024 -0.00037 -0.00040
Sr5 0.00099 0.01205 -0.00309
Sr6 -0.00058 -0.00499 0.00543
Eu1 -0.01792 -0.05204 0.00079
Eu2 0.00241 -0.00566 0.00701
Eu3 0.00231 0.01180 -0.00439

Eu1 moved by -0.00606 -0.01372 0.00006
Cl1 0.00027 0.00023 -0.00120
Cl2 -0.00116 -0.00014 0.00046
Cl3 0.00001 -0.00304 -0.00042
Cl4 -0.00033 -0.00004 -0.00100
Cl5 0.00074 0.00142 -0.00075
Cl6 -0.00065 -0.00223 -0.00260
Cl7 -0.00005 -0.00019 0.00016
Cl8 0.00052 -0.00106 0.00078
Cl9 0.00364 -0.00473 -0.00226
Cl10 -0.00015 0.00037 0.00091
Cl11 0.00052 0.00048 -0.00102
Cl12 0.00673 -0.00930 -0.00395
Cl13 -0.00256 -0.00234 -0.00028
Cl14 -0.01090 -0.01242 -0.00343
Cl15 -0.00136 -0.00065 0.00142
Cl16 -0.00075 0.00112 0.00045
Cl17 0.00016 0.00246 0.00031
Cl18 0.00017 -0.00019 0.00079
Cl19 -0.00020 0.00013 -0.00013
Cl20 -0.00601 -0.00442 0.00524
Cl21 -0.00023 -0.00074 0.00070
Cl22 0.00064 0.00031 0.00006
Cl23 0.00064 -0.00082 -0.00013
Cl24 0.00093 0.00021 -0.00038
Mn1 0.00024 -0.00084 -0.00042
Mn2 0.00234 -0.00041 0.00431
Co1 0.00243 -0.00090 -0.00110
Sr1 0.00230 -0.00115 0.00390
Sr2 -0.00069 0.00010 -0.00103
Sr3 -0.00184 0.00166 -0.00042
Sr4 0.00005 -0.00033 -0.00046
Sr5 -0.00150 -0.00861 0.00461
Sr6 -0.00422 0.00293 -0.00530
Eu1 0.01514 0.04949 0.00337
Eu2 -0.00391 0.00523 -0.00523
Eu3 -0.00098 -0.01162 0.00409

Eu1 moved by 0.00283 0.00090 0.01470
Cl1 0.00013 0.00037 -0.00426
Cl2 -0.00176 0.00018 -0.00265
Cl3 0.00673 -0.00164 0.01030
Cl4 -0.00028 -0.00033 -0.00468
Cl5 -0.00070 0.00196 -0.00480
Cl6 0.01542 -0.00441 0.01680
Cl7 0.00056 -0.00029 -0.00294
Cl8 0.00121 -0.00162 -0.00113
Cl9 -0.00005 0.00094 0.00703
Cl10 -0.00103 0.00047 -0.00064
Cl11 0.00028 0.00123 -0.00186
Cl12 -0.00321 0.00383 0.00760
Cl13 -0.00132 0.00068 0.00529
Cl14 0.00441 0.00482 0.00955
Cl15 -0.00042 -0.00013 -0.00149
Cl16 0.00040 0.00045 -0.00187
Cl17 0.00087 0.00118 -0.00160
Cl18 0.00007 -0.00016 -0.00220
Cl19 0.00112 -0.00122 0.00881
Cl20 -0.00823 -0.00209 0.01245
Cl21 -0.00077 -0.00114 -0.00165
Cl22 0.00033 0.00001 -0.00203
Cl23 0.00069 -0.00046 -0.00288
Cl24 0.00090 0.00019 -0.00343
Mn1 0.00075 -0.00085 0.00547
Mn2 -0.00157 -0.00256 0.01204
Co1 0.00256 -0.00020 0.00396
Sr1 0.00011 -0.00240 0.01059
Sr2 -0.00095 0.00058 0.00494
Sr3 -0.00186 0.00154 0.00495
Sr4 0.00019 -0.00031 0.00573
Sr5 0.00018 -0.00167 -0.01009
Sr6 -0.00156 0.00404 0.00109
Eu1 -0.01489 -0.00316 -0.06752
Eu2 0.00044 0.00582 0.00288
Eu3 0.00126 -0.00364 -0.01179

Eu1 moved by -0.00283 -0.00090 -0.01470
Cl1 0.00067 -0.00011 0.00193
Cl2 -0.00059 -0.00038 0.00329
Cl3 -0.00539 0.00157 -0.01088
Cl4 0.00001 0.00098 0.00208
Cl5 0.00209 0.00151 0.00290
Cl6 -0.01336 0.00356 -0.01921
Cl7 -0.00066 -0.00009 0.00313
Cl8 -0.00001 -0.00062 0.00243
Cl9 0.00084 -0.00087 -0.00867
Cl10 0.00041 -0.00120 0.00119
Cl11 0.00145 -0.00281 -0.00099
Cl12 0.00335 -0.00364 -0.00919
Cl13 0.00149 0.00099 -0.00665
Cl14 -0.00476 -0.00462 -0.00857
Cl15 -0.00239 -0.00161 0.00519
Cl16 -0.00060 0.00041 0.00033
Cl17 -0.00051 0.00012 0.00049
Cl18 0.00022 -0.00044 0.00364
Cl19 0.00108 0.00097 -0.00745
Cl20 0.00718 0.00348 -0.01470
Cl21 0.00030 -0.00030 0.00299
Cl22 0.00084 0.00298 0.00236
Cl23 0.00014 0.00039 0.00346
Cl24 0.00097 0.00035 0.00281
Mn1 0.00002 -0.00092 -0.00640
Mn2 -0.00070 0.00166 -0.00800
Co1 0.00128 -0.00229 -0.00502
Sr1 0.00147 0.00213 -0.00735
Sr2 -0.00061 -0.00063 -0.00600
Sr3 -0.00189 0.00199 -0.00573
Sr4 0.00010 -0.00040 -0.00660
Sr5 -0.00077 0.00518 0.01174
Sr6 -0.00324 -0.00617 -0.00091
Eu1 0.01333 0.00129 0.07216
Eu2 -0.00195 -0.00617 -0.00118
Eu3 0.00016 0.00373 0.01136

Eu2 moved by 0.01500 0.00001 0.00000
Cl1 0.00029 -0.00129 -0.00157
Cl2 -0.00118 -0.00009 0.00022
Cl3 0.00454 0.00212 0.00058
Cl4 0.00705 0.00277 -0.00853
Cl5 0.00075 0.00171 -0.00081
Cl6 0.00140 -0.00001 -0.00005
Cl7 -0.00036 0.00016 0.00102
Cl8 0.00056 -0.00102 0.00072
Cl9 0.00420 0.00091 -0.00317
Cl10 0.00640 0.00557 0.00306
Cl11 0.00092 -0.00083 -0.00138
Cl12 -0.00006 -0.00094 -0.00132
Cl13 -0.00035 0.00037 -0.00136
Cl14 0.00708 -0.00261 0.00805
Cl15 -0.00134 -0.00084 0.00170
Cl16 -0.00010 0.00042 -0.00067
Cl17 0.00425 -0.00113 -0.00198
Cl18 0.00007 0.00080 0.00116
Cl19 0.00095 0.00124 0.00116
Cl20 0.00633 -0.00515 -0.00393
Cl21 -0.00018 -0.00066 0.00063
Cl22 0.00055 0.00139 0.00008
Cl23 0.00427 -0.00076 0.00254
Cl24 0.00084 -0.00029 -0.00102
Mn1 0.00086 -0.00090 -0.00045
Mn2 -0.00071 -0.00046 0.00205
Co1 0.00198 -0.00124 -0.00053
Sr1 0.00411 -0.00001 0.00151
Sr2 0.00638 -0.00016 -0.00030
Sr3 -0.00210 0.00174 -0.00039
Sr4 -0.00354 -0.00021 -0.00050
Sr5 -0.00393 0.00158 0.00086
Sr6 -0.00260 -0.00101 0.00008
Eu1 0.00628 -0.00069 0.00205
Eu2 -0.05773 -0.00046 0.00056
Eu3 0.00410 -0.00001 -0.00006

Eu2 moved by -0.01500 -0.00001 0.00000
Cl1 0.00051 0.00154 -0.00076
Cl2 -0.00118 -0.00011 0.00042
Cl3 -0.00399 -0.00218 -0.00202
Cl4 -0.00759 -0.00224 0.00637
Cl5 0.00063 0.00176 -0.00109
Cl6 0.00166 -0.00115 -0.00131
Cl7 0.00026 -0.00055 -0.00083
Cl8 0.00064 -0.00123 0.00057
Cl9 -0.00327 -0.00068 0.00132
Cl10 -0.00676 -0.00591 -0.00238
Cl11 0.00081 -0.00072 -0.00146
Cl12 0.00022 0.00107 -0.00034
Cl13 0.00031 0.00114 0.00036
Cl14 -0.00782 0.00277 -0.00752
Cl15 -0.00147 -0.00089 0.00201
Cl16 -0.00010 0.00044 -0.00087
Cl17 -0.00410 0.00273 0.00094
Cl18 0.00022 -0.00141 0.00027
Cl19 0.00130 -0.00144 0.00023
Cl20 -0.00666 0.00633 0.00104
Cl21 -0.00029 -0.00079 0.00071
Cl22 0.00062 0.00159 0.00023
Cl23 -0.00327 0.00060 -0.00171
Cl24 0.00103 0.00083 0.00040
Mn1 -0.00009 -0.00087 -0.00047
Mn2 -0.00157 -0.00047 0.00204
Co1 0.00187 -0.00124 -0.00053
Sr1 -0.00251 -0.00026 0.00173
Sr2 -0.00794 0.00012 -0.00072
Sr3 -0.00164 0.00179 -0.00039
Sr4 0.00383 -0.00050 -0.00036
Sr5 0.00334 0.00190 0.00072
Sr6 -0.00218 -0.00109 0.00007
Eu1 -0.00839 -0.00111 0.00245
Eu2 0.05621 0.00005 0.00120
Eu3 -0.00268 0.00015 -0.00032

Eu2 moved by 0.00606 0.01372 -0.00006
Cl1 0.00043 -0.00180 -0.00211
Cl2 -0.00128 -0.00018 0.00024
Cl3 0.00603 0.00556 0.00143
Cl4 0.00490 0.00546 -0.00686
Cl5 0.00073 0.00173 -0.00091
Cl6 0.00125 0.00018 -0.00049
Cl7 -0.00039 0.00040 0.00073
Cl8 0.00061 -0.00101 0.00068
Cl9 0.00284 0.00379 -0.00278
Cl10 0.00998 0.01208 0.00484
Cl11 0.00082 -0.00090 -0.00135
Cl12 0.00009 -0.00147 -0.00186
Cl13 0.00011 0.00107 -0.00067
Cl14 0.00069 0.00294 0.00098
Cl15 -0.00140 -0.00084 0.00178
Cl16 -0.00001 0.00035 -0.00073
Cl17 -0.00216 0.00492 0.00084
Cl18 0.00009 -0.00099 -0.00011
Cl19 0.00090 -0.00085 0.00031
Cl20 -0.00474 0.00766 0.00052
Cl21 -0.00016 -0.00084 0.00069
Cl22 0.00055 0.00150 0.00012
Cl23 0.00091 0.00320 0.00010
Cl24 0.00105 0.00060 -0.00059
Mn1 0.00069 -0.00091 -0.00054
Mn2 -0.00106 -0.00050 0.00201
Co1 0.00196 -0.00124 -0.00050
Sr1 0.00205 0.01123 -0.00238
Sr2 0.00238 -0.00541 0.00547
Sr3 -0.00191 0.00157 0.00015
Sr4 -0.00122 0.00089 -0.00254
Sr5 -0.00190 0.00263 -0.00128
Sr6 -0.00253 -0.00112 0.00049
Eu1 0.00168 -0.00614 0.00812
Eu2 -0.02418 -0.05495 0.00079
Eu3 0.00213 0.01142 -0.00458

Eu2 moved by -0.00606 -0.01372 0.00006
Cl1 0.00036 0.00204 -0.00023
Cl2 -0.00108 -0.00002 0.00040
Cl3 -0.00597 -0.00631 -0.00308
Cl4 -0.00532 -0.00483 0.00449
Cl5 0.00066 0.00173 -0.00099
Cl6 0.00182 -0.00135 -0.00087
Cl7 0.00030 -0.00078 -0.00055
Cl8 0.00059 -0.00123 0.00062
Cl9 -0.00197 -0.00359 0.00101
Cl10 -0.00969 -0.01159 -0.00387
Cl11 0.00091 -0.00065 -0.00149
Cl12 0.00007 0.00161 0.00022
Cl13 -0.00016 0.00044 -0.00034
Cl14 -0.00108 -0.00295 0.00012
Cl15 -0.00141 -0.00090 0.00192
Cl16 -0.00019 0.00051 -0.00081
Cl17 0.00237 -0.00342 -0.00190
Cl18 0.00020 0.00037 0.00154
Cl19 0.00135 0.00066 0.00108
Cl20 0.00435 -0.00628 -0.00336
Cl21 -0.00031 -0.00060 0.00065
Cl22 0.00062 0.00148 0.00019
Cl23 -0.00014 -0.00323 0.00039
Cl24 0.00082 -0.00006 -0.00003
Mn1 0.00008 -0.00086 -0.00038
Mn2 -0.00122 -0.00044 0.00208
Co1 0.00189 -0.00123 -0.00056
Sr1 -0.00053 -0.01142 0.00566
Sr2 -0.00391 0.00531 -0.00648
Sr3 -0.00183 0.00196 -0.00092
Sr4 0.00151 -0.00158 0.00167
Sr5 0.00130 0.00083 0.00288
Sr6 -0.00225 -0.00097 -0.00035
Eu1 -0.00382 0.00439 -0.00363
Eu2 0.02230 0.05431 0.00077
Eu3 -0.00064 -0.01134 0.00415

Eu2 moved by 0.00283 0.00090 0.01470
Cl1 0.00093 0.00093 -0.00221
Cl2 -0.00164 0.00043 -0.00270
Cl3 0.00235 0.00173 0.00778
Cl4 -0.00777 -0.00251 0.01284
Cl5 -0.00037 0.00217 -0.00419
Cl6 0.00182 -0.00098 -0.00383
Cl7 0.00069 -0.00062 -0.00304
Cl8 0.00117 -0.00187 -0.00132
Cl9 -0.00256 -0.00031 0.00676
Cl10 0.00392 0.00383 0.00944
Cl11 0.00144 -0.00087 -0.00368
Cl12 0.00072 0.00035 -0.00199
Cl13 -0.00086 0.00021 -0.00393
Cl14 0.00966 -0.00361 0.01678
Cl15 -0.00032 -0.00042 -0.00145
Cl16 0.00037 0.00095 -0.00374
Cl17 -0.00004 0.00110 0.00756
Cl18 -0.00040 0.00055 -0.00030
Cl19 0.00038 0.00106 -0.00012
Cl20 -0.00211 0.00306 0.00668
Cl21 -0.00079 -0.00080 -0.00161
Cl22 0.00000 0.00071 -0.00184
Cl23 0.00523 -0.00091 0.00932
Cl24 0.00059 -0.00038 -0.00374
Mn1 0.00067 -0.00066 0.00548
Mn2 -0.00125 -0.00025 0.00798
Co1 0.00193 -0.00084 0.00454
Sr1 0.00131 -0.00406 -0.00978
Sr2 0.00043 0.00607 0.00120
Sr3 -0.00196 0.00205 0.00436
Sr4 -0.00062 -0.00246 0.00819
Sr5 -0.00091 -0.00040 0.00932
Sr6 -0.00240 -0.00075 0.00481
Eu1 0.00052 0.00525 0.00423
Eu2 -0.01163 -0.00403 -0.06626
Eu3 0.00148 -0.00373 -0.01153

Eu2 moved by -0.00283 -0.00090 -0.01470
Cl1 -0.00013 -0.00067 -0.00010
Cl2 -0.00071 -0.00063 0.00334
Cl3 -0.00166 -0.00159 -0.00914
Cl4 0.00703 0.00297 -0.01491
Cl5 0.00176 0.00130 0.00229
Cl6 0.00124 -0.00019 0.00246
Cl7 -0.00078 0.00023 0.00322
Cl8 0.00002 -0.00038 0.00262
Cl9 0.00357 0.00059 -0.00872
Cl10 -0.00443 -0.00442 -0.00889
Cl11 0.00028 -0.00068 0.00084
Cl12 -0.00056 -0.00022 0.00032
Cl13 0.00082 0.00130 0.00294
Cl14 -0.01097 0.00400 -0.01687
Cl15 -0.00249 -0.00132 0.00515
Cl16 -0.00057 -0.00009 0.00220
Cl17 0.00044 0.00014 -0.00872
Cl18 0.00069 -0.00115 0.00174
Cl19 0.00187 -0.00127 0.00151
Cl20 0.00148 -0.00141 -0.00939
Cl21 0.00033 -0.00065 0.00295
Cl22 0.00117 0.00227 0.00215
Cl23 -0.00391 0.00059 -0.00804
Cl24 0.00127 0.00091 0.00312
Mn1 0.00010 -0.00111 -0.00640
Mn2 -0.00102 -0.00069 -0.00389
Co1 0.00191 -0.00163 -0.00560
Sr1 0.00029 0.00378 0.01294
Sr2 -0.00196 -0.00609 -0.00228
Sr3 -0.00179 0.00149 -0.00513
Sr4 0.00090 0.00174 -0.00903
Sr5 0.00034 0.00390 -0.00776
Sr6 -0.00238 -0.00135 -0.00466
Eu1 -0.00265 -0.00707 0.00034
Eu2 0.01056 0.00353 0.06820
Eu3 -0.00007 0.00388 0.01123

Eu3 moved by 0.01500 0.00001 0.00000
Cl1 0.00033 0.00072 -0.00041
Cl2 -0.00113 -0.00014 0.00052
Cl3 0.00644 -0.00481 -0.00323
Cl4 -0.00024 0.00169 -0.00081
Cl5 0.00066 0.00176 -0.00105
Cl6 0.00140 -0.00204 -0.00110
Cl7 0.00000 -0.00016 0.00021
Cl8 0.00053 -0.00107 0.00068
Cl9 0.00802 0.00716 0.00243
Cl10 0.00388 0.00052 -0.00250
Cl11 0.00102 -0.00139 -0.00187
Cl12 0.00287 -0.00006 -0.00035
Cl13 0.00005 0.00160 0.00003
Cl14 0.00323 -0.00060 -0.00070
Cl15 -0.00135 -0.00082 0.00186
Cl16 -0.00049 0.00051 0.00021
Cl17 0.00758 -0.00170 0.00678
Cl18 0.00016 -0.00074 -0.00013
Cl19 0.01036 0.00337 -0.00995
Cl20 0.00388 0.00287 0.00012
Cl21 -0.00025 -0.00082 0.00062
Cl22 0.00054 0.00155 0.00001
Cl23 0.00031 -0.00118 -0.00019
Cl24 0.00103 0.00021 -0.00033
Mn1 0.00039 -0.00088 -0.00051
Mn2 -0.00132 -0.00030 0.00197
Co1 0.00227 -0.00100 -0.00083
Sr1 0.00766 -0.00003 0.00153
Sr2 -0.00468 -0.00014 -0.00059
Sr3 -0.00160 0.00175 -0.00042
Sr4 -0.00015 -0.00030 -0.00050
Sr5 0.00661 0.00144 0.00112
Sr6 -0.00621 -0.00082 0.00003
Eu1 0.00213 -0.00049 0.00218
Eu2 0.00262 -0.00018 0.00101
Eu3 -0.05651 -0.00547 0.00418

Eu3 moved by -0.01500 -0.00001 0.00000
Cl1 0.00047 -0.00046 -0.00192
Cl2 -0.00122 -0.00006 0.00012
Cl3 -0.00594 0.00543 0.00201
Cl4 -0.00003 -0.00103 -0.00179
Cl5 0.00073 0.00171 -0.00085
Cl6 0.00167 0.00087 -0.00027
Cl7 -0.00009 -0.00022 -0.00003
Cl8 0.00067 -0.00118 0.00062
Cl9 -0.00755 -0.00748 -0.00418
Cl10 -0.00469 -0.00136 0.00333
Cl11 0.00070 -0.00016 -0.00097
Cl12 -0.00288 0.00027 -0.00152
Cl13 -0.00009 -0.00008 -0.00102
Cl14 -0.00351 0.00038 0.00161
Cl15 -0.00147 -0.00092 0.00184
Cl16 0.00029 0.00035 -0.00175
Cl17 -0.00694 0.00287 -0.00747
Cl18 0.00013 0.00013 0.00156
Cl19 -0.00782 -0.00343 0.01082
Cl20 -0.00427 -0.00100 -0.00278
Cl21 -0.00022 -0.00063 0.00072
Cl22 0.00063 0.00143 0.00031
Cl23 0.00051 0.00112 0.00076
Cl24 0.00084 0.00032 -0.00029
Mn1 0.00038 -0.00089 -0.00041
Mn2 -0.00095 -0.00064 0.00212
Co1 0.00157 -0.00148 -0.00023
Sr1 -0.00607 -0.00021 0.00172
Sr2 0.00312 0.00008 -0.00046
Sr3 -0.00215 0.00178 -0.00035
Sr4 0.00044 -0.00040 -0.00036
Sr5 -0.00720 0.00202 0.00043
Sr6 0.00144 -0.00127 0.00011
Eu1 -0.00424 -0.00128 0.00234
Eu2 -0.00416 -0.00023 0.00075
Eu3 0.05794 0.00564 -0.00453

Eu3 moved by 0.00606 0.01372 -0.00006
Cl1 0.00018 0.00094 -0.00082
Cl2 -0.00112 -0.00012 0.00047
Cl3 -0.00390 0.00680 0.00130
Cl4 -0.00031 -0.00044 -0.00178
Cl5 0.00059 0.00163 -0.00099
Cl6 0.00162 -0.00240 -0.00149
Cl7 0.00004 -0.00028 0.00015
Cl8 0.00053 -0.00109 0.00070
Cl9 0.01183 0.01332 0.00422
Cl10 0.00256 0.00331 -0.00212
Cl11 0.00102 -0.00042 -0.00173
Cl12 0.00080 0.00301 -0.00086
Cl13 -0.00032 0.00018 -0.00116
Cl14 -0.00172 0.00268 0.00134
Cl15 -0.00136 -0.00082 0.00183
Cl16 -0.00058 0.00077 -0.00004
Cl17 0.00101 0.00361 -0.00040
Cl18 0.00025 0.00002 0.00063
Cl19 0.00767 0.00521 -0.00723
Cl20 0.00589 0.00688 0.00135
Cl21 -0.00025 -0.00074 0.00067
Cl22 0.00068 0.00127 0.00017
Cl23 0.00049 -0.00170 -0.00076
Cl24 0.00090 0.00013 -0.00028
Mn1 0.00036 -0.00089 -0.00051
Mn2 -0.00101 -0.00042 0.00254
Co1 0.00219 -0.00111 -0.00085
Sr1 0.00346 -0.00504 0.00729
Sr2 -0.00243 0.00102 -0.00278
Sr3 -0.00179 0.00176 -0.00054
Sr4 0.00001 -0.00052 -0.00007
Sr5 0.00302 -0.00331 0.00636
Sr6 -0.00374 -0.00006 -0.00211
Eu1 0.00024 0.01096 -0.00190
Eu2 0.00049 0.01125 -0.00323
Eu3 -0.02726 -0.05540 0.00261

Eu3 moved by -0.00606 -0.01372 0.00006
Cl1 0.00061 -0.00069 -0.00151
Cl2 -0.00123 -0.00008 0.00017
Cl3 0.00445 -0.00635 -0.00257
Cl4 0.00004 0.00110 -0.00082
Cl5 0.00080 0.00183 -0.00090
Cl6 0.00145 0.00125 0.00014
Cl7 -0.00014 -0.00011 0.00004
Cl8 0.00067 -0.00116 0.00060
Cl9 -0.01209 -0.01450 -0.00629
Cl10 -0.00330 -0.00411 0.00283
Cl11 0.00071 -0.00114 -0.00111
Cl12 -0.00061 -0.00291 -0.00074
Cl13 0.00028 0.00133 0.00017
Cl14 0.00138 -0.00282 -0.00042
Cl15 -0.00145 -0.00091 0.00187
Cl16 0.00038 0.00009 -0.00150
Cl17 -0.00071 -0.00228 -0.00082
Cl18 0.00003 -0.00062 0.00081
Cl19 -0.00526 -0.00541 0.00837
Cl20 -0.00581 -0.00433 -0.00382
Cl21 -0.00021 -0.00071 0.00066
Cl22 0.00050 0.00171 0.00014
Cl23 0.00033 0.00162 0.00131
Cl24 0.00097 0.00041 -0.00034
Mn1 0.00041 -0.00088 -0.00041
Mn2 -0.00127 -0.00051 0.00154
Co1 0.00166 -0.00136 -0.00021
Sr1 -0.00184 0.00475 -0.00404
Sr2 0.00088 -0.00106 0.00172
Sr3 -0.00196 0.00177 -0.00024
Sr4 0.00028 -0.00018 -0.00079
Sr5 -0.00364 0.00682 -0.00482
Sr6 -0.00104 -0.00205 0.00228
Eu1 -0.00228 -0.01281 0.00637
Eu2 -0.00210 -0.01159 0.00503
Eu3 0.02915 0.05588 -0.00272

Eu3 moved by 0.00283 0.00090 0.01470
Cl1 0.00047 -0.00035 -0.00424
Cl2 -0.00182 0.00027 -0.00276
Cl3 -0.00097 0.00186 0.00725
Cl4 -0.00081 0.00155 -0.00214
Cl5 -0.00012 0.00234 -0.00386
Cl6 0.00229 0.00024 -0.00171
Cl7 0.00040 -0.00009 -0.00269
Cl8 0.00123 -0.00178 -0.00138
Cl9 0.00551 0.00557 0.00865
Cl10 -0.00420 -0.00108 0.00882
Cl11 0.00118 -0.00200 -0.00389
Cl12 0.00281 0.00058 0.00482
Cl13 -0.00068 0.00105 -0.00127
Cl14 -0.00015 0.00018 0.00843
Cl15 -0.00043 -0.00046 -0.00118
Cl16 0.00073 0.00057 -0.00403
Cl17 0.01029 -0.00268 0.01552
Cl18 -0.00015 -0.00092 -0.00273
Cl19 -0.00845 -0.00376 0.01747
Cl20 0.00152 0.00234 0.00715
Cl21 -0.00069 -0.00112 -0.00149
Cl22 -0.00019 0.00128 -0.00185
Cl23 0.00102 0.00040 -0.00077
Cl24 0.00105 0.00043 -0.00334
Mn1 0.00068 -0.00060 0.00488
Mn2 -0.00167 0.00022 0.00645
Co1 0.00183 -0.00098 0.00476
Sr1 0.00217 0.00584 0.00351
Sr2 -0.00161 -0.00247 0.00844
Sr3 -0.00180 0.00152 0.00517
Sr4 0.00007 0.00033 0.00467
Sr5 0.00076 0.00758 0.00281
Sr6 -0.00309 -0.00334 0.00826
Eu1 -0.00073 -0.00451 -0.00924
Eu2 0.00001 -0.00425 -0.01053
Eu3 -0.00646 -0.00375 -0.06798

Eu3 moved by -0.00283 -0.00090 -0.01470
Cl1 0.00034 0.00061 0.00192
Cl2 -0.00053 -0.00047 0.00340
Cl3 0.00175 -0.00168 -0.00864
Cl4 0.00053 -0.00088 -0.00045
Cl5 0.00151 0.00113 0.00196
Cl6 0.00077 -0.00141 0.00033
Cl7 -0.00049 -0.00029 0.00287
Cl8 -0.00004 -0.00047 0.00268
Cl9 -0.00490 -0.00561 -0.01024
Cl10 0.00330 0.00020 -0.00791
Cl11 0.00056 0.00045 0.00105
Cl12 -0.00305 -0.00025 -0.00704
Cl13 0.00064 0.00046 0.00026
Cl14 -0.00035 -0.00009 -0.00743
Cl15 -0.00238 -0.00127 0.00488
Cl16 -0.00094 0.00029 0.00249
Cl17 -0.00913 0.00364 -0.01564
Cl18 0.00043 0.00031 0.00416
Cl19 0.01127 0.00379 -0.01669
Cl20 -0.00205 -0.00067 -0.00989
Cl21 0.00022 -0.00033 0.00283
Cl22 0.00137 0.00170 0.00217
Cl23 -0.00020 -0.00047 0.00135
Cl24 0.00082 0.00011 0.00272
Mn1 0.00009 -0.00118 -0.00580
Mn2 -0.00060 -0.00116 -0.00236
Co1 0.00201 -0.00149 -0.00581
Sr1 -0.00055 -0.00605 -0.00032
Sr2 0.00003 0.00239 -0.00946
Sr3 -0.00194 0.00201 -0.00594
Sr4 0.00022 -0.00103 -0.00554
Sr5 -0.00137 -0.00413 -0.00120
Sr6 -0.00168 0.00126 -0.00814
Eu1 -0.00138 0.00274 0.01384
Eu2 -0.00153 0.00383 0.01220
Eu3 0.00729 0.00402 0.06738
```

### The modes' shifts

Each relaxed mode's eigenvector was applied to the two cells' dynamical matrices, which gives its frequency in each to first order and keeps the modes paired. The bulk modulus from the two cells is 0.9551/0.02400 = 39.8 GPa. For the highest mode the slope is (345.77 − 339.30)/0.9551 = 6.78 cm⁻¹ per GPa, and its Grüneisen parameter, the modulus times the slope over the frequency, is 39.8 × 6.78/342.6 = 0.79. An error bar is half the difference between the slopes from squeezing and from stretching, so it holds both the noise and the curvature.

| cm⁻¹ | Symmetry | Squeezed | Stretched | Slope (cm⁻¹ per GPa) | Grüneisen parameter | Kinetic energy and motion |
| --- | --- | --- | --- | --- | --- | --- |
| 31.01 | A | 31.25 | 30.78 | 0.49 ± 0.01 | 0.63 | Cl 54%, Eu 27% |
| 33.79 | A | 34.22 | 33.37 | 0.89 ± 0.01 | 1.05 | Cl 45%, Sr 38% |
| 37.60 | A | 38.04 | 37.18 | 0.90 ± 0.01 | 0.96 | Cl 39%, Eu 33%, Sr 18% |
| 39.88 | A | 40.18 | 39.60 | 0.61 ± 0.01 | 0.61 | Cl 43%, Sr 38% |
| 50.10 | A | 49.52 | 50.70 | -1.23 ± 0.06 | -0.97 | Cl 61%, Sr 27% |
| 56.39 | A | 57.63 | 55.17 | 2.58 ± 0.05 | 1.82 | Cl 38%, Sr 26%, Eu 24% |
| 57.27 | A | 57.57 | 57.02 | 0.58 ± 0.04 | 0.40 | Cl 41%, Eu 22%, Sr 19% |
| 59.57 | A | 60.69 | 58.51 | 2.29 ± 0.01 | 1.53 | Eu 36%, Cl 31%, Sr 19% |
| 61.38 | A | 62.59 | 60.22 | 2.49 ± 0.03 | 1.61 | Eu 45%, Cl 32%, Sr 18% |
| 65.01 | A | 65.98 | 64.05 | 2.02 ± 0.05 | 1.24 | Eu 34%, Cl 32%, Sr 30% |
| 65.95 | A | 66.99 | 64.91 | 2.17 ± 0.06 | 1.31 | Eu 57%, Cl 21%, Sr 16% |
| 68.18 | A | 69.41 | 67.01 | 2.52 ± 0.02 | 1.47 | Cl 41%, Eu 31%, Sr 20% |
| 69.60 | A | 70.78 | 68.46 | 2.43 ± 0.04 | 1.39 | Eu 42%, Sr 27%, Cl 24% |
| 71.78 | A | 73.18 | 70.42 | 2.90 ± 0.04 | 1.61 | Cl 35%, Eu 34%, Sr 28% |
| 73.45 | A | 74.68 | 72.26 | 2.53 ± 0.04 | 1.37 | Cl 46%, Sr 24%, Eu 21% |
| 76.00 | A | 77.59 | 74.44 | 3.30 ± 0.06 | 1.73 | Sr 35%, Cl 32%, Eu 26% |
| 77.62 | A | 78.77 | 76.51 | 2.37 ± 0.04 | 1.21 | Sr 42%, Cl 31%, Eu 23% |
| 78.85 | A | 80.60 | 77.15 | 3.62 ± 0.06 | 1.83 | Cl 52%, Sr 40% |
| 81.40 | A | 82.51 | 80.30 | 2.31 ± 0.05 | 1.13 | Cl 33%, Sr 26%, Eu 24% |
| 83.84 | A | 85.45 | 82.28 | 3.32 ± 0.04 | 1.57 | Cl 54%, Sr 23% |
| 85.67 | A | 87.40 | 84.00 | 3.57 ± 0.05 | 1.66 | Cl 47%, Sr 26% |
| 87.52 | A | 89.81 | 85.28 | 4.75 ± 0.10 | 2.16 | Cl 70%, Sr 21% |
| 88.03 | A | 89.51 | 86.59 | 3.06 ± 0.05 | 1.38 | Cl 42%, Sr 28%, Mn 25% |
| 90.35 | A | 92.38 | 88.38 | 4.19 ± 0.05 | 1.84 | Cl 59%, Sr 34% |
| 91.87 | A | 93.54 | 90.25 | 3.44 ± 0.04 | 1.49 | Cl 73% |
| 93.24 | A | 95.04 | 91.47 | 3.73 ± 0.08 | 1.59 | Cl 62%, Sr 20% |
| 95.22 | A | 97.73 | 92.78 | 5.18 ± 0.08 | 2.16 | Cl 65%, Eu 15% |
| 96.39 | A | 98.91 | 93.95 | 5.20 ± 0.06 | 2.15 | Cl 60%, Sr 23% |
| 98.30 | A | 100.57 | 96.09 | 4.68 ± 0.08 | 1.90 | Cl 61%, Sr 25% |
| 100.39 | A | 102.76 | 98.10 | 4.87 ± 0.07 | 1.93 | Cl 78% |
| 101.19 | A | 103.76 | 98.68 | 5.33 ± 0.11 | 2.09 | Cl 59%, Sr 20% |
| 103.34 | A | 105.55 | 101.17 | 4.59 ± 0.09 | 1.77 | Cl 36%, Sr 30%, Eu 25% |
| 105.55 | A | 108.21 | 102.93 | 5.53 ± 0.11 | 2.08 | Cl 54%, Sr 30% |
| 105.97 | A | 108.16 | 103.84 | 4.53 ± 0.08 | 1.70 | Cl 51%, Sr 33% |
| 107.31 | A | 110.18 | 104.51 | 5.94 ± 0.10 | 2.20 | Cl 81% |
| 108.86 | A | 111.60 | 106.18 | 5.67 ± 0.10 | 2.07 | Cl 60%, Sr 28% |
| 109.66 | A | 112.38 | 107.01 | 5.62 ± 0.10 | 2.04 | Cl 63%, Sr 28% |
| 110.37 | A | 113.00 | 107.78 | 5.46 ± 0.10 | 1.97 | Cl 61%, Sr 20% |
| 113.36 | A | 115.47 | 111.31 | 4.36 ± 0.07 | 1.53 | Cl 42%, Sr 41% |
| 113.84 | A | 116.96 | 110.79 | 6.47 ± 0.11 | 2.26 | Cl 63%, Sr 26% |
| 115.87 | A | 118.01 | 113.77 | 4.44 ± 0.09 | 1.52 | Cl 48%, Sr 36% |
| 118.52 | A | 121.52 | 115.59 | 6.21 ± 0.11 | 2.09 | Cl 62%, Sr 20% |
| 119.48 | A | 122.18 | 116.85 | 5.59 ± 0.09 | 1.86 | Cl 56%, Sr 23% |
| 120.69 | A | 123.29 | 118.14 | 5.39 ± 0.10 | 1.78 | Cl 63%, Sr 33% |
| 121.26 | A | 124.61 | 117.99 | 6.93 ± 0.13 | 2.28 | Cl 72%, Sr 21% |
| 122.89 | A | 125.70 | 120.17 | 5.79 ± 0.09 | 1.88 | Cl 65%, Sr 20% |
| 124.15 | A | 126.68 | 121.68 | 5.23 ± 0.10 | 1.68 | Cl 57%, Sr 30% |
| 126.63 | A | 129.30 | 124.04 | 5.52 ± 0.07 | 1.73 | Cl 78% |
| 129.14 | A | 131.57 | 126.76 | 5.04 ± 0.11 | 1.55 | Cl 45%, Sr 41% |
| 135.42 | A | 138.28 | 132.62 | 5.93 ± 0.10 | 1.74 | Cl 57%, Sr 25% |
| 137.69 | A | 140.63 | 134.78 | 6.12 ± 0.14 | 1.77 | Cl 78% |
| 139.79 | A | 142.96 | 136.68 | 6.57 ± 0.12 | 1.87 | Cl 65%, Sr 24% |
| 141.20 | A | 144.87 | 137.56 | 7.65 ± 0.18 | 2.16 | Cl 64%, Sr 18% |
| 142.80 | A | 145.58 | 140.06 | 5.77 ± 0.13 | 1.61 | Cl 58%, Mn 21%, Sr 17% |
| 144.48 | A | 148.24 | 140.80 | 7.79 ± 0.14 | 2.15 | Cl 53%, Mn 25%, Sr 20% |
| 145.86 | A | 149.36 | 142.43 | 7.26 ± 0.13 | 1.98 | Cl 56%, Sr 37% |
| 148.41 | A | 151.01 | 145.83 | 5.42 ± 0.13 | 1.45 | Cl 56%, Mn 16% |
| 150.70 | A | 153.87 | 147.56 | 6.61 ± 0.15 | 1.75 | Cl 78%, Sr 15% |
| 151.86 | A | 155.22 | 148.54 | 6.99 ± 0.17 | 1.83 | Cl 84% |
| 153.87 | A | 157.41 | 150.39 | 7.35 ± 0.16 | 1.90 | Cl 68%, Mn 18% |
| 154.95 | A | 158.59 | 151.36 | 7.57 ± 0.17 | 1.95 | Cl 75%, Sr 19% |
| 156.60 | A | 160.35 | 152.93 | 7.77 ± 0.15 | 1.97 | Cl 78% |
| 156.83 | A | 160.56 | 153.18 | 7.72 ± 0.14 | 1.96 | Cl 71% |
| 160.77 | A | 164.77 | 156.86 | 8.28 ± 0.15 | 2.05 | Cl 79% |
| 161.41 | A | 165.55 | 157.36 | 8.57 ± 0.15 | 2.11 | Cl 82% |
| 162.27 | A | 166.34 | 158.25 | 8.47 ± 0.19 | 2.08 | Cl 84% |
| 168.58 | A | 172.27 | 164.92 | 7.70 ± 0.18 | 1.82 | Cl 75%, Sr 15% |
| 169.55 | A | 173.32 | 165.85 | 7.82 ± 0.15 | 1.84 | Cl 74% |
| 170.61 | A | 174.56 | 166.76 | 8.16 ± 0.14 | 1.90 | Cl 80% |
| 171.75 | A | 175.65 | 167.93 | 8.09 ± 0.16 | 1.87 | Cl 77% |
| 173.97 | A | 178.02 | 169.98 | 8.41 ± 0.18 | 1.92 | Cl 70%, Mn 19% |
| 174.88 | A | 178.70 | 171.09 | 7.96 ± 0.19 | 1.81 | Cl 85% |
| 175.83 | A | 180.13 | 171.58 | 8.96 ± 0.20 | 2.03 | Cl 89% |
| 177.91 | A | 182.00 | 173.89 | 8.48 ± 0.17 | 1.90 | Cl 90% |
| 179.92 | A | 184.18 | 175.75 | 8.82 ± 0.17 | 1.95 | Cl 92% |
| 180.21 | A | 184.44 | 176.06 | 8.77 ± 0.17 | 1.94 | Cl 95% |
| 182.63 | A | 186.38 | 178.94 | 7.79 ± 0.17 | 1.70 | Cl 86% |
| 184.81 | A | 188.17 | 181.48 | 7.00 ± 0.17 | 1.51 | Cl 81% |
| 187.94 | A | 191.70 | 184.24 | 7.82 ± 0.17 | 1.65 | Cl 94% |
| 188.58 | A | 192.49 | 184.74 | 8.12 ± 0.17 | 1.71 | Cl 94% |
| 191.51 | A | 195.49 | 187.54 | 8.33 ± 0.23 | 1.73 | Cl 81% |
| 192.60 | A | 196.17 | 189.08 | 7.43 ± 0.17 | 1.53 | Cl 91% |
| 201.21 | A | 205.20 | 197.28 | 8.29 ± 0.18 | 1.64 | Cl 93% |
| 203.20 | A | 206.76 | 199.68 | 7.41 ± 0.18 | 1.45 | Cl 96% |
| 205.24 | A | 208.98 | 201.55 | 7.78 ± 0.18 | 1.51 | Cl 95% |
| 207.56 | A | 211.58 | 203.56 | 8.40 ± 0.21 | 1.61 | Cl 87% |
| 210.40 | A | 214.32 | 206.53 | 8.16 ± 0.19 | 1.54 | Cl 94% |
| 210.72 | A | 214.56 | 206.92 | 8.00 ± 0.19 | 1.51 | Cl 93% |
| 212.38 | A | 216.03 | 208.76 | 7.61 ± 0.18 | 1.43 | Cl 91% |
| 212.79 | A | 216.59 | 209.04 | 7.91 ± 0.19 | 1.48 | Cl 91% |
| 214.81 | A | 219.03 | 210.66 | 8.76 ± 0.18 | 1.62 | Cl 92% |
| 215.85 | A | 219.39 | 212.36 | 7.37 ± 0.17 | 1.36 | Cl 93% |
| 217.72 | A | 221.47 | 214.02 | 7.80 ± 0.17 | 1.43 | Cl 93% |
| 219.91 | A | 223.43 | 216.44 | 7.32 ± 0.18 | 1.32 | Cl 91% |
| 221.43 | A | 225.64 | 217.27 | 8.77 ± 0.21 | 1.58 | Cl 91% |
| 223.52 | A | 226.98 | 220.09 | 7.21 ± 0.17 | 1.28 | Cl 86% |
| 226.82 | A | 230.61 | 223.08 | 7.88 ± 0.19 | 1.38 | Cl 82% |
| 237.39 | A | 241.13 | 233.68 | 7.79 ± 0.21 | 1.31 | Cl 94% |
| 238.46 | A | 241.88 | 235.04 | 7.16 ± 0.20 | 1.19 | Cl 87% |
| 245.60 | A | 249.66 | 241.56 | 8.49 ± 0.22 | 1.37 | Cl 78%, Mn 16% |
| 253.62 | A | 258.38 | 248.91 | 9.91 ± 0.24 | 1.56 | Cl 87% |
| 295.93 | A | 298.63 | 293.17 | 5.71 ± 0.22 | 0.77 | Cl 97%; stretches Co–Cl |
| 298.96 | A | 301.79 | 296.04 | 6.02 ± 0.27 | 0.80 | Cl 74%, Co 25%; stretches Co–Cl |
| 305.48 | A | 308.20 | 302.65 | 5.81 ± 0.27 | 0.76 | Cl 69%, Co 31%; stretches Co–Cl |
| 342.59 | A | 345.77 | 339.30 | 6.78 ± 0.31 | 0.79 | Cl 60%, Co 39%; stretches Co–Cl |

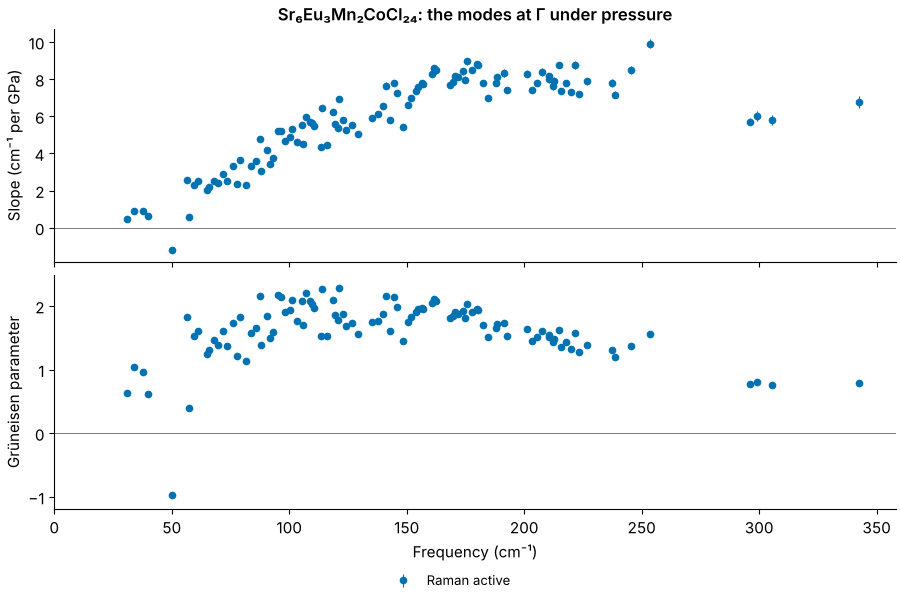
The slope with pressure (top) and the Grüneisen parameter (bottom) of each mode at Γ of ordering F1-161 (P1). An error bar is half the difference between the slopes from squeezing and from stretching.

The error bars are numerical, and rounded up. They leave out the functional's own error, which is usually the larger, and all effects of temperature.


```
Our DFT code, r²SCAN+rVV10+U with spin, the forces in the squeezed cell: 36 atoms (P1 at rest), 5×4×2 k-points, 500 eV, 10 s (median of 217 runs) on one NVIDIA H100 GPU
Our DFT code, r²SCAN+rVV10+U with spin, the forces in the stretched cell: 36 atoms (P1 at rest), 5×4×2 k-points, 500 eV, 10 s (median of 217 runs) on one NVIDIA H100 GPU
```

## The linear electro-optic effect: polymorph F1 of Sr6Eu3Mn2CoCl24

### Ordering F1-161 (P1)

It stands for 64% of the polymorph at 300 K. Its modes are its own, so what follows isn't averaged with other orderings.

The modes are from r²SCAN+rVV10 with a Hubbard U of 4.14 eV on Co, 2.6 eV on Eu and 2.65 eV on Mn, and the response to a field from HSE06, in our DFT code. The log of the vibrations tells of the spins and the U.

A field changes the inverse of ε∞ by r times the field, which is the linear electro-optic effect. In a field too fast for the crystal to change its shape, r has two parts. The electrons' is −4d/n⁴ along a principal axis, from the second-harmonic tensor d that was calculated with the piezoelectricity. In pm/V, with the light's pairs xx, yy, zz, yz, xz and xy as rows and the field along x, y and z as columns, it is:

```
 0.093   0.001  -0.007
-0.100   0.001  -0.005
-0.015   0.001  -0.025
-0.047  -0.005   0.001
-0.007  -0.047  -0.015
 0.002  -0.101  -0.048
```

The ions' part comes from modes that both carry a dipole p and have a Raman tensor R. A field E moves the mode by p·E/ω², which changes ε∞ by 4πR/V times that. The dipoles and tensors are those calculated for the infrared and Raman spectra. Each mode gives the following to r₃₁, the largest entry of the whole, and to its own largest entry, in pm/V:

| cm⁻¹ | Symmetry | Size of p (e/√amu) | Size of R (Å²/√amu) | To r₃₁ | Its largest |
| --- | --- | --- | --- | --- | --- |
| 31.0 | A | 0.0843 | 0.086 | -0.1266 | 0.1906 |
| 33.8 | A | 0.0251 | 0.051 | -0.0092 | 0.0258 |
| 37.6 | A | 0.0615 | 0.043 | 0.0111 | 0.0387 |
| 39.9 | A | 0.0640 | 0.078 | 0.0338 | 0.0864 |
| 50.1 | A | 0.2312 | 0.134 | -0.3107 | 0.3107 |
| 56.4 | A | 0.0775 | 0.121 | -0.0474 | 0.0865 |
| 57.3 | A | 0.0565 | 0.137 | 0.0002 | 0.0608 |
| 59.6 | A | 0.0293 | 0.069 | -0.0014 | 0.0085 |
| 61.4 | A | 0.1099 | 0.105 | 0.0029 | 0.0585 |
| 65.0 | A | 0.1248 | 0.068 | -0.0048 | 0.0401 |
| 65.9 | A | 0.0800 | 0.087 | 0.0011 | 0.0222 |
| 68.2 | A | 0.1428 | 0.065 | -0.0237 | 0.0444 |
| 69.6 | A | 0.0752 | 0.078 | -0.0117 | 0.0242 |
| 71.8 | A | 0.0648 | 0.098 | -0.0263 | 0.0266 |
| 73.5 | A | 0.1387 | 0.052 | 0.0003 | 0.0290 |
| 76.0 | A | 0.0990 | 0.072 | 0.0019 | 0.0232 |
| 77.6 | A | 0.0524 | 0.093 | -0.0075 | 0.0129 |
| 78.9 | A | 0.0458 | 0.102 | -0.0010 | 0.0192 |
| 81.4 | A | 0.1124 | 0.090 | -0.0030 | 0.0374 |
| 83.8 | A | 0.1577 | 0.151 | 0.0021 | 0.0682 |
| 85.7 | A | 0.0885 | 0.131 | 0.0183 | 0.0353 |
| 87.5 | A | 0.0907 | 0.131 | -0.0290 | 0.0412 |
| 88.0 | A | 0.1428 | 0.179 | 0.0006 | 0.0592 |
| 90.3 | A | 0.0811 | 0.165 | -0.0026 | 0.0313 |
| 91.9 | A | 0.0506 | 0.139 | -0.0052 | 0.0243 |
| 93.2 | A | 0.0285 | 0.121 | 0.0000 | 0.0090 |
| 95.2 | A | 0.2639 | 0.196 | -0.0443 | 0.0930 |
| 96.4 | A | 0.2433 | 0.252 | -0.0148 | 0.1374 |
| 98.3 | A | 0.1236 | 0.198 | -0.0329 | 0.0423 |
| 100.4 | A | 0.2797 | 0.185 | 0.0006 | 0.1214 |
| 101.2 | A | 0.1289 | 0.190 | 0.0391 | 0.0403 |
| 103.3 | A | 0.0887 | 0.214 | -0.0004 | 0.0361 |
| 105.5 | A | 0.1460 | 0.173 | 0.0000 | 0.0515 |
| 106.0 | A | 0.0982 | 0.153 | -0.0253 | 0.0253 |
| 107.3 | A | 0.1568 | 0.055 | -0.0029 | 0.0127 |
| 108.9 | A | 0.1970 | 0.134 | -0.0253 | 0.0602 |
| 109.7 | A | 0.1562 | 0.159 | 0.0004 | 0.0666 |
| 110.4 | A | 0.0848 | 0.180 | 0.0013 | 0.0376 |
| 113.4 | A | 0.0426 | 0.146 | 0.0023 | 0.0083 |
| 113.8 | A | 0.1905 | 0.119 | -0.0048 | 0.0319 |
| 115.9 | A | 0.0702 | 0.167 | 0.0205 | 0.0205 |
| 118.5 | A | 0.2004 | 0.235 | -0.0255 | 0.0833 |
| 119.5 | A | 0.1280 | 0.316 | 0.0186 | 0.0636 |
| 120.7 | A | 0.1480 | 0.182 | 0.0142 | 0.0675 |
| 121.3 | A | 0.1538 | 0.260 | 0.0187 | 0.0442 |
| 122.9 | A | 0.1800 | 0.199 | 0.0385 | 0.0550 |
| 124.2 | A | 0.1959 | 0.288 | -0.0279 | 0.0498 |
| 126.6 | A | 0.0814 | 0.105 | 0.0004 | 0.0095 |
| 129.1 | A | 0.1879 | 0.189 | 0.0058 | 0.0463 |
| 135.4 | A | 0.3194 | 0.328 | -0.0008 | 0.1097 |
| 137.7 | A | 0.3590 | 0.188 | -0.0046 | 0.0540 |
| 139.8 | A | 0.2139 | 0.275 | -0.0287 | 0.0795 |
| 141.2 | A | 0.7537 | 0.152 | -0.0057 | 0.1355 |
| 142.8 | A | 0.3482 | 0.287 | -0.0993 | 0.0993 |
| 144.5 | A | 0.1598 | 0.352 | 0.0284 | 0.0472 |
| 145.9 | A | 0.1712 | 0.396 | 0.0017 | 0.0520 |
| 148.4 | A | 0.4326 | 0.138 | 0.0007 | 0.0582 |
| 150.7 | A | 0.4227 | 0.317 | -0.0582 | 0.1838 |
| 151.9 | A | 0.3157 | 0.172 | -0.0414 | 0.0414 |
| 153.9 | A | 0.2052 | 0.280 | -0.0207 | 0.0501 |
| 155.0 | A | 0.2811 | 0.290 | -0.0716 | 0.0716 |
| 156.6 | A | 0.5144 | 0.167 | 0.0301 | 0.0515 |
| 156.8 | A | 0.5506 | 0.191 | 0.0033 | 0.0893 |
| 160.8 | A | 0.4828 | 0.277 | 0.0448 | 0.1177 |
| 161.4 | A | 0.3009 | 0.296 | 0.0178 | 0.0488 |
| 162.3 | A | 0.5666 | 0.142 | 0.0048 | 0.0499 |
| 168.6 | A | 0.5600 | 0.201 | 0.0000 | 0.0745 |
| 169.6 | A | 0.2568 | 0.294 | -0.0274 | 0.0664 |
| 170.6 | A | 0.2960 | 0.655 | 0.0047 | 0.1329 |
| 171.7 | A | 0.3415 | 0.566 | 0.0945 | 0.1551 |
| 174.0 | A | 0.3501 | 0.332 | 0.0053 | 0.0933 |
| 174.9 | A | 0.4437 | 0.751 | 0.0007 | 0.2350 |
| 175.8 | A | 0.2288 | 0.661 | -0.0819 | 0.1032 |
| 177.9 | A | 0.3279 | 1.056 | -0.0017 | 0.2065 |
| 179.9 | A | 0.0792 | 0.324 | 0.0208 | 0.0208 |
| 180.2 | A | 0.0861 | 0.837 | 0.0424 | 0.0467 |
| 182.6 | A | 0.1951 | 0.707 | -0.0013 | 0.0852 |
| 184.8 | A | 0.2818 | 0.605 | 0.0000 | 0.1062 |
| 187.9 | A | 0.0881 | 0.735 | -0.0134 | 0.0348 |
| 188.6 | A | 0.1693 | 0.763 | -0.0257 | 0.0669 |
| 191.5 | A | 0.4882 | 0.467 | 0.1045 | 0.1863 |
| 192.6 | A | 0.1533 | 0.835 | -0.0007 | 0.0787 |
| 201.2 | A | 0.0314 | 0.116 | 0.0005 | 0.0016 |
| 203.2 | A | 0.1115 | 0.896 | -0.0432 | 0.0465 |
| 205.2 | A | 0.1154 | 0.212 | 0.0004 | 0.0124 |
| 207.6 | A | 0.1522 | 0.252 | 0.0001 | 0.0182 |
| 210.4 | A | 0.1469 | 0.769 | 0.0638 | 0.0702 |
| 210.7 | A | 0.0685 | 0.553 | 0.0004 | 0.0200 |
| 212.4 | A | 0.0663 | 0.370 | 0.0024 | 0.0097 |
| 212.8 | A | 0.0731 | 0.363 | -0.0006 | 0.0103 |
| 214.8 | A | 0.0687 | 0.225 | 0.0010 | 0.0063 |
| 215.9 | A | 0.1098 | 0.190 | -0.0010 | 0.0116 |
| 217.7 | A | 0.0641 | 0.154 | -0.0020 | 0.0048 |
| 219.9 | A | 0.0973 | 0.322 | -0.0093 | 0.0135 |
| 221.4 | A | 0.0419 | 0.489 | 0.0001 | 0.0094 |
| 223.5 | A | 0.1001 | 0.395 | -0.0018 | 0.0200 |
| 226.8 | A | 0.1468 | 0.327 | -0.0137 | 0.0206 |
| 237.4 | A | 0.1393 | 0.366 | -0.0118 | 0.0282 |
| 238.5 | A | 0.2318 | 0.513 | -0.0002 | 0.0486 |
| 245.6 | A | 0.0439 | 0.327 | -0.0041 | 0.0044 |
| 253.6 | A | 0.2261 | 0.576 | 0.0000 | 0.0371 |
| 295.9 | A | 0.0934 | 0.655 | -0.0102 | 0.0187 |
| 299.0 | A | 0.2376 | 0.211 | 0.0054 | 0.0196 |
| 305.5 | A | 0.2785 | 0.217 | 0.0000 | 0.0157 |
| 342.6 | A | 0.4134 | 0.437 | 0.0000 | 0.0384 |

Together with the electrons' part, the tensor at zero strain is:

```
 0.217  -0.006  -0.015
-0.572   0.016   0.004
-0.699  -0.021  -0.038
 0.410  -0.004   0.001
 0.006  -0.011  -0.205
 0.011  -0.184   0.228
```

So r₃₁ is -0.015 from the electrons plus -0.684 from the ions, or -0.699 pm/V. The estimate for d gives an error under 0.001, an error of 0.0789 Å² in each atom's Raman slopes 0.075, the tests of the frequencies 0.000 and the error of ε∞ 0.004, which is 0.075 in quadrature. A slow field also strains the crystal, which adds a part that isn't included. The light's frequency is taken as zero.

The error bars are numerical, and rounded up. They leave out the functional's own error, which is usually the larger, and all effects of temperature.

### Ordering F1-1 (P1)

It stands for 22% of the polymorph at 300 K. Its modes are its own, so what follows isn't averaged with other orderings.

The modes are from r²SCAN+rVV10 with a Hubbard U of 4.14 eV on Co, 2.6 eV on Eu and 2.65 eV on Mn, and the response to a field from HSE06, in our DFT code. The log of the vibrations tells of the spins and the U.

A field changes the inverse of ε∞ by r times the field, which is the linear electro-optic effect. In a field too fast for the crystal to change its shape, r has two parts. The electrons' is −4d/n⁴ along a principal axis, from the second-harmonic tensor d that was calculated with the piezoelectricity. In pm/V, with the light's pairs xx, yy, zz, yz, xz and xy as rows and the field along x, y and z as columns, it is:

```
-0.120   0.063   0.173
 0.106   0.027   0.084
 0.009  -0.026   0.220
 0.054   0.084  -0.027
 0.172   0.054   0.010
 0.062   0.106   0.055
```

The ions' part comes from modes that both carry a dipole p and have a Raman tensor R. A field E moves the mode by p·E/ω², which changes ε∞ by 4πR/V times that. The dipoles and tensors are those calculated for the infrared and Raman spectra. Each mode gives the following to r₃₁, the largest entry of the whole, and to its own largest entry, in pm/V:

| cm⁻¹ | Symmetry | Size of p (e/√amu) | Size of R (Å²/√amu) | To r₃₁ | Its largest |
| --- | --- | --- | --- | --- | --- |
| 32.3 | A | 0.0574 | 0.068 | 0.0324 | 0.0586 |
| 32.5 | A | 0.0752 | 0.074 | 0.0683 | 0.1174 |
| 37.6 | A | 0.0514 | 0.069 | -0.0331 | 0.0638 |
| 38.7 | A | 0.0572 | 0.050 | 0.0379 | 0.0379 |
| 46.7 | A | 0.2258 | 0.092 | 0.2187 | 0.2187 |
| 54.2 | A | 0.0790 | 0.088 | 0.0049 | 0.0394 |
| 56.0 | A | 0.0233 | 0.106 | -0.0051 | 0.0162 |
| 59.0 | A | 0.1282 | 0.146 | 0.0577 | 0.0718 |
| 63.2 | A | 0.0367 | 0.040 | 0.0010 | 0.0085 |
| 65.4 | A | 0.1374 | 0.079 | -0.0034 | 0.0542 |
| 69.1 | A | 0.1595 | 0.091 | 0.0032 | 0.0544 |
| 70.3 | A | 0.0465 | 0.115 | 0.0187 | 0.0245 |
| 71.4 | A | 0.0631 | 0.080 | 0.0150 | 0.0168 |
| 71.7 | A | 0.0329 | 0.118 | 0.0001 | 0.0226 |
| 73.8 | A | 0.0535 | 0.077 | 0.0027 | 0.0162 |
| 74.5 | A | 0.1736 | 0.153 | 0.0133 | 0.0901 |
| 77.0 | A | 0.0844 | 0.045 | 0.0008 | 0.0113 |
| 81.7 | A | 0.1204 | 0.109 | 0.0132 | 0.0389 |
| 83.5 | A | 0.0325 | 0.135 | 0.0015 | 0.0104 |
| 83.9 | A | 0.0424 | 0.118 | -0.0007 | 0.0138 |
| 84.2 | A | 0.0872 | 0.117 | 0.0039 | 0.0374 |
| 86.4 | A | 0.1091 | 0.133 | 0.0044 | 0.0262 |
| 89.1 | A | 0.1578 | 0.204 | 0.0092 | 0.1345 |
| 89.9 | A | 0.1198 | 0.154 | -0.0016 | 0.0448 |
| 91.3 | A | 0.0890 | 0.121 | 0.0157 | 0.0182 |
| 92.6 | A | 0.1510 | 0.126 | -0.0037 | 0.0553 |
| 94.6 | A | 0.2522 | 0.185 | 0.0002 | 0.1030 |
| 96.4 | A | 0.2096 | 0.214 | 0.0401 | 0.0739 |
| 97.6 | A | 0.2771 | 0.138 | 0.0078 | 0.0867 |
| 99.6 | A | 0.2444 | 0.223 | 0.0058 | 0.0978 |
| 101.3 | A | 0.1767 | 0.273 | -0.0405 | 0.0722 |
| 103.2 | A | 0.0834 | 0.207 | -0.0111 | 0.0280 |
| 106.1 | A | 0.0864 | 0.131 | -0.0149 | 0.0189 |
| 107.4 | A | 0.1300 | 0.222 | 0.0051 | 0.0645 |
| 108.5 | A | 0.0664 | 0.160 | 0.0097 | 0.0147 |
| 111.3 | A | 0.0902 | 0.132 | -0.0063 | 0.0128 |
| 112.3 | A | 0.1047 | 0.162 | -0.0021 | 0.0201 |
| 112.7 | A | 0.1340 | 0.210 | 0.0098 | 0.0743 |
| 114.2 | A | 0.1703 | 0.229 | -0.0020 | 0.0733 |
| 116.0 | A | 0.0993 | 0.127 | 0.0038 | 0.0200 |
| 118.0 | A | 0.1047 | 0.136 | -0.0061 | 0.0190 |
| 118.9 | A | 0.0774 | 0.201 | 0.0065 | 0.0189 |
| 120.0 | A | 0.1441 | 0.168 | -0.0205 | 0.0291 |
| 120.8 | A | 0.1261 | 0.121 | -0.0039 | 0.0221 |
| 121.6 | A | 0.1274 | 0.495 | 0.0344 | 0.1043 |
| 123.4 | A | 0.0673 | 0.170 | 0.0018 | 0.0175 |
| 124.5 | A | 0.2720 | 0.230 | -0.0514 | 0.1098 |
| 126.5 | A | 0.0560 | 0.125 | -0.0006 | 0.0126 |
| 128.4 | A | 0.1029 | 0.318 | 0.0022 | 0.0344 |
| 136.3 | A | 0.2696 | 0.306 | -0.0080 | 0.0741 |
| 136.9 | A | 0.3544 | 0.114 | 0.0031 | 0.0510 |
| 138.9 | A | 0.1876 | 0.241 | 0.0003 | 0.0579 |
| 141.6 | A | 0.3534 | 0.291 | 0.0962 | 0.1134 |
| 142.3 | A | 0.2978 | 0.526 | 0.0586 | 0.1367 |
| 143.9 | A | 0.6380 | 0.216 | 0.0022 | 0.1187 |
| 146.9 | A | 0.1342 | 0.444 | -0.0089 | 0.0449 |
| 149.5 | A | 0.2995 | 0.236 | 0.0243 | 0.0525 |
| 150.7 | A | 0.3392 | 0.362 | -0.0063 | 0.1453 |
| 151.9 | A | 0.3142 | 0.253 | 0.0336 | 0.0791 |
| 154.4 | A | 0.3711 | 0.270 | 0.0807 | 0.0807 |
| 155.1 | A | 0.5337 | 0.221 | -0.0088 | 0.1136 |
| 156.8 | A | 0.5878 | 0.203 | 0.0092 | 0.1131 |
| 157.5 | A | 0.3357 | 0.286 | -0.0001 | 0.0909 |
| 160.0 | A | 0.3780 | 0.397 | -0.0508 | 0.0974 |
| 160.4 | A | 0.4132 | 0.283 | -0.0424 | 0.1199 |
| 162.1 | A | 0.5623 | 0.226 | -0.0200 | 0.0784 |
| 166.5 | A | 0.4723 | 0.308 | 0.0057 | 0.1110 |
| 169.6 | A | 0.3260 | 0.580 | 0.0108 | 0.1664 |
| 170.4 | A | 0.5061 | 0.535 | 0.0133 | 0.1629 |
| 171.1 | A | 0.3069 | 0.649 | -0.0795 | 0.1521 |
| 173.2 | A | 0.3316 | 0.393 | -0.0039 | 0.0794 |
| 174.2 | A | 0.5159 | 0.624 | 0.0034 | 0.2614 |
| 175.3 | A | 0.2663 | 0.773 | 0.0968 | 0.1127 |
| 177.0 | A | 0.3657 | 0.964 | 0.0065 | 0.2354 |
| 179.9 | A | 0.1225 | 0.642 | -0.0295 | 0.0393 |
| 180.4 | A | 0.0508 | 0.607 | -0.0002 | 0.0261 |
| 182.8 | A | 0.1549 | 0.844 | 0.0020 | 0.0842 |
| 185.2 | A | 0.3635 | 0.683 | 0.0062 | 0.1364 |
| 187.2 | A | 0.0723 | 0.734 | -0.0001 | 0.0270 |
| 188.0 | A | 0.1597 | 0.441 | 0.0371 | 0.0447 |
| 191.5 | A | 0.3741 | 0.527 | -0.0845 | 0.1188 |
| 193.1 | A | 0.3521 | 0.646 | -0.0675 | 0.1156 |
| 200.9 | A | 0.0246 | 0.124 | -0.0003 | 0.0021 |
| 203.2 | A | 0.0869 | 0.638 | 0.0326 | 0.0326 |
| 205.9 | A | 0.0615 | 0.086 | -0.0001 | 0.0022 |
| 207.8 | A | 0.1888 | 0.104 | -0.0010 | 0.0106 |
| 210.2 | A | 0.1358 | 0.685 | -0.0541 | 0.0541 |
| 212.0 | A | 0.0384 | 0.395 | -0.0008 | 0.0066 |
| 212.4 | A | 0.0235 | 0.387 | 0.0009 | 0.0034 |
| 212.5 | A | 0.0851 | 0.482 | 0.0033 | 0.0134 |
| 215.1 | A | 0.0645 | 0.379 | -0.0043 | 0.0106 |
| 216.5 | A | 0.0473 | 0.247 | 0.0003 | 0.0034 |
| 217.0 | A | 0.0560 | 0.091 | -0.0006 | 0.0017 |
| 220.5 | A | 0.0766 | 0.329 | 0.0048 | 0.0122 |
| 221.6 | A | 0.0477 | 0.480 | 0.0001 | 0.0112 |
| 224.9 | A | 0.1323 | 0.445 | 0.0010 | 0.0277 |
| 226.2 | A | 0.0940 | 0.405 | 0.0071 | 0.0160 |
| 238.0 | A | 0.1521 | 0.418 | 0.0067 | 0.0354 |
| 239.4 | A | 0.2040 | 0.793 | -0.0025 | 0.0608 |
| 245.0 | A | 0.0710 | 0.435 | 0.0096 | 0.0096 |
| 254.6 | A | 0.2070 | 0.663 | 0.0000 | 0.0425 |
| 295.8 | A | 0.0595 | 0.807 | 0.0082 | 0.0148 |
| 299.2 | A | 0.2530 | 0.334 | -0.0040 | 0.0315 |
| 305.0 | A | 0.2693 | 0.302 | 0.0002 | 0.0172 |
| 342.4 | A | 0.3994 | 0.536 | -0.0002 | 0.0436 |

Together with the electrons' part, the tensor at zero strain is:

```
-0.254   0.052   0.131
 0.333   0.056   0.008
 0.539  -0.004   0.285
-0.384   0.080   0.017
 0.037   0.068   0.222
 0.048   0.188  -0.211
```

So r₃₁ is 0.009 from the electrons plus 0.529 from the ions, or 0.539 pm/V. The estimate for d gives an error under 0.001, an error of 0.109 Å² in each atom's Raman slopes 0.106, the tests of the frequencies 0.003 and the error of ε∞ 0.003, which is 0.106 in quadrature. A slow field also strains the crystal, which adds a part that isn't included. The light's frequency is taken as zero.

The error bars are numerical, and rounded up. They leave out the functional's own error, which is usually the larger, and all effects of temperature.

### Ordering F1-895 (P1)

It stands for 13% of the polymorph at 300 K. Its modes are its own, so what follows isn't averaged with other orderings.

The modes are from r²SCAN+rVV10 with a Hubbard U of 4.14 eV on Co, 2.6 eV on Eu and 2.65 eV on Mn, and the response to a field from HSE06, in our DFT code. The log of the vibrations tells of the spins and the U.

A field changes the inverse of ε∞ by r times the field, which is the linear electro-optic effect. In a field too fast for the crystal to change its shape, r has two parts. The electrons' is −4d/n⁴ along a principal axis, from the second-harmonic tensor d that was calculated with the piezoelectricity. In pm/V, with the light's pairs xx, yy, zz, yz, xz and xy as rows and the field along x, y and z as columns, it is:

```
-0.081   0.098  -0.007
 0.045  -0.216  -0.152
-0.046  -0.015  -0.124
 0.031  -0.150  -0.015
-0.007   0.031  -0.046
 0.098   0.045   0.032
```

The ions' part comes from modes that both carry a dipole p and have a Raman tensor R. A field E moves the mode by p·E/ω², which changes ε∞ by 4πR/V times that. The dipoles and tensors are those calculated for the infrared and Raman spectra. Each mode gives the following to r₃₁, the largest entry of the whole, and to its own largest entry, in pm/V:

| cm⁻¹ | Symmetry | Size of p (e/√amu) | Size of R (Å²/√amu) | To r₃₁ | Its largest |
| --- | --- | --- | --- | --- | --- |
| 26.8 | A | 0.0637 | 0.045 | -0.0246 | 0.0722 |
| 28.6 | A | 0.1456 | 0.084 | -0.4097 | 0.4097 |
| 34.9 | A | 0.0590 | 0.102 | -0.0866 | 0.0866 |
| 36.1 | A | 0.0857 | 0.062 | 0.0029 | 0.0756 |
| 41.0 | A | 0.2058 | 0.127 | -0.2825 | 0.3994 |
| 49.1 | A | 0.1011 | 0.063 | 0.0596 | 0.0596 |
| 53.4 | A | 0.2030 | 0.048 | -0.0798 | 0.0866 |
| 54.1 | A | 0.2195 | 0.109 | -0.0338 | 0.1589 |
| 56.0 | A | 0.1402 | 0.132 | 0.0217 | 0.1353 |
| 59.1 | A | 0.1897 | 0.110 | 0.0745 | 0.1041 |
| 62.4 | A | 0.1182 | 0.128 | 0.0253 | 0.0508 |
| 64.6 | A | 0.0428 | 0.124 | 0.0061 | 0.0212 |
| 65.0 | A | 0.0709 | 0.110 | 0.0318 | 0.0367 |
| 65.9 | A | 0.1593 | 0.140 | 0.0046 | 0.1103 |
| 66.4 | A | 0.0749 | 0.087 | -0.0037 | 0.0410 |
| 68.8 | A | 0.1608 | 0.061 | -0.0106 | 0.0443 |
| 70.5 | A | 0.0920 | 0.211 | -0.0067 | 0.0985 |
| 72.7 | A | 0.1065 | 0.135 | -0.0015 | 0.0604 |
| 74.3 | A | 0.0293 | 0.137 | 0.0030 | 0.0076 |
| 75.7 | A | 0.1779 | 0.113 | 0.0007 | 0.0829 |
| 77.8 | A | 0.2919 | 0.127 | -0.0017 | 0.1160 |
| 78.4 | A | 0.0673 | 0.087 | 0.0085 | 0.0154 |
| 80.7 | A | 0.1991 | 0.170 | 0.0256 | 0.0874 |
| 82.4 | A | 0.2268 | 0.103 | -0.0203 | 0.0367 |
| 84.4 | A | 0.1527 | 0.085 | -0.0159 | 0.0522 |
| 86.7 | A | 0.1583 | 0.277 | -0.0006 | 0.1039 |
| 88.8 | A | 0.1589 | 0.299 | -0.0003 | 0.1635 |
| 91.4 | A | 0.1002 | 0.202 | -0.0038 | 0.0467 |
| 91.9 | A | 0.1810 | 0.254 | -0.0795 | 0.0955 |
| 95.7 | A | 0.0649 | 0.282 | -0.0064 | 0.0464 |
| 97.5 | A | 0.1293 | 0.113 | -0.0001 | 0.0219 |
| 99.5 | A | 0.1316 | 0.268 | -0.0532 | 0.0736 |
| 101.3 | A | 0.1751 | 0.169 | 0.0378 | 0.0439 |
| 101.9 | A | 0.1256 | 0.233 | -0.0044 | 0.0558 |
| 103.5 | A | 0.1849 | 0.181 | -0.0376 | 0.0713 |
| 105.2 | A | 0.0867 | 0.174 | -0.0089 | 0.0349 |
| 107.1 | A | 0.0380 | 0.144 | -0.0006 | 0.0105 |
| 108.5 | A | 0.1655 | 0.112 | -0.0073 | 0.0304 |
| 111.6 | A | 0.2382 | 0.314 | -0.0239 | 0.1321 |
| 112.1 | A | 0.1041 | 0.315 | -0.0056 | 0.0404 |
| 112.5 | A | 0.1041 | 0.106 | 0.0011 | 0.0187 |
| 114.8 | A | 0.1006 | 0.190 | -0.0096 | 0.0268 |
| 115.7 | A | 0.1605 | 0.144 | 0.0028 | 0.0342 |
| 118.1 | A | 0.0982 | 0.190 | -0.0016 | 0.0230 |
| 118.8 | A | 0.0945 | 0.202 | 0.0046 | 0.0216 |
| 120.4 | A | 0.1895 | 0.299 | 0.0015 | 0.0961 |
| 122.2 | A | 0.2367 | 0.246 | -0.0542 | 0.0961 |
| 122.8 | A | 0.0498 | 0.304 | -0.0081 | 0.0164 |
| 127.2 | A | 0.0785 | 0.306 | -0.0064 | 0.0294 |
| 128.5 | A | 0.2031 | 0.371 | -0.0622 | 0.1115 |
| 130.5 | A | 0.0297 | 0.330 | -0.0051 | 0.0108 |
| 131.9 | A | 0.1306 | 0.361 | 0.0022 | 0.0662 |
| 134.9 | A | 0.2916 | 0.377 | 0.0015 | 0.1361 |
| 137.0 | A | 0.0965 | 0.312 | 0.0157 | 0.0277 |
| 138.9 | A | 0.2397 | 0.228 | 0.0140 | 0.0486 |
| 139.3 | A | 0.1027 | 0.450 | 0.0075 | 0.0533 |
| 143.4 | A | 0.4035 | 0.312 | 0.0541 | 0.1178 |
| 147.1 | A | 0.2102 | 0.381 | -0.0363 | 0.0856 |
| 147.7 | A | 0.3633 | 0.368 | 0.0196 | 0.1247 |
| 151.3 | A | 0.1497 | 0.699 | 0.0082 | 0.0828 |
| 152.8 | A | 0.2363 | 0.189 | 0.0157 | 0.0469 |
| 155.8 | A | 0.3596 | 0.449 | -0.0019 | 0.1496 |
| 159.4 | A | 0.6140 | 0.426 | -0.0742 | 0.1648 |
| 161.9 | A | 0.0831 | 0.847 | -0.0196 | 0.0391 |
| 162.6 | A | 0.1772 | 0.251 | -0.0283 | 0.0302 |
| 164.2 | A | 0.2234 | 0.505 | -0.0004 | 0.0990 |
| 164.9 | A | 0.3407 | 0.822 | -0.1582 | 0.1952 |
| 169.4 | A | 0.3920 | 0.449 | 0.1102 | 0.1102 |
| 169.8 | A | 0.4556 | 0.429 | 0.1127 | 0.1127 |
| 172.7 | A | 0.3169 | 0.571 | 0.0022 | 0.1133 |
| 175.5 | A | 0.4512 | 0.699 | -0.0088 | 0.1791 |
| 177.0 | A | 0.2335 | 0.553 | 0.0062 | 0.0947 |
| 183.7 | A | 0.3096 | 0.264 | 0.0044 | 0.0674 |
| 184.9 | A | 0.3588 | 0.811 | 0.1092 | 0.1560 |
| 187.3 | A | 0.4331 | 0.435 | 0.0087 | 0.0926 |
| 189.3 | A | 0.0823 | 0.432 | -0.0011 | 0.0244 |
| 190.6 | A | 0.3405 | 0.392 | -0.0232 | 0.0823 |
| 193.8 | A | 0.5717 | 0.272 | 0.0043 | 0.0880 |
| 196.1 | A | 0.2358 | 0.270 | -0.0183 | 0.0263 |
| 199.4 | A | 0.3980 | 0.367 | 0.0395 | 0.0514 |
| 201.6 | A | 0.3186 | 0.530 | -0.0008 | 0.0971 |
| 205.0 | A | 0.3863 | 0.262 | -0.0096 | 0.0285 |
| 207.0 | A | 0.1849 | 0.514 | 0.0179 | 0.0440 |
| 208.3 | A | 0.3020 | 0.402 | -0.0054 | 0.0512 |
| 213.2 | A | 0.0976 | 0.333 | 0.0024 | 0.0213 |
| 215.0 | A | 0.1090 | 0.373 | -0.0048 | 0.0143 |
| 217.9 | A | 0.1735 | 0.554 | 0.0269 | 0.0482 |
| 218.2 | A | 0.2849 | 0.337 | 0.0323 | 0.0427 |
| 218.5 | A | 0.1335 | 0.504 | -0.0327 | 0.0327 |
| 220.6 | A | 0.1754 | 0.271 | 0.0089 | 0.0141 |
| 222.9 | A | 0.0676 | 0.363 | -0.0032 | 0.0094 |
| 224.5 | A | 0.3526 | 0.508 | 0.0227 | 0.0809 |
| 226.5 | A | 0.1708 | 0.323 | 0.0162 | 0.0256 |
| 239.3 | A | 0.3009 | 0.495 | -0.0036 | 0.0504 |
| 242.6 | A | 0.0808 | 0.326 | 0.0011 | 0.0098 |
| 243.9 | A | 0.1785 | 0.718 | -0.0011 | 0.0431 |
| 247.2 | A | 0.2024 | 0.478 | 0.0003 | 0.0366 |
| 250.9 | A | 0.3216 | 0.486 | -0.0103 | 0.0481 |
| 259.2 | A | 0.0924 | 0.753 | -0.0127 | 0.0178 |
| 266.3 | A | 0.1715 | 0.616 | 0.0100 | 0.0273 |
| 271.6 | A | 0.1080 | 0.545 | 0.0032 | 0.0205 |
| 277.7 | A | 0.2792 | 0.451 | -0.0015 | 0.0361 |
| 281.8 | A | 0.4613 | 0.431 | 0.0004 | 0.0660 |
| 288.2 | A | 0.3310 | 0.253 | -0.0126 | 0.0181 |
| 301.8 | A | 0.2410 | 0.540 | 0.0072 | 0.0358 |

Together with the electrons' part, the tensor at zero strain is:

```
 0.258   0.362   0.042
 0.290   0.008  -0.057
-0.873  -0.358  -0.501
 0.168  -0.074  -0.131
 0.030  -0.021  -0.035
 0.432  -0.002   0.210
```

So r₃₁ is -0.046 from the electrons plus -0.828 from the ions, or -0.873 pm/V. The estimate for d gives an error under 0.001, an error of 0.104 Å² in each atom's Raman slopes 0.150, the tests of the frequencies 0.002 and the error of ε∞ 0.004, which is 0.151 in quadrature. A slow field also strains the crystal, which adds a part that isn't included. The light's frequency is taken as zero.

The error bars are numerical, and rounded up. They leave out the functional's own error, which is usually the larger, and all effects of temperature.

For ordering F1-161 (P1), the program warns that its third-order run isn't converged in its k-points, as a finer mesh didn't fit in the GPU's memory, and that the Raman and second-harmonic tensors of that run may each be off by about 4%. For ordering F1-1 (P1), the program warns that its third-order run isn't converged in its k-points, as a finer mesh didn't fit in the GPU's memory, and that the Raman and second-harmonic tensors of that run may each be off by about 4%. For ordering F1-895 (P1), the program warns that its third-order run isn't converged in its k-points, as a finer mesh didn't fit in the GPU's memory, and that the Raman and second-harmonic tensors of that run may each be off by about 3%.

## Photoelasticity: polymorph F1 of Sr6Eu3Mn2CoCl24

### Ordering F1-161 (P1)

It stands for 64% of the polymorph at 300 K. Its modes are its own, so what follows isn't averaged with other orderings.

The modes are from r²SCAN+rVV10 with a Hubbard U of 4.14 eV on Co, 2.6 eV on Eu and 2.65 eV on Mn, and the response to a field from HSE06, in our DFT code. The log of the vibrations tells of the spins and the U.

A strain changes the refractive indices. The photoelastic tensor p is the slope of the inverse of ε∞ against the strain.

The relaxed cell was strained in each of the six ways, in both senses, with the atoms held at their fractional places. The stress in GPa, positive in tension, and the forces in eV/Å are from r²SCAN+rVV10 with a Hubbard U of 4.14 eV on Co, 2.6 eV on Eu and 2.65 eV on Mn on a mesh of 6×5×2 k-points. ε∞ is from HSE06 on a mesh of 3×2×1. Shears are engineering strains, and tensors are listed as xx, yy, zz, yz, xz and xy. Our DFT code returned:

```
strain xx +1%
stress 0.7396 0.2478 0.2568 -0.0016 -0.0005 0.0009
ε∞ 2.942730 2.948458 2.960125 0.016467 -0.001517 -0.002747
Cl1 -0.00199 0.00685 -0.00459
Cl2 0.01956 -0.02329 0.02058
Cl3 0.00043 -0.00133 -0.00110
Cl4 0.00343 0.00437 -0.00425
Cl5 -0.00207 0.00647 -0.00694
Cl6 0.02473 -0.00020 -0.01195
Cl7 -0.02232 -0.00530 0.00152
Cl8 -0.01730 0.02259 -0.00045
Cl9 0.00342 0.00206 -0.00042
Cl10 -0.00013 -0.00280 0.00178
Cl11 0.01566 -0.00503 0.00161
Cl12 -0.00179 0.00230 -0.00777
Cl13 -0.02308 0.00547 -0.00171
Cl14 0.00110 -0.00405 0.00345
Cl15 -0.00399 -0.00572 0.00783
Cl16 0.02070 0.02356 -0.02091
Cl17 -0.00107 0.00246 -0.00103
Cl18 -0.00170 -0.00242 0.00775
Cl19 -0.00208 -0.00720 0.00477
Cl20 -0.00067 0.00363 -0.00330
Cl21 0.01486 0.00347 -0.00215
Cl22 -0.01731 -0.02214 0.00129
Cl23 0.00121 -0.00203 -0.00040
Cl24 0.02303 -0.00013 0.01131
Mn1 0.00813 0.00520 -0.00565
Mn2 0.00670 -0.00649 0.00746
Co1 -0.02634 -0.00130 -0.00054
Sr1 0.00379 0.00002 0.00233
Sr2 -0.00242 -0.00297 0.00208
Sr3 -0.00474 0.00361 0.00213
Sr4 -0.00516 -0.00090 0.00250
Sr5 -0.00516 0.00276 -0.00222
Sr6 -0.00520 -0.00315 -0.00217
Eu1 -0.00271 0.00270 -0.00054
Eu2 -0.00373 -0.00066 0.00093
Eu3 0.00416 -0.00040 -0.00126

strain xx -1%
stress -0.7866 -0.2715 -0.2751 -0.0013 -0.0003 0.0008
ε∞ 2.968069 2.985725 2.998624 0.016915 -0.001475 -0.002909
Cl1 0.00237 -0.00662 0.00252
Cl2 -0.01970 0.02503 -0.02101
Cl3 0.00011 0.00167 -0.00043
Cl4 -0.00377 -0.00421 0.00221
Cl5 0.00013 -0.00564 0.00518
Cl6 -0.02297 -0.00028 0.01083
Cl7 0.02308 0.00492 -0.00265
Cl8 0.01820 -0.02596 0.00393
Cl9 -0.00278 -0.00199 -0.00085
Cl10 -0.00034 0.00234 -0.00144
Cl11 -0.01336 0.00313 -0.00455
Cl12 0.00216 -0.00226 0.00625
Cl13 0.02396 -0.00394 0.00198
Cl14 -0.00148 0.00460 -0.00299
Cl15 -0.00220 0.00664 -0.00425
Cl16 -0.01873 -0.02449 0.02037
Cl17 0.00133 -0.00129 0.00015
Cl18 0.00221 0.00191 -0.00647
Cl19 0.00400 0.00708 -0.00358
Cl20 0.00025 -0.00243 0.00074
Cl21 -0.01479 -0.00457 0.00357
Cl22 0.01841 0.02616 -0.00311
Cl23 -0.00032 0.00205 0.00065
Cl24 -0.02235 0.00002 -0.01221
Mn1 -0.00642 -0.00772 0.00547
Mn2 -0.00804 0.00636 -0.00413
Co1 0.02771 -0.00127 -0.00052
Sr1 -0.00249 -0.00029 0.00096
Sr2 0.00148 0.00281 -0.00305
Sr3 0.00270 -0.00129 -0.00354
Sr4 0.00489 0.00133 -0.00424
Sr5 0.00402 -0.00045 0.00462
Sr6 0.00206 0.00227 0.00287
Eu1 0.00115 -0.00451 0.00495
Eu2 0.00251 0.00027 0.00090
Eu3 -0.00301 0.00060 0.00086

strain yy +1%
stress 0.2470 0.7046 0.2894 -0.0158 -0.0005 0.0004
ε∞ 2.937026 2.950361 2.963714 0.013693 -0.001419 -0.002700
Cl1 0.01876 0.00479 0.00194
Cl2 -0.00225 -0.01529 0.01136
Cl3 0.02347 -0.00189 -0.00130
Cl4 -0.02378 0.00674 -0.00130
Cl5 0.00291 0.02092 -0.01829
Cl6 -0.01420 -0.00697 -0.00796
Cl7 0.00279 -0.00347 0.01092
Cl8 -0.04020 0.03675 0.02002
Cl9 0.02716 0.00188 -0.00008
Cl10 -0.02430 -0.00330 0.00006
Cl11 0.01737 -0.03898 0.01653
Cl12 -0.02632 0.00285 0.00330
Cl13 0.00293 0.00338 -0.01108
Cl14 -0.02416 -0.00714 0.00038
Cl15 0.00082 -0.02006 0.01928
Cl16 -0.00119 0.01568 -0.01202
Cl17 0.02280 0.00276 -0.00065
Cl18 -0.02590 -0.00224 -0.00279
Cl19 0.01900 -0.00517 -0.00208
Cl20 -0.02371 0.00421 -0.00187
Cl21 0.01637 0.03736 -0.01747
Cl22 -0.04033 -0.03643 -0.01934
Cl23 0.02695 -0.00158 -0.00022
Cl24 -0.01489 0.00617 0.00745
Mn1 -0.01081 -0.02803 -0.01240
Mn2 -0.01206 0.02643 0.01392
Co1 0.06800 -0.00101 -0.00037
Sr1 -0.01000 0.00099 0.00212
Sr2 0.01517 -0.00391 -0.00357
Sr3 0.01177 0.01514 -0.00006
Sr4 -0.00258 -0.00464 -0.00069
Sr5 -0.00315 0.00612 0.00117
Sr6 0.01106 -0.01388 -0.00013
Eu1 0.01636 0.00335 0.00532
Eu2 0.00766 -0.00026 0.00072
Eu3 -0.01157 -0.00127 -0.00082

strain yy -1%
stress -0.2727 -0.7651 -0.3061 0.0077 -0.0004 0.0012
ε∞ 2.973729 2.983765 2.994907 0.019723 -0.001576 -0.002962
Cl1 -0.02084 -0.00434 -0.00437
Cl2 0.00143 0.01581 -0.01144
Cl3 -0.02602 0.00234 -0.00021
Cl4 0.02665 -0.00667 -0.00092
Cl5 -0.00252 -0.01981 0.01804
Cl6 0.02002 0.00674 0.00667
Cl7 -0.00526 0.00286 -0.01198
Cl8 0.04769 -0.03989 -0.02061
Cl9 -0.03013 -0.00191 -0.00118
Cl10 0.02706 0.00292 0.00043
Cl11 -0.01924 0.04056 -0.01871
Cl12 0.03029 -0.00272 -0.00519
Cl13 -0.00537 -0.00161 0.01127
Cl14 0.02689 0.00785 0.00028
Cl15 -0.00467 0.02070 -0.01721
Cl16 0.00245 -0.01543 0.01107
Cl17 -0.02562 -0.00168 -0.00029
Cl18 0.02993 0.00157 0.00442
Cl19 -0.01950 0.00481 0.00367
Cl20 0.02642 -0.00304 -0.00087
Cl21 -0.02048 -0.04195 0.01815
Cl22 0.04797 0.04023 0.02158
Cl23 -0.02976 0.00164 0.00042
Cl24 0.01958 -0.00649 -0.00815
Mn1 0.01302 0.03069 0.01278
Mn2 0.01122 -0.03170 -0.01116
Co1 -0.07331 -0.00154 -0.00063
Sr1 0.01192 -0.00118 0.00113
Sr2 -0.01746 0.00403 0.00260
Sr3 -0.01571 -0.01437 -0.00052
Sr4 0.00251 0.00544 -0.00012
Sr5 0.00227 -0.00416 0.00033
Sr6 -0.01607 0.01452 0.00002
Eu1 -0.01944 -0.00543 -0.00085
Eu2 -0.00943 -0.00015 0.00107
Eu3 0.01347 0.00137 0.00043

strain zz +1%
stress 0.2521 0.2868 0.7234 0.0289 -0.0004 0.0009
ε∞ 2.936555 2.951590 2.963440 0.019335 -0.001399 -0.002757
Cl1 -0.01852 0.00453 -0.01217
Cl2 0.05089 -0.02351 0.04462
Cl3 -0.02444 -0.00033 0.00019
Cl4 0.01864 0.00136 -0.00839
Cl5 -0.00143 0.00675 0.01547
Cl6 0.02453 0.00438 -0.01770
Cl7 -0.02238 0.00664 0.00447
Cl8 0.00615 0.00247 0.01401
Cl9 -0.02149 0.00082 0.00009
Cl10 0.02501 -0.00330 0.00155
Cl11 -0.01723 -0.01463 0.00302
Cl12 0.02617 0.00641 -0.01096
Cl13 -0.02258 -0.00629 -0.00362
Cl14 0.01957 -0.00102 0.00737
Cl15 -0.00350 -0.00591 -0.01503
Cl16 0.05201 0.02375 -0.04490
Cl17 -0.02418 0.00069 -0.00434
Cl18 0.02512 -0.00606 0.01237
Cl19 -0.01933 -0.00416 0.01362
Cl20 0.02563 0.00333 -0.00501
Cl21 -0.01822 0.01309 -0.00373
Cl22 0.00627 -0.00224 -0.01312
Cl23 -0.02042 -0.00058 -0.00052
Cl24 0.02323 -0.00430 0.01769
Mn1 0.00906 -0.00313 0.00617
Mn2 0.00745 0.00175 -0.00402
Co1 -0.07785 -0.00122 -0.00064
Sr1 0.01630 0.00057 0.00289
Sr2 -0.01859 0.00239 -0.00307
Sr3 -0.00760 -0.00870 -0.01676
Sr4 0.00303 -0.00135 -0.00327
Sr5 0.00268 0.00237 0.00415
Sr6 -0.00799 0.00931 0.01665
Eu1 -0.02016 -0.00400 0.00481
Eu2 -0.01352 0.00025 0.00042
Eu3 0.01762 -0.00010 -0.00233

strain zz -1%
stress -0.2802 -0.3086 -0.7745 -0.0266 -0.0005 0.0007
ε∞ 2.974238 2.982470 2.995274 0.014034 -0.001603 -0.002899
Cl1 0.02180 -0.00472 0.01055
Cl2 -0.05776 0.02575 -0.04698
Cl3 0.02831 0.00084 -0.00172
Cl4 -0.02168 -0.00132 0.00649
Cl5 0.00425 -0.00515 -0.01669
Cl6 -0.02435 -0.00503 0.01828
Cl7 0.02439 -0.00762 -0.00402
Cl8 -0.00431 -0.00568 -0.01299
Cl9 0.02507 -0.00102 -0.00144
Cl10 -0.02876 0.00315 -0.00108
Cl11 0.02137 0.01360 -0.00483
Cl12 -0.02898 -0.00730 0.00990
Cl13 0.02471 0.00843 0.00220
Cl14 -0.02289 0.00169 -0.00703
Cl15 0.00208 0.00606 0.01812
Cl16 -0.05691 -0.02522 0.04619
Cl17 0.02770 0.00035 0.00361
Cl18 -0.02772 0.00644 -0.01167
Cl19 0.02430 0.00442 -0.01295
Cl20 -0.02947 -0.00238 0.00242
Cl21 0.02014 -0.01507 0.00406
Cl22 -0.00439 0.00606 0.01380
Cl23 0.02402 0.00082 0.00080
Cl24 -0.02411 0.00432 -0.02028
Mn1 -0.01019 0.00271 -0.00650
Mn2 -0.01161 -0.00394 0.00741
Co1 0.08600 -0.00122 -0.00039
Sr1 -0.01644 -0.00076 0.00026
Sr2 0.01856 -0.00289 0.00234
Sr3 0.00485 0.01142 0.01901
Sr4 -0.00333 0.00193 0.00258
Sr5 -0.00382 -0.00019 -0.00280
Sr6 0.00415 -0.01060 -0.01956
Eu1 0.01955 0.00255 -0.00053
Eu2 0.01342 -0.00065 0.00136
Eu3 -0.01799 0.00022 0.00203

strain yz +2%
stress -0.0110 -0.0442 0.0430 0.4882 -0.0003 0.0006
ε∞ 2.955425 2.961462 2.985121 0.018406 -0.001508 -0.003057
Cl1 0.03647 0.00570 0.01133
Cl2 -0.06462 0.02228 -0.04017
Cl3 0.03757 -0.00108 -0.00177
Cl4 -0.03526 -0.00231 0.00326
Cl5 0.02911 -0.02552 0.00401
Cl6 -0.04299 0.00079 -0.00952
Cl7 0.01013 0.01081 0.01276
Cl8 -0.03673 0.03182 0.01276
Cl9 0.03735 -0.00041 0.00185
Cl10 -0.04030 -0.00182 -0.00632
Cl11 0.01902 0.03364 -0.02201
Cl12 -0.03626 0.00686 0.01805
Cl13 0.01051 -0.00928 -0.01348
Cl14 -0.03671 0.00252 -0.00427
Cl15 0.02724 0.02653 -0.00341
Cl16 -0.06384 -0.02211 0.03935
Cl17 0.03695 -0.00001 -0.00019
Cl18 -0.03543 -0.00602 -0.01653
Cl19 0.03823 -0.00485 -0.01156
Cl20 -0.04096 0.00036 0.00480
Cl21 0.01806 -0.03542 0.02111
Cl22 -0.03683 -0.03165 -0.01204
Cl23 0.03663 0.00023 -0.00162
Cl24 -0.04358 -0.00018 0.00854
Mn1 -0.01063 -0.00881 -0.03373
Mn2 -0.01226 0.00736 0.03527
Co1 0.16209 -0.00102 -0.00040
Sr1 -0.01915 0.00001 0.00243
Sr2 0.02648 -0.00520 0.00375
Sr3 0.00856 0.01089 -0.01075
Sr4 -0.00413 -0.00396 -0.01264
Sr5 -0.00430 0.00458 0.01268
Sr6 0.00789 -0.01030 0.00992
Eu1 0.02778 0.00430 -0.00203
Eu2 0.01484 0.00065 0.00122
Eu3 -0.02098 0.00061 -0.00065

strain yz -2%
stress -0.0103 0.0033 -0.0685 -0.4925 -0.0005 0.0010
ε∞ 2.955342 2.972864 2.973713 0.015043 -0.001432 -0.002575
Cl1 -0.03622 -0.00456 -0.01235
Cl2 0.06122 -0.02450 0.03933
Cl3 -0.03687 0.00104 0.00006
Cl4 0.03534 0.00336 -0.00446
Cl5 -0.02680 0.02954 -0.00532
Cl6 0.04610 -0.00176 0.00624
Cl7 -0.01054 -0.01413 -0.01382
Cl8 0.04333 -0.03758 -0.01239
Cl9 -0.03666 0.00106 -0.00270
Cl10 0.03973 0.00099 0.00650
Cl11 -0.01682 -0.03292 0.01792
Cl12 0.03679 -0.00559 -0.01946
Cl13 -0.01080 0.01379 0.01359
Cl14 0.03652 -0.00286 0.00388
Cl15 -0.02915 -0.02882 0.00654
Cl16 0.06255 0.02509 -0.03953
Cl17 -0.03663 0.00159 -0.00039
Cl18 0.03615 0.00425 0.01760
Cl19 -0.03638 0.00372 0.01161
Cl20 0.04033 0.00130 -0.00704
Cl21 -0.01807 0.03167 -0.01850
Cl22 0.04358 0.03808 0.01329
Cl23 -0.03592 -0.00075 0.00139
Cl24 0.04553 0.00052 -0.00728
Mn1 0.01123 0.00813 0.03163
Mn2 0.00981 -0.00932 -0.03007
Co1 -0.16546 -0.00155 -0.00059
Sr1 0.02073 -0.00027 0.00108
Sr2 -0.02877 0.00485 -0.00468
Sr3 -0.01507 -0.00461 0.00832
Sr4 0.00603 0.00518 0.01167
Sr5 0.00539 -0.00311 -0.01106
Sr6 -0.01548 0.00545 -0.00817
Eu1 -0.03079 -0.00592 0.00645
Eu2 -0.01642 -0.00099 0.00061
Eu3 0.02244 -0.00040 0.00006

strain xz +2%
stress -0.0233 -0.0132 -0.0352 0.0074 0.4176 0.0114
ε∞ 2.954945 2.966883 2.979109 0.016639 -0.007092 -0.002148
Cl1 -0.00486 0.03613 -0.04423
Cl2 0.04505 -0.06762 0.09372
Cl3 0.00333 0.03832 -0.05465
Cl4 -0.01000 -0.03490 0.04363
Cl5 -0.01204 0.03802 -0.02932
Cl6 -0.00175 -0.04488 0.03908
Cl7 -0.00134 0.01628 -0.02928
Cl8 0.00251 -0.03923 0.01595
Cl9 0.00305 0.03562 -0.04523
Cl10 0.00008 -0.03940 0.05172
Cl11 0.01442 0.02937 -0.04282
Cl12 -0.01586 -0.03773 0.05405
Cl13 0.00621 0.01766 -0.02676
Cl14 0.00418 -0.03503 0.04458
Cl15 0.01368 0.03892 -0.03116
Cl16 -0.05371 -0.07107 0.10236
Cl17 0.00101 0.03713 -0.05273
Cl18 0.01156 -0.03596 0.05033
Cl19 0.01336 0.03846 -0.04944
Cl20 -0.00872 -0.03941 0.05264
Cl21 -0.00925 0.02627 -0.03769
Cl22 -0.00253 -0.03243 0.01429
Cl23 0.00185 0.03523 -0.04342
Cl24 -0.00168 -0.04710 0.03936
Mn1 0.00024 -0.06059 0.04851
Mn2 -0.00454 -0.06111 0.04829
Co1 0.00665 0.17178 -0.13714
Sr1 0.00063 -0.02498 0.03753
Sr2 -0.00277 0.03154 -0.04083
Sr3 0.01003 0.04879 -0.03692
Sr4 0.00968 -0.02156 0.01759
Sr5 -0.01377 -0.02019 0.01891
Sr6 -0.00849 0.04730 -0.04235
Eu1 0.00565 0.03207 -0.03918
Eu2 0.00010 0.02027 -0.02803
Eu3 -0.00199 -0.02599 0.03863

strain xz -2%
stress -0.0228 -0.0128 -0.0354 0.0072 -0.4184 -0.0097
ε∞ 2.955460 2.967024 2.979411 0.016626 0.004154 -0.003513
Cl1 0.01097 -0.03756 0.04495
Cl2 -0.05502 0.07110 -0.10266
Cl3 0.00330 -0.03762 0.05237
Cl4 0.00447 0.03408 -0.04355
Cl5 0.01582 -0.03793 0.03213
Cl6 -0.00278 0.04659 -0.04227
Cl7 0.00610 -0.01645 0.02489
Cl8 -0.00257 0.03260 -0.01339
Cl9 0.00248 -0.03613 0.04491
Cl10 -0.00657 0.03949 -0.05247
Cl11 -0.00861 -0.02764 0.03729
Cl12 0.01099 0.03674 -0.05239
Cl13 -0.00129 -0.01626 0.03014
Cl14 -0.01018 0.03655 -0.04627
Cl15 -0.01415 -0.03726 0.03019
Cl16 0.04580 0.06824 -0.09445
Cl17 0.00521 -0.03659 0.05300
Cl18 -0.01604 0.03661 -0.05232
Cl19 -0.00535 -0.03682 0.04759
Cl20 0.00201 0.03986 -0.05380
Cl21 0.01280 -0.03100 0.04170
Cl22 0.00239 0.03974 -0.01524
Cl23 0.00354 -0.03463 0.04281
Cl24 -0.00375 0.04483 -0.03835
Mn1 -0.00301 0.05984 -0.04671
Mn2 -0.00130 0.05920 -0.04699
Co1 0.00663 -0.17420 0.13612
Sr1 -0.00137 0.02463 -0.03431
Sr2 0.00515 -0.03269 0.04062
Sr3 -0.00837 -0.04670 0.04213
Sr4 -0.01333 0.02166 -0.01819
Sr5 0.00920 0.02286 -0.01769
Sr6 0.00911 -0.04788 0.03642
Eu1 -0.00370 -0.03278 0.04282
Eu2 0.00038 -0.02070 0.02984
Eu3 0.00099 0.02621 -0.03890

strain xy +2%
stress -0.0207 -0.0363 -0.0088 -0.0124 0.0105 0.3912
ε∞ 2.955296 2.967157 2.979186 0.016783 -0.000833 -0.008184
Cl1 0.01484 0.03786 0.03124
Cl2 -0.04036 0.00588 -0.05716
Cl3 -0.00498 0.04921 0.03759
Cl4 0.01349 -0.04911 -0.03469
Cl5 -0.00722 0.00965 0.01955
Cl6 -0.00376 -0.04116 -0.04386
Cl7 -0.02051 0.01816 0.01618
Cl8 0.06809 -0.08656 -0.03332
Cl9 0.00120 0.05835 0.03660
Cl10 -0.00271 -0.05154 -0.03910
Cl11 0.00077 0.03370 0.01207
Cl12 0.01146 -0.06048 -0.03681
Cl13 0.01488 0.01511 0.01582
Cl14 -0.00849 -0.04829 -0.03433
Cl15 0.00458 0.00963 0.02212
Cl16 0.04098 -0.00061 -0.05756
Cl17 0.00026 0.04782 0.03673
Cl18 -0.00451 -0.05808 -0.03348
Cl19 -0.02000 0.03924 0.03462
Cl20 0.00913 -0.05105 -0.04118
Cl21 -0.00413 0.03269 0.01324
Cl22 -0.05809 -0.07743 -0.03274
Cl23 -0.00682 0.05849 0.03694
Cl24 0.01143 -0.04280 -0.04540
Mn1 0.01027 -0.03550 -0.00335
Mn2 -0.00902 -0.03507 -0.00075
Co1 -0.00203 0.10542 0.11060
Sr1 0.00327 -0.02426 -0.01605
Sr2 -0.00827 0.03946 0.02022
Sr3 0.00274 0.05865 0.02811
Sr4 -0.00271 -0.02403 -0.00386
Sr5 0.00637 -0.02467 -0.00247
Sr6 -0.01322 0.05755 0.02781
Eu1 0.00512 0.04107 0.02358
Eu2 -0.00128 0.01955 0.01279
Eu3 -0.00084 -0.02683 -0.01970

strain xy -2%
stress -0.0209 -0.0347 -0.0092 -0.0120 -0.0113 -0.3895
ε∞ 2.955099 2.966789 2.979201 0.016692 -0.002158 0.002530
Cl1 -0.01967 -0.04004 -0.03411
Cl2 0.04006 0.00105 0.05676
Cl3 0.00000 -0.04808 -0.03881
Cl4 -0.00790 0.04764 0.03208
Cl5 0.00679 -0.00862 -0.02108
Cl6 0.01258 0.04240 0.04441
Cl7 0.01551 -0.01443 -0.01546
Cl8 -0.05831 0.07750 0.03339
Cl9 -0.00721 -0.05947 -0.03833
Cl10 0.00797 0.05209 0.03967
Cl11 -0.00286 -0.03391 -0.01382
Cl12 -0.00514 0.05850 0.03456
Cl13 -0.01982 -0.01766 -0.01736
Cl14 0.01402 0.05056 0.03543
Cl15 -0.00925 -0.00891 -0.01878
Cl16 -0.03923 -0.00561 0.05696
Cl17 -0.00548 -0.04721 -0.03792
Cl18 0.01091 0.05937 0.03540
Cl19 0.01674 -0.03704 -0.03258
Cl20 -0.00393 0.05139 0.03833
Cl21 -0.00017 -0.03547 -0.01297
Cl22 0.06784 0.08714 0.03436
Cl23 0.00101 -0.05734 -0.03630
Cl24 -0.00379 0.04098 0.04295
Mn1 -0.00754 0.03401 0.00235
Mn2 0.00871 0.03393 0.00489
Co1 -0.00180 -0.10786 -0.11167
Sr1 -0.00058 0.02405 0.01926
Sr2 0.00449 -0.03866 -0.02074
Sr3 -0.01253 -0.05704 -0.02827
Sr4 0.00664 0.02554 0.00322
Sr5 -0.00327 0.02587 0.00380
Sr6 0.00235 -0.05781 -0.02835
Eu1 -0.00970 -0.04407 -0.01960
Eu2 -0.00100 -0.01986 -0.01101
Eu3 0.00351 0.02707 0.01932
```

For the strain xx, ε∞ xx has the slope (2.942730 − 2.968069)/0.02 = -1.2670. The slope of the inverse is −ε∞⁻¹ (slope) ε∞⁻¹. Here and for the indices, ε∞ is the unstrained one of the permittivity's run, from a mesh of 3×2×1, whose xx, yy, zz, yz, xz and xy are 2.9542, 2.9666, 2.9784, 0.0167, -0.0024, -0.0029. With the light's pairs xx, yy, zz, yz, xz and xy as rows and the strains as columns, and averaged over the symmetry, p with the atoms held is:

```
 0.145   0.210   0.216   0.000   0.002  -0.001
 0.212   0.189   0.176   0.033   0.000  -0.001
 0.217   0.175   0.180  -0.032   0.001   0.000
 0.000   0.032  -0.032  -0.010   0.000   0.000
 0.001  -0.001  -0.001   0.000   0.032  -0.004
-0.001  -0.001   0.000   0.001  -0.004   0.031
```

The strain's forces shift the atoms by the inverse of the force constants times those forces, and the Raman tensors turn the shifts into a further change of ε∞, 4π/V times their product. That adds:

```
 0.007   0.006   0.009  -0.007   0.000   0.000
 0.011  -0.002   0.035  -0.024   0.000   0.000
-0.001   0.020  -0.012   0.014   0.000   0.000
-0.003  -0.021   0.010  -0.010   0.000   0.000
 0.000   0.000   0.000   0.000  -0.029   0.006
 0.000   0.000   0.000   0.000   0.001  -0.032
```

So the whole tensor is:

```
 0.153   0.216   0.225  -0.007   0.001  -0.001
 0.223   0.188   0.211   0.008   0.000  -0.001
 0.216   0.195   0.168  -0.018   0.001   0.000
-0.003   0.011  -0.022  -0.019   0.000   0.000
 0.001   0.000  -0.001   0.000   0.003   0.002
 0.000  -0.001   0.000   0.001  -0.003  -0.001
```

The strain xx was repeated from a mesh of 4×3×2, which returned these values of ε∞ for its two senses:

```
2.947993 2.956134 2.965161 0.017132 0.000145 -0.000362
2.973898 2.993799 3.003811 0.017619 0.000206 -0.000399
```

Its largest entry is p₁₃ = 0.225. The tests of the frequencies move the ions' part by up to 0.0000, and the Raman tensors' error by up to 0.0011. That repeat moves its column by up to 0.0032. In quadrature, and rounded up, that is ±0.004. The cutoff and the size of the strains weren't tested.

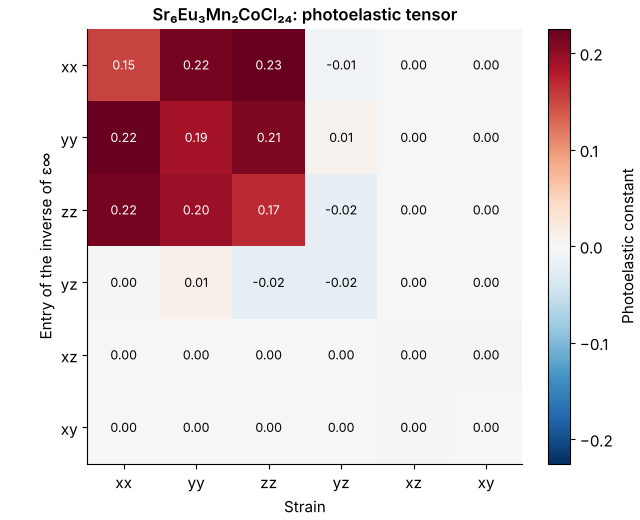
The photoelastic constants of ordering F1-161 (P1), with the atoms free: the change of each entry of the inverse of ε∞ for each strain.

The same stresses and forces give the elastic constants in GPa, with the atoms free:

```
72.4  24.5  24.0   2.1   0.0   0.0
24.5  61.2  33.4  -3.9   0.0  -0.1
24.0  33.4  63.9   9.2   0.0   0.0
 2.1  -3.9   9.2  18.2   0.0   0.0
 0.0   0.0   0.0   0.0  11.1   0.3
 0.0  -0.1   0.0   0.0   0.3  10.3
```

Their inverse gives the strains for a pressure of 1 GPa as -0.8282, -0.7895, -0.8947, 0.3798, -0.0008, -0.0041%. Through p, ε∞ then changes by 0.04375, 0.04559 and 0.04349 along x, y and z, and over 2n that is 0.01273, 0.01324 and 0.01260 in the index for each GPa.

Sound bends light in proportion to n⁶p²/ρv³. The density ρ is 3488 kg/m³, and the speed v of a compression along each axis, taken as √(C/ρ) with that axis's own constant, is 4557, 4188 and 4282 m/s. With the light's polarisation as rows and the sound's direction as columns, the figures in 10⁻¹⁵ s³/kg are:

```
1.82  4.69  4.78
3.93  3.59  4.23
3.74  3.94  2.72
```

That leaves out the coupling to shear waves along an axis of low symmetry.

The error bars are numerical, and rounded up. They leave out the functional's own error, which is usually the larger, and all effects of temperature.

For ordering F1-161 (P1), the program warns that its third-order run isn't converged in its k-points, as a finer mesh didn't fit in the GPU's memory, and that the Raman and second-harmonic tensors of that run may each be off by about 4%. For ordering F1-1 (P1), the program warns that its third-order run isn't converged in its k-points, as a finer mesh didn't fit in the GPU's memory, and that the Raman and second-harmonic tensors of that run may each be off by about 4%. For ordering F1-895 (P1), the program warns that its third-order run isn't converged in its k-points, as a finer mesh didn't fit in the GPU's memory, and that the Raman and second-harmonic tensors of that run may each be off by about 3%.


These are this log's own runs. The modes and the unstrained crystal's tensors are from those of the earlier logs, whose wall times name their builds.

```
Our DFT code, r²SCAN+rVV10+U with spin, the stress and forces of a strained cell: 36 atoms (P1 at rest), 6×5×2 k-points, 500 eV, 88 s (median of 12 runs) on one NVIDIA H100 GPU
Our DFT code, HSE06 with spin, ε∞ of a strained cell: 36 atoms (P1 at rest), 3×2×1 k-points, 429 eV, 22 s (median of 12 runs) on one NVIDIA H100 GPU
Our DFT code, HSE06 with spin, ε∞ of a strained cell, from a finer mesh: 36 atoms (P1 at rest), 4×3×2 k-points, 429 eV, 45 s (median of 2 runs) on one NVIDIA H100 GPU
```

## Thermoelectric transport

The bands are VASP's, in r²SCAN, with a Hubbard U where the polymorph has one.

### Thermoelectric transport in Sr6Eu3Mn2CoCl24 (F1)

The values are means over the orderings F1-895 (13%), F1-161 (64%) and F1-1 (22%), by the shares that they stand for at 300 K. The other 1% of the polymorph is left out, and may differ. Each is treated as a perfect crystal, so the scattering by disorder among them is left out. The bands, and any rates of scattering, are those of the calculation of the carriers.

### Ordering F1-895

#### From the bands alone

The Seebeck coefficient S is the mean entropy that a carrier takes with it, over its charge. It depends on how the time between collisions changes with energy, and not on its size, so with few carriers, all of one kind, the bands nearly settle it. Rigid bands are filled to each doping. Two simple models show how much it hangs on the scattering: one time for all carriers, and a rate in proportion to the density of states, as sound waves give. σ/τ is the conductivity for each second of that one time. A mean S is tr(σS)/tr σ, in which each direction counts by its conductivity, so off-diagonal terms can put it outside the three entries shown. The second model's rate can turn the sign of S, which is that model's doing and no prediction. Where heat excites about as many carriers as the doping gives, electrons and holes cancel in S, which then hangs on the gap and on the ratio of their times.

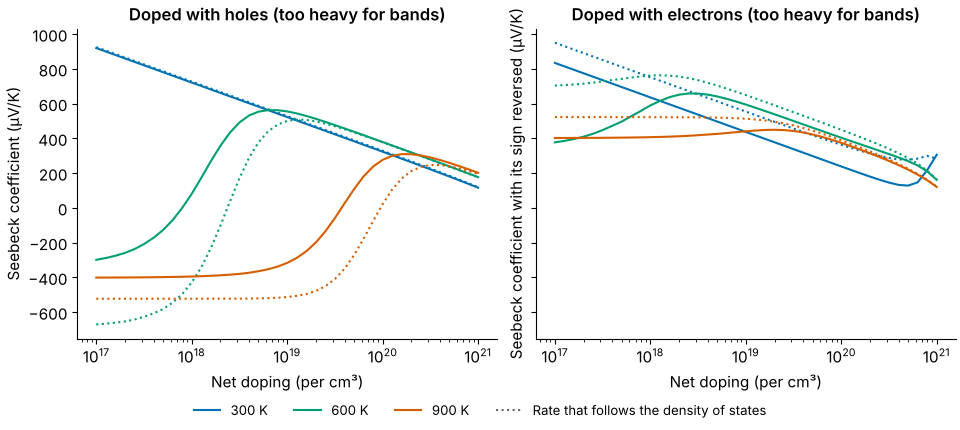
The Seebeck coefficient of ordering F1-895 of Sr6Eu3Mn2CoCl24 (F1) from its bands alone, for grains side by side. Solid lines give every carrier the same time between collisions, and dotted ones a rate of scattering in proportion to the density of states. Where the carriers are too heavy for bands, the values are only formal.

With holes, which are too heavy for band transport, so that these are formal values, BoltzTraP2's sums give the following, with S in μV/K:

| T (K) | Net doping per cm³ | Fermi level into the band (eV) | S xx | S yy | S zz | Mean S | Mean S in the second model | σ/τ (S/(m s)) |
| --- | --- | --- | --- | --- | --- | --- | --- | --- |
| 300 | 10¹⁷ | −0.261 | +928 | +900 | +895 | +920 | +925 | 2.16×10¹² |
| 300 | 3×10¹⁷ | −0.232 | +833 | +805 | +800 | +825 | +831 | 6.47×10¹² |
| 300 | 10¹⁸ | −0.201 | +729 | +701 | +696 | +721 | +727 | 2.16×10¹³ |
| 300 | 3×10¹⁸ | −0.173 | +634 | +607 | +602 | +627 | +632 | 6.46×10¹³ |
| 300 | 10¹⁹ | −0.142 | +531 | +503 | +498 | +523 | +528 | 2.15×10¹⁴ |
| 300 | 3×10¹⁹ | −0.113 | +436 | +408 | +403 | +428 | +433 | 6.41×10¹⁴ |
| 300 | 10²⁰ | −0.082 | +331 | +304 | +298 | +323 | +329 | 2.09×10¹⁵ |
| 300 | 3×10²⁰ | −0.052 | +234 | +208 | +201 | +227 | +231 | 5.89×10¹⁵ |
| 300 | 10²¹ | −0.017 | +122 | +101 | +88 | +116 | +119 | 1.56×10¹⁶ |
| 600 | 10¹⁷ | −0.454 | −311 | −279 | +209 | −299 | −671 | 1.74×10¹³ |
| 600 | 3×10¹⁷ | −0.448 | −224 | −207 | +281 | −215 | −630 | 1.68×10¹³ |
| 600 | 10¹⁸ | −0.426 | +81 | +61 | +467 | +81 | −428 | 1.66×10¹³ |
| 600 | 3×10¹⁸ | −0.384 | +483 | +460 | +597 | +479 | +140 | 2.50×10¹³ |
| 600 | 10¹⁹ | −0.324 | +557 | +549 | +552 | +555 | +500 | 7.03×10¹³ |
| 600 | 3×10¹⁹ | −0.268 | +483 | +477 | +463 | +481 | +473 | 2.06×10¹⁴ |
| 600 | 10²⁰ | −0.205 | +381 | +376 | +360 | +379 | +377 | 6.78×10¹⁴ |
| 600 | 3×10²⁰ | −0.147 | +286 | +281 | +264 | +284 | +282 | 1.96×10¹⁵ |
| 600 | 10²¹ | −0.082 | +179 | +176 | +156 | +177 | +175 | 5.77×10¹⁵ |
| 900 | 10¹⁷ | −0.490 | −420 | −321 | +97 | −401 | −523 | 3.91×10¹⁴ |
| 900 | 3×10¹⁷ | −0.489 | −419 | −319 | +100 | −400 | −523 | 3.89×10¹⁴ |
| 900 | 10¹⁸ | −0.487 | −414 | −314 | +110 | −395 | −522 | 3.82×10¹⁴ |
| 900 | 3×10¹⁸ | −0.481 | −401 | −298 | +136 | −381 | −522 | 3.64×10¹⁴ |
| 900 | 10¹⁹ | −0.463 | −339 | −226 | +222 | −316 | −513 | 3.14×10¹⁴ |
| 900 | 3×10¹⁹ | −0.418 | −102 | +13 | +353 | −76 | −420 | 2.66×10¹⁴ |
| 900 | 10²⁰ | −0.336 | +268 | +305 | +370 | +277 | +22 | 4.18×10¹⁴ |
| 900 | 3×10²⁰ | −0.251 | +293 | +298 | +291 | +293 | +245 | 1.08×10¹⁵ |
| 900 | 10²¹ | −0.154 | +202 | +204 | +186 | +202 | +196 | 3.25×10¹⁵ |

With four different tenths of the k-points left out of the fit, the mean S at 300 K and 10¹⁹ holes per cm³ is +522.7, +522.7, +522.7 and +522.7.

With electrons, which are too heavy for band transport, so that these are formal values, BoltzTraP2's sums give the following, with S in μV/K:

| T (K) | Net doping per cm³ | Fermi level into the band (eV) | S xx | S yy | S zz | Mean S | Mean S in the second model | σ/τ (S/(m s)) |
| --- | --- | --- | --- | --- | --- | --- | --- | --- |
| 300 | 10¹⁷ | −0.235 | −874 | −802 | −799 | −834 | −950 | 1.21×10¹² |
| 300 | 3×10¹⁷ | −0.206 | −780 | −707 | −704 | −740 | −856 | 3.64×10¹² |
| 300 | 10¹⁸ | −0.175 | −676 | −603 | −600 | −636 | −752 | 1.21×10¹³ |
| 300 | 3×10¹⁸ | −0.147 | −582 | −508 | −505 | −541 | −658 | 3.63×10¹³ |
| 300 | 10¹⁹ | −0.115 | −478 | −404 | −401 | −437 | −554 | 1.20×10¹⁴ |
| 300 | 3×10¹⁹ | −0.087 | −385 | −308 | −305 | −343 | −461 | 3.54×10¹⁴ |
| 300 | 10²⁰ | −0.054 | −286 | −199 | −195 | −239 | −363 | 1.11×10¹⁵ |
| 300 | 3×10²⁰ | −0.019 | −214 | −90 | −80 | −149 | −290 | 2.73×10¹⁵ |
| 300 | 10²¹ | +0.074 | −323 | −198 | +218 | −306 | −284 | 1.27×10¹⁶ |
| 600 | 10¹⁷ | −0.368 | −393 | −344 | +129 | −377 | −704 | 1.83×10¹³ |
| 600 | 3×10¹⁷ | −0.361 | −462 | −398 | +50 | −443 | −726 | 1.96×10¹³ |
| 600 | 10¹⁸ | −0.339 | −620 | −512 | −186 | −590 | −762 | 2.60×10¹³ |
| 600 | 3×10¹⁸ | −0.297 | −698 | −553 | −406 | −659 | −738 | 5.35×10¹³ |
| 600 | 10¹⁹ | −0.237 | −636 | −481 | −394 | −595 | −649 | 1.66×10¹⁴ |
| 600 | 3×10¹⁹ | −0.180 | −546 | −391 | −308 | −505 | −555 | 4.96×10¹⁴ |
| 600 | 10²⁰ | −0.114 | −442 | −290 | −200 | −404 | −449 | 1.69×10¹⁵ |
| 600 | 3×10²⁰ | −0.046 | −343 | −207 | −88 | −314 | −345 | 5.52×10¹⁵ |
| 600 | 10²¹ | +0.078 | −165 | −143 | +93 | −162 | −162 | 3.88×10¹⁶ |
| 900 | 10¹⁷ | −0.338 | −422 | −322 | +94 | −402 | −523 | 3.93×10¹⁴ |
| 900 | 3×10¹⁷ | −0.338 | −423 | −324 | +92 | −403 | −522 | 3.95×10¹⁴ |
| 900 | 10¹⁸ | −0.336 | −426 | −328 | +83 | −407 | −522 | 4.03×10¹⁴ |
| 900 | 3×10¹⁸ | −0.330 | −436 | −341 | +56 | −418 | −521 | 4.25×10¹⁴ |
| 900 | 10¹⁹ | −0.311 | −457 | −370 | −31 | −441 | −513 | 5.19×10¹⁴ |
| 900 | 3×10¹⁹ | −0.266 | −458 | −383 | −171 | −444 | −477 | 8.85×10¹⁴ |
| 900 | 10²⁰ | −0.180 | −386 | −321 | −192 | −374 | −389 | 2.55×10¹⁵ |
| 900 | 3×10²⁰ | −0.083 | −284 | −233 | −103 | −275 | −284 | 8.18×10¹⁵ |
| 900 | 10²¹ | +0.069 | −122 | −114 | +37 | −121 | −123 | 3.76×10¹⁶ |

With four different tenths of the k-points left out of the fit, the mean S at 300 K and 10¹⁹ electrons per cm³ is −437.4, −437.5, −437.5 and −437.4.

### Ordering F1-161

#### From the bands alone

The Seebeck coefficient S is the mean entropy that a carrier takes with it, over its charge. It depends on how the time between collisions changes with energy, and not on its size, so with few carriers, all of one kind, the bands nearly settle it. Rigid bands are filled to each doping. Two simple models show how much it hangs on the scattering: one time for all carriers, and a rate in proportion to the density of states, as sound waves give. σ/τ is the conductivity for each second of that one time. A mean S is tr(σS)/tr σ, in which each direction counts by its conductivity, so off-diagonal terms can put it outside the three entries shown. The second model's rate can turn the sign of S, which is that model's doing and no prediction. Where heat excites about as many carriers as the doping gives, electrons and holes cancel in S, which then hangs on the gap and on the ratio of their times.

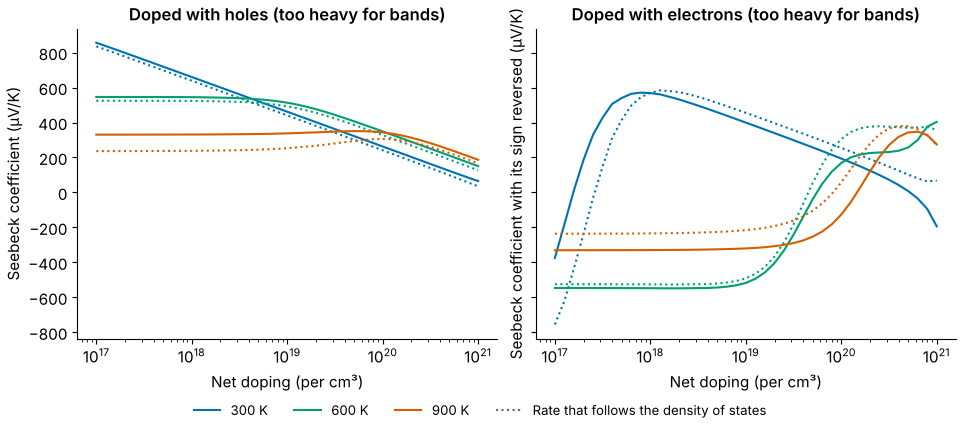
The Seebeck coefficient of ordering F1-161 of Sr6Eu3Mn2CoCl24 (F1) from its bands alone, for grains side by side. Solid lines give every carrier the same time between collisions, and dotted ones a rate of scattering in proportion to the density of states. Where the carriers are too heavy for bands, the values are only formal.

With holes, which are too heavy for band transport, so that these are formal values, BoltzTraP2's sums give the following, with S in μV/K:

| T (K) | Net doping per cm³ | Fermi level into the band (eV) | S xx | S yy | S zz | Mean S | Mean S in the second model | σ/τ (S/(m s)) |
| --- | --- | --- | --- | --- | --- | --- | --- | --- |
| 300 | 10¹⁷ | −0.233 | +857 | +855 | +774 | +856 | +836 | 2.09×10¹³ |
| 300 | 3×10¹⁷ | −0.205 | +764 | +763 | +820 | +764 | +743 | 6.16×10¹³ |
| 300 | 10¹⁸ | −0.174 | +661 | +659 | +734 | +660 | +639 | 2.05×10¹⁴ |
| 300 | 3×10¹⁸ | −0.146 | +566 | +565 | +641 | +566 | +544 | 6.14×10¹⁴ |
| 300 | 10¹⁹ | −0.115 | +462 | +461 | +538 | +462 | +441 | 2.04×10¹⁵ |
| 300 | 3×10¹⁹ | −0.086 | +367 | +366 | +443 | +367 | +346 | 6.01×10¹⁵ |
| 300 | 10²⁰ | −0.054 | +263 | +263 | +340 | +263 | +241 | 1.90×10¹⁶ |
| 300 | 3×10²⁰ | −0.024 | +167 | +169 | +247 | +168 | +144 | 4.94×10¹⁶ |
| 300 | 10²¹ | +0.013 | +61 | +75 | +146 | +65 | +35 | 1.03×10¹⁷ |
| 600 | 10¹⁷ | −0.313 | +545 | +553 | −244 | +546 | +525 | 3.64×10¹⁴ |
| 600 | 3×10¹⁷ | −0.312 | +545 | +552 | −241 | +546 | +524 | 3.69×10¹⁴ |
| 600 | 10¹⁸ | −0.310 | +544 | +551 | −227 | +545 | +524 | 3.87×10¹⁴ |
| 600 | 3×10¹⁸ | −0.302 | +538 | +546 | −188 | +540 | +518 | 4.45×10¹⁴ |
| 600 | 10¹⁹ | −0.278 | +511 | +520 | −8 | +513 | +493 | 6.95×10¹⁴ |
| 600 | 3×10¹⁹ | −0.234 | +445 | +454 | +310 | +448 | +427 | 1.61×10¹⁵ |
| 600 | 10²⁰ | −0.174 | +346 | +356 | +382 | +349 | +328 | 5.01×10¹⁵ |
| 600 | 3×10²⁰ | −0.116 | +251 | +262 | +308 | +255 | +233 | 1.41×10¹⁶ |
| 600 | 10²¹ | −0.051 | +146 | +159 | +207 | +150 | +127 | 3.89×10¹⁶ |
| 900 | 10¹⁷ | −0.350 | +303 | +389 | −131 | +331 | +237 | 1.56×10¹⁵ |
| 900 | 3×10¹⁷ | −0.350 | +304 | +390 | −131 | +331 | +237 | 1.56×10¹⁵ |
| 900 | 10¹⁸ | −0.350 | +305 | +390 | −130 | +331 | +238 | 1.57×10¹⁵ |
| 900 | 3×10¹⁸ | −0.348 | +307 | +390 | −128 | +333 | +242 | 1.59×10¹⁵ |
| 900 | 10¹⁹ | −0.343 | +314 | +390 | −121 | +338 | +253 | 1.67×10¹⁵ |
| 900 | 3×10¹⁹ | −0.330 | +329 | +387 | −93 | +348 | +279 | 1.93×10¹⁵ |
| 900 | 10²⁰ | −0.289 | +334 | +362 | +31 | +344 | +306 | 3.11×10¹⁵ |
| 900 | 3×10²⁰ | −0.218 | +281 | +294 | +219 | +286 | +264 | 7.24×10¹⁵ |
| 900 | 10²¹ | −0.123 | +183 | +194 | +217 | +187 | +167 | 2.07×10¹⁶ |

With four different tenths of the k-points left out of the fit, the mean S at 300 K and 10¹⁹ holes per cm³ is +461.8, +461.8, +461.7 and +461.7.

With electrons, which are too heavy for band transport, so that these are formal values, BoltzTraP2's sums give the following, with S in μV/K:

| T (K) | Net doping per cm³ | Fermi level into the band (eV) | S xx | S yy | S zz | Mean S | Mean S in the second model | σ/τ (S/(m s)) |
| --- | --- | --- | --- | --- | --- | --- | --- | --- |
| 300 | 10¹⁷ | −0.237 | +480 | +264 | −784 | +375 | +755 | 7.05×10¹¹ |
| 300 | 3×10¹⁷ | −0.209 | −347 | −460 | −703 | −409 | −110 | 9.79×10¹¹ |
| 300 | 10¹⁸ | −0.178 | −561 | −574 | −601 | −568 | −569 | 2.82×10¹² |
| 300 | 3×10¹⁸ | −0.150 | −500 | −501 | −506 | −501 | −551 | 8.32×10¹² |
| 300 | 10¹⁹ | −0.118 | −400 | −399 | −402 | −400 | −456 | 2.75×10¹³ |
| 300 | 3×10¹⁹ | −0.089 | −304 | −303 | −305 | −304 | −361 | 8.08×10¹³ |
| 300 | 10²⁰ | −0.057 | −194 | −193 | −195 | −194 | −255 | 2.50×10¹⁴ |
| 300 | 3×10²⁰ | −0.022 | −80 | −78 | −81 | −79 | −153 | 5.93×10¹⁴ |
| 300 | 10²¹ | +0.075 | +161 | +232 | +243 | +194 | −68 | 1.57×10¹⁴ |
| 600 | 10¹⁷ | −0.258 | +545 | +553 | −248 | +547 | +525 | 3.59×10¹⁴ |
| 600 | 3×10¹⁷ | −0.258 | +546 | +553 | −251 | +547 | +525 | 3.54×10¹⁴ |
| 600 | 10¹⁸ | −0.255 | +547 | +554 | −261 | +548 | +526 | 3.38×10¹⁴ |
| 600 | 3×10¹⁸ | −0.247 | +547 | +554 | −286 | +547 | +525 | 2.95×10¹⁴ |
| 600 | 10¹⁹ | −0.223 | +520 | +524 | −320 | +518 | +492 | 1.99×10¹⁴ |
| 600 | 3×10¹⁹ | −0.178 | +269 | +281 | −290 | +263 | +208 | 1.25×10¹⁴ |
| 600 | 10²⁰ | −0.115 | −206 | −100 | −195 | −169 | −306 | 1.75×10¹⁴ |
| 600 | 3×10²⁰ | −0.046 | −300 | −116 | −82 | −231 | −377 | 4.06×10¹⁴ |
| 600 | 10²¹ | +0.129 | −411 | −350 | +107 | −404 | −358 | 3.16×10¹⁵ |
| 900 | 10¹⁷ | −0.222 | +303 | +389 | −132 | +330 | +236 | 1.55×10¹⁵ |
| 900 | 3×10¹⁷ | −0.222 | +303 | +389 | −132 | +330 | +236 | 1.55×10¹⁵ |
| 900 | 10¹⁸ | −0.221 | +302 | +389 | −132 | +330 | +234 | 1.54×10¹⁵ |
| 900 | 3×10¹⁸ | −0.220 | +299 | +389 | −134 | +327 | +230 | 1.52×10¹⁵ |
| 900 | 10¹⁹ | −0.215 | +289 | +388 | −140 | +320 | +215 | 1.45×10¹⁵ |
| 900 | 3×10¹⁹ | −0.201 | +253 | +380 | −152 | +292 | +166 | 1.28×10¹⁵ |
| 900 | 10²⁰ | −0.156 | +60 | +300 | −153 | +126 | −58 | 9.75×10¹⁴ |
| 900 | 3×10²⁰ | −0.070 | −312 | −33 | −87 | −257 | −360 | 1.22×10¹⁵ |
| 900 | 10²¹ | +0.133 | −277 | −263 | −6 | −275 | −272 | 1.07×10¹⁶ |

With four different tenths of the k-points left out of the fit, the mean S at 300 K and 10¹⁹ electrons per cm³ is −399.7, −399.7, −399.7 and −399.7.

### Ordering F1-1

#### From the bands alone

The Seebeck coefficient S is the mean entropy that a carrier takes with it, over its charge. It depends on how the time between collisions changes with energy, and not on its size, so with few carriers, all of one kind, the bands nearly settle it. Rigid bands are filled to each doping. Two simple models show how much it hangs on the scattering: one time for all carriers, and a rate in proportion to the density of states, as sound waves give. σ/τ is the conductivity for each second of that one time. A mean S is tr(σS)/tr σ, in which each direction counts by its conductivity, so off-diagonal terms can put it outside the three entries shown. The second model's rate can turn the sign of S, which is that model's doing and no prediction. Where heat excites about as many carriers as the doping gives, electrons and holes cancel in S, which then hangs on the gap and on the ratio of their times.

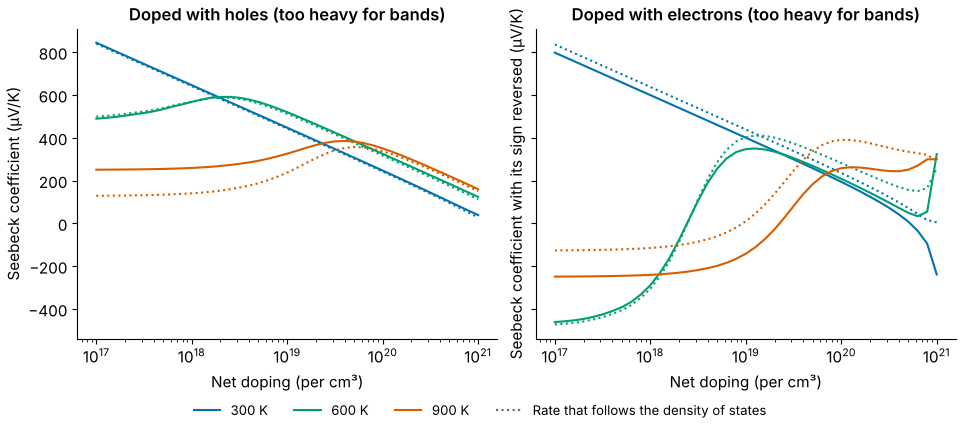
The Seebeck coefficient of ordering F1-1 of Sr6Eu3Mn2CoCl24 (F1) from its bands alone, for grains side by side. Solid lines give every carrier the same time between collisions, and dotted ones a rate of scattering in proportion to the density of states. Where the carriers are too heavy for bands, the values are only formal.

With holes, which are too heavy for band transport, so that these are formal values, BoltzTraP2's sums give the following, with S in μV/K:

| T (K) | Net doping per cm³ | Fermi level into the band (eV) | S xx | S yy | S zz | Mean S | Mean S in the second model | σ/τ (S/(m s)) |
| --- | --- | --- | --- | --- | --- | --- | --- | --- |
| 300 | 10¹⁷ | −0.238 | +842 | +857 | +890 | +844 | +840 | 8.86×10¹² |
| 300 | 3×10¹⁷ | −0.210 | +747 | +762 | +795 | +749 | +745 | 2.66×10¹³ |
| 300 | 10¹⁸ | −0.178 | +643 | +658 | +691 | +646 | +641 | 8.85×10¹³ |
| 300 | 3×10¹⁸ | −0.150 | +549 | +564 | +597 | +551 | +546 | 2.65×10¹⁴ |
| 300 | 10¹⁹ | −0.119 | +445 | +460 | +493 | +447 | +442 | 8.79×10¹⁴ |
| 300 | 3×10¹⁹ | −0.090 | +350 | +365 | +399 | +352 | +347 | 2.59×10¹⁵ |
| 300 | 10²⁰ | −0.058 | +244 | +262 | +296 | +247 | +242 | 8.17×10¹⁵ |
| 300 | 3×10²⁰ | −0.028 | +145 | +170 | +206 | +148 | +143 | 2.08×10¹⁶ |
| 300 | 10²¹ | +0.011 | +30 | +84 | +123 | +39 | +28 | 3.92×10¹⁶ |
| 600 | 10¹⁷ | −0.403 | +507 | +439 | −406 | +489 | +498 | 3.13×10¹³ |
| 600 | 3×10¹⁷ | −0.398 | +529 | +473 | −381 | +514 | +521 | 3.33×10¹³ |
| 600 | 10¹⁸ | −0.382 | +574 | +550 | −266 | +568 | +569 | 4.25×10¹³ |
| 600 | 3×10¹⁸ | −0.347 | +586 | +601 | +115 | +588 | +583 | 7.92×10¹³ |
| 600 | 10¹⁹ | −0.289 | +514 | +543 | +481 | +519 | +512 | 2.34×10¹⁴ |
| 600 | 3×10¹⁹ | −0.233 | +423 | +454 | +470 | +428 | +420 | 6.89×10¹⁴ |
| 600 | 10²⁰ | −0.170 | +319 | +351 | +377 | +325 | +316 | 2.23×10¹⁵ |
| 600 | 3×10²⁰ | −0.112 | +224 | +257 | +284 | +229 | +221 | 6.22×10¹⁵ |
| 600 | 10²¹ | −0.045 | +116 | +155 | +182 | +124 | +113 | 1.62×10¹⁶ |
| 900 | 10¹⁷ | −0.437 | +255 | +250 | −251 | +251 | +129 | 2.46×10¹⁴ |
| 900 | 3×10¹⁷ | −0.436 | +257 | +252 | −250 | +253 | +131 | 2.47×10¹⁴ |
| 900 | 10¹⁸ | −0.435 | +263 | +258 | −247 | +259 | +140 | 2.50×10¹⁴ |
| 900 | 3×10¹⁸ | −0.430 | +281 | +277 | −239 | +277 | +165 | 2.57×10¹⁴ |
| 900 | 10¹⁹ | −0.413 | +327 | +330 | −202 | +326 | +237 | 2.93×10¹⁴ |
| 900 | 3×10¹⁹ | −0.372 | +379 | +395 | −45 | +382 | +338 | 4.40×10¹⁴ |
| 900 | 10²⁰ | −0.292 | +345 | +371 | +262 | +350 | +337 | 1.13×10¹⁵ |
| 900 | 3×10²⁰ | −0.207 | +259 | +287 | +292 | +265 | +256 | 3.15×10¹⁵ |
| 900 | 10²¹ | −0.109 | +154 | +183 | +204 | +160 | +150 | 8.92×10¹⁵ |

With four different tenths of the k-points left out of the fit, the mean S at 300 K and 10¹⁹ holes per cm³ is +447.0, +447.0, +447.0 and +446.9.

With electrons, which are too heavy for band transport, so that these are formal values, BoltzTraP2's sums give the following, with S in μV/K:

| T (K) | Net doping per cm³ | Fermi level into the band (eV) | S xx | S yy | S zz | Mean S | Mean S in the second model | σ/τ (S/(m s)) |
| --- | --- | --- | --- | --- | --- | --- | --- | --- |
| 300 | 10¹⁷ | −0.236 | −799 | −796 | −801 | −798 | −836 | 1.01×10¹² |
| 300 | 3×10¹⁷ | −0.208 | −704 | −701 | −706 | −703 | −741 | 3.03×10¹² |
| 300 | 10¹⁸ | −0.177 | −600 | −598 | −603 | −599 | −637 | 1.01×10¹³ |
| 300 | 3×10¹⁸ | −0.148 | −505 | −503 | −508 | −504 | −543 | 3.03×10¹³ |
| 300 | 10¹⁹ | −0.117 | −401 | −398 | −403 | −400 | −438 | 1.00×10¹⁴ |
| 300 | 3×10¹⁹ | −0.088 | −305 | −302 | −307 | −304 | −343 | 2.95×10¹⁴ |
| 300 | 10²⁰ | −0.055 | −195 | −192 | −197 | −194 | −235 | 9.12×10¹⁴ |
| 300 | 3×10²⁰ | −0.020 | −80 | −77 | −82 | −79 | −129 | 2.16×10¹⁵ |
| 300 | 10²¹ | +0.076 | +237 | +241 | +238 | +239 | −5 | 5.71×10¹⁴ |
| 600 | 10¹⁷ | −0.351 | +483 | +403 | −427 | +461 | +472 | 2.95×10¹³ |
| 600 | 3×10¹⁷ | −0.346 | +454 | +362 | −443 | +428 | +441 | 2.79×10¹³ |
| 600 | 10¹⁸ | −0.330 | +328 | +203 | −478 | +289 | +306 | 2.44×10¹³ |
| 600 | 3×10¹⁸ | −0.294 | −38 | −156 | −476 | −85 | −89 | 2.51×10¹³ |
| 600 | 10¹⁹ | −0.237 | −338 | −357 | −399 | −347 | −403 | 5.38×10¹³ |
| 600 | 3×10¹⁹ | −0.179 | −311 | −306 | −306 | −309 | −377 | 1.50×10¹⁴ |
| 600 | 10²⁰ | −0.114 | −212 | −203 | −197 | −208 | −282 | 4.64×10¹⁴ |
| 600 | 3×10²⁰ | −0.045 | −108 | −95 | −82 | −102 | −191 | 1.11×10¹⁵ |
| 600 | 10²¹ | +0.136 | −344 | −249 | +170 | −323 | −257 | 1.50×10¹⁵ |
| 900 | 10¹⁷ | −0.321 | +254 | +248 | −251 | +249 | +126 | 2.45×10¹⁴ |
| 900 | 3×10¹⁷ | −0.321 | +252 | +246 | −252 | +247 | +124 | 2.45×10¹⁴ |
| 900 | 10¹⁸ | −0.319 | +246 | +239 | −254 | +241 | +115 | 2.42×10¹⁴ |
| 900 | 3×10¹⁸ | −0.314 | +226 | +218 | −260 | +220 | +88 | 2.36×10¹⁴ |
| 900 | 10¹⁹ | −0.298 | +149 | +139 | −273 | +142 | −10 | 2.22×10¹⁴ |
| 900 | 3×10¹⁹ | −0.255 | −63 | −60 | −268 | −68 | −234 | 2.29×10¹⁴ |
| 900 | 10²⁰ | −0.171 | −273 | −225 | −195 | −258 | −390 | 4.34×10¹⁴ |
| 900 | 3×10²⁰ | −0.070 | −269 | −197 | −88 | −245 | −356 | 1.10×10¹⁵ |
| 900 | 10²¹ | +0.149 | −304 | −273 | +40 | −300 | −293 | 6.48×10¹⁵ |

With four different tenths of the k-points left out of the fit, the mean S at 300 K and 10¹⁹ electrons per cm³ is −400.1, −400.0, −400.1 and −400.1.

#### Limits

The error bar on a Seebeck coefficient from the bands alone is its largest change when a tenth of the k-points is left out of the fit. That covers the sampling alone, and not the functional or the model. Spin–orbit coupling is left out of F1-895, F1-161 and F1-1, though heavy elements make up much of a band edge in the run that relaxed the cell, so that side's mass is uncertain. U − J is 3 eV on Mn d, as fixed by matching half of HSE06's gap in polymorph F3; 3 eV on Co d, as fixed by matching half of HSE06's gap in polymorph F3; 4.1 eV on Eu f, as fixed by matching HSE06's gap in polymorph F3. The moments were started parallel, though in the cell of this polymorph's magnetic study opposed moments lie lower, and the cell ended with 34.0 μB. That state is kept at every temperature. That parts the two spins' edges by over 1.2 eV for holes and over 1.2 eV for electrons. Once heat disorders the moments both spins would count alike, which can double a band's effective density of states and add up to (k/e) ln 2 to the size of its Seebeck coefficient. Spin–orbit coupling is left out, though it's strong in the open f shell of Eu. So the moments are of spin alone, and wherever f states carry the current these values may be off by far more than their error bars. Any open shell's filling is the one in which the run settled, and wasn't compared with others. No power factor is given. Moments that heat has disordered would scatter the carriers and change their bands, which this calculation leaves out. The holes are so heavy that they may hop, and the Seebeck coefficient of a band then doesn't apply. The electrons are so heavy that they may hop, and the Seebeck coefficient of a band then doesn't apply. The bands are taken as rigid, and as they are at 0 K. Whether the crystal can be doped so far, or survives these temperatures, isn't decided here.

## Molecular dynamics of Sr6Eu3Mn2CoCl24, polymorph F1

Classical molecular dynamics in a learned interatomic potential, by velocity Verlet with stochastic rescaling of the velocities and of the cell, which sample the constant-temperature, constant-pressure ensemble. It asks whether the structure survives heat, where it melts, and how its atoms move. The nuclei are classical, which overstates the heat capacity and the expansion of light or stiffly bound atoms near room temperature, and understates their motion. The potential has no explicit electrons or spins. The runs last tens of picoseconds in small boxes, so surviving them shows that nothing happens quickly, and says nothing of slow decomposition.

Polymorph F1 has several orderings. Those run were F1-161 (64%) and F1-1 (22%), with the shares that they stand for at 300 K, by which the averages are weighted. No run is long enough for the orderings to come to equilibrium, so each keeps the one that it began with unless atoms are seen to move.

### Ordering F1-161

#### The box

Relaxed again in the learned potential, the cell has 36 atoms, with a = 6.855, b = 8.477 and c = 18.144 Å, α = 82.7°, β = 79.1° and γ = 66.2°. Its volume is 26.262 Å³ per atom, 0.2% more than in r²SCAN+rVV10. This is the smallest cell with its shortest edges, and all directions below refer to it.

| Atom | Element | x | y | z |
| --- | --- | --- | --- | --- |
| 1 | Cl | 0.2753 | 0.9758 | 0.9914 |
| 2 | Cl | 0.4714 | 0.8673 | 0.8091 |
| 3 | Cl | 0.2619 | 0.7594 | 0.2504 |
| 4 | Cl | 0.4476 | 0.5690 | 0.0785 |
| 5 | Cl | 0.5235 | 0.5776 | 0.6828 |
| 6 | Cl | 0.7194 | 0.5471 | 0.5031 |
| 7 | Cl | 0.5667 | 0.4402 | 0.8955 |
| 8 | Cl | 0.6715 | 0.1763 | 0.7669 |
| 9 | Cl | 0.9312 | 0.3332 | 0.3405 |
| 10 | Cl | 0.0986 | 0.1707 | 0.1640 |
| 11 | Cl | 0.9560 | 0.1631 | 0.5873 |
| 12 | Cl | 0.0877 | 0.9160 | 0.4281 |
| 13 | Cl | 0.2337 | 0.4801 | 0.5197 |
| 14 | Cl | 0.4267 | 0.3508 | 0.3376 |
| 15 | Cl | 0.1161 | 0.3425 | 0.7326 |
| 16 | Cl | 0.4804 | 0.0528 | 0.6064 |
| 17 | Cl | 0.6030 | 0.1601 | 0.1663 |
| 18 | Cl | 0.7638 | 0.0037 | 0.9875 |
| 19 | Cl | 0.5755 | 0.9443 | 0.4239 |
| 20 | Cl | 0.7650 | 0.7486 | 0.2529 |
| 21 | Cl | 0.0376 | 0.7577 | 0.8279 |
| 22 | Cl | 0.9467 | 0.7442 | 0.6483 |
| 23 | Cl | 0.9360 | 0.5861 | 0.0758 |
| 24 | Cl | 0.1018 | 0.3739 | 0.9121 |
| 25 | Mn | 0.3290 | 0.4696 | 0.7959 |
| 26 | Mn | 0.9262 | 0.4510 | 0.6199 |
| 27 | Co | 0.6574 | 0.9599 | 0.7079 |
| 28 | Sr | 0.0217 | 0.8708 | 0.1202 |
| 29 | Sr | 0.3541 | 0.2853 | 0.0351 |
| 30 | Sr | 0.0197 | 0.1017 | 0.8571 |
| 31 | Sr | 0.6971 | 0.7000 | 0.9433 |
| 32 | Sr | 0.6724 | 0.2202 | 0.4726 |
| 33 | Sr | 0.3107 | 0.8186 | 0.5587 |
| 34 | Eu | 0.0074 | 0.6345 | 0.3806 |
| 35 | Eu | 0.6829 | 0.4598 | 0.2080 |
| 36 | Eu | 0.3451 | 0.0488 | 0.2956 |

It was repeated 3×2×1 times, which gives 216 atoms and a box 15.5 Å wide at its narrowest. The time step was 3 fs, set by the lightest atom.

#### Heating until it flows

Three independent runs began at 100 K and were heated at 20 K/ps at zero pressure, with the cell free to change size and shape. The first run's table has every element. Each row is a mean over 2 ps. An element's order is the projection of its 20 strongest Bragg amplitudes on those of the crystal at rest, Re Σ F(hkl) F₀(hkl)* / Σ |F₀(hkl)|². Vibration lowers it gently, and melting takes it to 0. Its move is the mean squared shift, in Å², of its atoms' mean positions since two rows before. The order counts as lost from where its mean over the atoms stays under 0.25, which sliding layers or turning groups can bring about too. The box flows from where every element's move stays over 1.5 Å².

| T (K) | Enthalpy (meV/atom) | V (Å³/atom) | Cl order | Mn order | Co order | Sr order | Eu order | Mean order | Cl move | Mn move | Co move | Sr move | Eu move |
| --- | --- | --- | --- | --- | --- | --- | --- | --- | --- | --- | --- | --- | --- |
| 120 | 0.0 | 26.424 | 0.98 | 0.99 | 1.00 | 0.98 | 0.99 | 0.98 | 0.00 | 0.00 | 0.00 | 0.00 | 0.00 |
| 160 | 10.2 | 26.516 | 0.97 | 0.99 | 1.00 | 0.98 | 0.99 | 0.98 | 0.00 | 0.00 | 0.00 | 0.00 | 0.00 |
| 199 | 17.8 | 26.517 | 0.96 | 0.99 | 1.00 | 0.98 | 0.99 | 0.97 | 0.00 | 0.00 | 0.00 | 0.00 | 0.00 |
| 239 | 30.0 | 26.675 | 0.96 | 0.99 | 0.99 | 0.97 | 0.99 | 0.97 | 0.00 | 0.00 | 0.00 | 0.00 | 0.00 |
| 279 | 43.7 | 26.830 | 0.94 | 0.98 | 0.99 | 0.96 | 0.99 | 0.95 | 0.00 | 0.00 | 0.00 | 0.00 | 0.00 |
| 319 | 53.1 | 26.803 | 0.93 | 0.98 | 0.99 | 0.96 | 0.98 | 0.95 | 0.00 | 0.00 | 0.01 | 0.00 | 0.00 |
| 358 | 66.0 | 27.085 | 0.92 | 0.97 | 0.99 | 0.95 | 0.98 | 0.93 | 0.00 | 0.00 | 0.00 | 0.00 | 0.00 |
| 398 | 78.8 | 26.876 | 0.91 | 0.97 | 0.98 | 0.94 | 0.98 | 0.93 | 0.00 | 0.00 | 0.00 | 0.00 | 0.00 |
| 438 | 81.6 | 26.993 | 0.90 | 0.97 | 0.99 | 0.94 | 0.97 | 0.92 | 0.00 | 0.00 | 0.00 | 0.00 | 0.00 |
| 478 | 93.6 | 27.145 | 0.90 | 0.97 | 0.99 | 0.94 | 0.97 | 0.92 | 0.01 | 0.01 | 0.00 | 0.00 | 0.00 |
| 518 | 112.0 | 27.273 | 0.88 | 0.96 | 0.98 | 0.92 | 0.97 | 0.90 | 0.01 | 0.01 | 0.00 | 0.01 | 0.00 |
| 557 | 124.4 | 27.388 | 0.86 | 0.95 | 0.98 | 0.92 | 0.96 | 0.88 | 0.01 | 0.01 | 0.01 | 0.00 | 0.00 |
| 597 | 124.4 | 27.293 | 0.86 | 0.96 | 0.98 | 0.92 | 0.96 | 0.89 | 0.01 | 0.01 | 0.01 | 0.01 | 0.01 |
| 637 | 138.6 | 27.275 | 0.85 | 0.96 | 0.98 | 0.91 | 0.96 | 0.88 | 0.01 | 0.01 | 0.00 | 0.01 | 0.00 |
| 677 | 156.2 | 27.512 | 0.82 | 0.94 | 0.97 | 0.90 | 0.95 | 0.85 | 0.02 | 0.03 | 0.01 | 0.01 | 0.00 |
| 716 | 168.1 | 27.908 | 0.79 | 0.94 | 0.97 | 0.89 | 0.94 | 0.83 | 0.02 | 0.01 | 0.01 | 0.01 | 0.01 |
| 756 | 179.8 | 27.941 | 0.78 | 0.91 | 0.97 | 0.88 | 0.94 | 0.82 | 0.02 | 0.04 | 0.02 | 0.01 | 0.01 |
| 796 | 196.8 | 28.150 | 0.77 | 0.90 | 0.97 | 0.86 | 0.94 | 0.81 | 0.04 | 0.04 | 0.02 | 0.01 | 0.01 |
| 836 | 195.2 | 28.064 | 0.73 | 0.84 | 0.95 | 0.85 | 0.93 | 0.78 | 0.11 | 0.13 | 0.10 | 0.05 | 0.03 |
| 876 | 214.9 | 28.193 | 0.65 | 0.80 | 0.94 | 0.82 | 0.92 | 0.72 | 0.33 | 0.22 | 0.09 | 0.05 | 0.04 |
| 915 | 246.8 | 28.844 | 0.56 | 0.77 | 0.91 | 0.75 | 0.91 | 0.64 | 0.71 | 0.62 | 0.49 | 0.11 | 0.06 |
| 955 | 261.2 | 28.699 | 0.50 | 0.74 | 0.83 | 0.72 | 0.89 | 0.59 | 1.00 | 0.37 | 0.46 | 0.16 | 0.07 |
| 995 | 289.9 | 29.411 | 0.42 | 0.74 | 0.63 | 0.63 | 0.87 | 0.52 | 1.23 | 0.55 | 2.28 | 0.18 | 0.08 |
| 1035 | 312.0 | 29.907 | 0.33 | 0.53 | 0.46 | 0.60 | 0.81 | 0.43 | 2.40 | 1.67 | 4.28 | 0.50 | 0.21 |
| 1074 | 318.8 | 29.789 | 0.31 | 0.49 | 0.55 | 0.61 | 0.83 | 0.42 | 2.92 | 2.36 | 5.44 | 0.31 | 0.23 |
| 1114 | 330.2 | 29.861 | 0.33 | 0.35 | 0.56 | 0.58 | 0.78 | 0.42 | 2.89 | 2.33 | 3.28 | 0.47 | 0.26 |
| 1154 | 363.8 | 30.230 | 0.23 | 0.31 | 0.64 | 0.46 | 0.73 | 0.33 | 3.34 | 2.03 | 4.03 | 0.71 | 0.38 |
| 1194 | 370.7 | 30.081 | 0.23 | 0.31 | 0.65 | 0.47 | 0.72 | 0.33 | 4.54 | 3.74 | 1.74 | 1.12 | 0.63 |
| 1234 | 386.3 | 30.183 | 0.21 | 0.34 | 0.47 | 0.42 | 0.64 | 0.30 | 5.53 | 3.68 | 3.53 | 1.52 | 0.81 |
| 1273 | 403.5 | 30.658 | 0.10 | 0.28 | 0.36 | 0.27 | 0.50 | 0.18 | 6.57 | 5.66 | 3.10 | 3.33 | 1.59 |
| 1313 | 425.8 | 31.137 | 0.01 | 0.14 | 0.33 | 0.09 | 0.21 | 0.06 | 7.66 | 8.39 | 5.87 | 5.09 | 3.19 |
| 1353 | 442.5 | 31.759 | -0.01 | 0.11 | 0.19 | 0.02 | 0.07 | 0.02 | 9.17 | 8.58 | 8.83 | 6.84 | 4.52 |
| 1393 | 452.7 | 32.361 | -0.01 | 0.06 | 0.15 | 0.02 | 0.04 | 0.01 | 10.19 | 8.10 | 7.26 | 7.17 | 4.46 |
| 1433 | 477.1 | 33.591 | -0.01 | 0.05 | 0.08 | 0.00 | 0.03 | 0.00 | 9.34 | 8.04 | 5.95 | 5.23 | 6.51 |
| 1472 | 487.9 | 33.663 | 0.01 | 0.07 | 0.11 | -0.02 | 0.05 | 0.01 | 12.48 | 9.64 | 4.64 | 8.00 | 7.15 |
| 1512 | 513.6 | 34.231 | 0.00 | 0.04 | 0.04 | -0.03 | 0.01 | 0.00 | 13.54 | 9.89 | 2.56 | 9.81 | 8.23 |

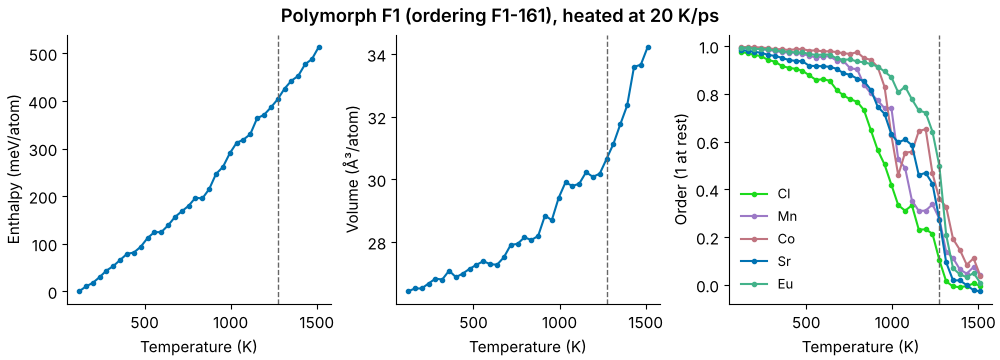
The enthalpy (from the first point), volume and each element's order as polymorph F1 (ordering F1-161) is heated at 20 K/ps in the learned potential. The dashed line, at 1273 K, is where the order's mean over the atoms falls under 0.25 for good.

Heated at 20 K/ps, the crystal lost its order at about 1273 K and flowed from there. A perfect crystal with no surface superheats at this rate, so it would melt below where it flowed.

Another run, with the order's mean over the atoms, and the least move among the elements:

| T (K) | Enthalpy (meV/atom) | V (Å³/atom) | Mean order | Move |
| --- | --- | --- | --- | --- |
| 120 | 0.0 | 26.464 | 0.98 | 0.00 |
| 160 | 9.1 | 26.551 | 0.98 | 0.00 |
| 199 | 19.7 | 26.584 | 0.97 | 0.00 |
| 239 | 30.1 | 26.667 | 0.96 | 0.00 |
| 279 | 41.3 | 26.794 | 0.96 | 0.00 |
| 319 | 52.1 | 26.845 | 0.95 | 0.00 |
| 358 | 65.5 | 26.871 | 0.94 | 0.00 |
| 398 | 75.8 | 27.021 | 0.93 | 0.00 |
| 438 | 83.8 | 27.046 | 0.92 | 0.00 |
| 478 | 98.2 | 27.236 | 0.91 | 0.00 |
| 518 | 108.3 | 27.311 | 0.90 | 0.00 |
| 557 | 116.4 | 27.267 | 0.89 | 0.00 |
| 597 | 127.3 | 27.578 | 0.89 | 0.01 |
| 637 | 140.6 | 27.568 | 0.87 | 0.01 |
| 677 | 153.1 | 27.592 | 0.86 | 0.01 |
| 716 | 163.1 | 27.811 | 0.83 | 0.01 |
| 756 | 178.5 | 27.623 | 0.84 | 0.01 |
| 796 | 188.1 | 27.647 | 0.83 | 0.01 |
| 836 | 198.8 | 28.193 | 0.80 | 0.01 |
| 876 | 218.9 | 28.337 | 0.79 | 0.01 |
| 915 | 229.4 | 28.502 | 0.76 | 0.02 |
| 955 | 239.1 | 28.380 | 0.75 | 0.02 |
| 995 | 254.7 | 28.492 | 0.67 | 0.04 |
| 1035 | 274.1 | 29.229 | 0.60 | 0.07 |
| 1074 | 305.3 | 29.318 | 0.59 | 0.10 |
| 1114 | 315.0 | 29.570 | 0.48 | 0.15 |
| 1154 | 316.8 | 29.418 | 0.39 | 0.23 |
| 1194 | 360.9 | 29.526 | 0.31 | 0.40 |
| 1234 | 386.5 | 30.605 | 0.25 | 0.86 |
| 1273 | 398.2 | 30.972 | 0.20 | 1.36 |
| 1313 | 424.8 | 31.930 | 0.07 | 2.93 |
| 1353 | 441.3 | 32.954 | 0.03 | 1.96 |
| 1393 | 466.4 | 33.212 | 0.03 | 3.68 |
| 1433 | 486.1 | 34.446 | 0.00 | 5.52 |
| 1472 | 501.0 | 34.248 | 0.01 | 6.42 |
| 1512 | 505.4 | 34.008 | -0.01 | 5.74 |

Another run, with the order's mean over the atoms, and the least move among the elements:

| T (K) | Enthalpy (meV/atom) | V (Å³/atom) | Mean order | Move |
| --- | --- | --- | --- | --- |
| 120 | 0.0 | 26.414 | 0.99 | 0.00 |
| 160 | 10.0 | 26.566 | 0.98 | 0.00 |
| 199 | 22.8 | 26.624 | 0.97 | 0.00 |
| 239 | 31.9 | 26.577 | 0.96 | 0.00 |
| 279 | 42.0 | 26.764 | 0.95 | 0.00 |
| 319 | 53.0 | 26.807 | 0.95 | 0.00 |
| 358 | 65.7 | 26.990 | 0.94 | 0.00 |
| 398 | 80.0 | 27.003 | 0.93 | 0.00 |
| 438 | 83.6 | 27.033 | 0.93 | 0.00 |
| 478 | 94.1 | 26.963 | 0.91 | 0.00 |
| 518 | 113.8 | 27.312 | 0.89 | 0.00 |
| 557 | 117.7 | 27.493 | 0.90 | 0.00 |
| 597 | 134.4 | 27.344 | 0.87 | 0.00 |
| 637 | 142.2 | 27.547 | 0.86 | 0.01 |
| 677 | 157.2 | 27.722 | 0.86 | 0.01 |
| 716 | 164.1 | 27.782 | 0.81 | 0.01 |
| 756 | 179.1 | 28.165 | 0.78 | 0.03 |
| 796 | 202.8 | 28.237 | 0.71 | 0.03 |
| 836 | 217.8 | 28.088 | 0.70 | 0.06 |
| 876 | 222.7 | 28.436 | 0.77 | 0.05 |
| 915 | 238.1 | 28.930 | 0.67 | 0.07 |
| 955 | 262.4 | 28.867 | 0.58 | 0.07 |
| 995 | 266.3 | 28.937 | 0.59 | 0.07 |
| 1035 | 295.9 | 29.554 | 0.51 | 0.19 |
| 1074 | 289.8 | 29.042 | 0.51 | 0.22 |
| 1114 | 315.3 | 29.171 | 0.50 | 0.19 |
| 1154 | 322.4 | 29.703 | 0.41 | 0.30 |
| 1194 | 350.2 | 29.561 | 0.44 | 0.24 |
| 1234 | 371.4 | 29.941 | 0.35 | 0.32 |
| 1273 | 402.0 | 30.581 | 0.24 | 0.60 |
| 1313 | 406.5 | 30.794 | 0.18 | 0.89 |
| 1353 | 426.3 | 32.100 | 0.16 | 1.76 |
| 1393 | 461.9 | 32.660 | 0.05 | 4.43 |
| 1433 | 487.7 | 32.839 | 0.01 | 5.33 |
| 1472 | 475.7 | 32.611 | 0.00 | 10.44 |
| 1512 | 489.6 | 32.886 | 0.02 | 8.76 |
| 1552 | 514.1 | 32.953 | 0.01 | 6.85 |

Read in the same way, the runs give:

| Run | Order lost (K) | Flows (K) |
| --- | --- | --- |
| 1 | 1273 | 1273 |
| 2 | 1273 | 1313 |
| 3 | 1273 | 1353 |

Over 3 independent heating runs the order was lost at 1273 ± 20 K. That error is the runs' scatter, and leaves out the potential's own. It is the standard error of the mean, or half the step between rows if that is larger.

#### The crystal beside its own melt

A second copy of the box was melted, and cooled to 960 K. That melt and the crystal were each followed there for 8 ps at zero pressure. The enthalpy is from the crystal at rest. Errors are from five blocks, and are doubled, since blocks so short are correlated.

|  | Enthalpy (meV/atom) | V (Å³/atom) |
| --- | --- | --- |
| Crystal | 284.0 ± 5.5 | 28.490 ± 0.234 |
| Melt | 343.7 ± 6.1 | 30.680 ± 0.248 |

So the heat of melting at that temperature is 343.7 − 284.0 = 60 ± 8 meV per atom, and the volume changes by 30.680/28.490 − 1 = 8%. A melt that is thick at that temperature may not have had time to settle, which those errors leave out.

A surface takes away the barrier to melting, so such a melt was stacked on a slab of the crystal 36.2 Å thick, cut across the c axis where that leaves the least dipole. That gave 648 atoms, 56.8 Å long, with two interfaces of 342 Å². Copies settled for 4 ps at each temperature and then ran for 40 ps at zero pressure. Melting takes up heat and freezing gives it out, so the enthalpy shows which side grows. The table has it in meV per atom, from the mean of each run's first three values.

| Time (ps) | 760 K | 850 K | 950 K | 1040 K | 1140 K | 1230 K |
| --- | --- | --- | --- | --- | --- | --- |
| 1 | 4.6 | -3.8 | -2.2 | -5.0 | -2.4 | -6.9 |
| 3 | -2.8 | 2.9 | 2.9 | -1.1 | -3.6 | 2.3 |
| 5 | -1.8 | 0.9 | -0.7 | 6.1 | 6.0 | 4.6 |
| 7 | 2.8 | 0.0 | -6.3 | 2.1 | 0.4 | 1.7 |
| 9 | -2.5 | 2.6 | 6.2 | -2.2 | 16.7 | 1.5 |
| 11 | 3.6 | 14.1 | 10.6 | 0.5 | 13.3 | 5.3 |
| 13 | -1.5 | 10.9 | 7.5 | -4.1 | 14.7 | 6.7 |
| 15 | -1.3 | 7.6 | 4.6 | 3.8 | 23.3 | 14.7 |
| 17 | 2.2 | 7.3 | 9.6 | 0.7 | 16.0 | 12.0 |
| 19 | -2.0 | 7.8 | 7.4 | 3.4 | 22.3 | 10.5 |
| 21 | -3.9 | 7.8 | 13.9 | 5.0 | 16.6 | 6.8 |
| 23 | -2.8 | 12.3 | 18.9 | 9.0 | 22.6 | 14.7 |
| 25 | -5.7 | 12.2 | 9.0 | 1.6 | 18.4 | 11.4 |
| 27 | -5.8 | 13.2 | 5.9 | 8.2 | 14.7 | 13.5 |
| 29 | 0.9 | 6.2 | 9.1 | 13.4 | 26.7 | 15.3 |
| 31 | 1.7 | 5.9 | -1.5 | 11.7 | 13.7 | 10.5 |
| 33 | -2.9 | 9.7 | -6.9 | 19.3 | 26.8 | 9.6 |
| 35 | -4.7 | 4.2 | 3.9 | 18.6 | 22.7 | 9.9 |
| 37 | -1.2 | 8.9 | 1.1 | 16.0 | 23.5 | 12.3 |
| 39 | -4.6 | 8.0 | 4.7 | 18.3 | 15.4 | 13.1 |

The mean of the last three values, over the heat of melting of 60 meV per atom, is the run's rise, which is about the share of the box that melted between those times. It misses what melted sooner, so it can be small in a hot run whose slab has gone. Its error is from the scatter between successive values, taken 1.6 times since they are correlated. The table also gives the share of each element's atoms in the slab that ended within 1.5 Å of where they began, and the share of the melt's atoms within 0.7 Å of the crystal's lattice, carried on beyond its faces, at the start and at the end. A run melts if its rise is over 6% and over twice its error. If instead no element kept 30% of its places, its slab counts as gone, by melting while it settled, provided that a colder run melted. Otherwise it has only left its places, as sliding would do too. It grows if half the melt ends on the lattice, or if the enthalpy fell by 6% and the share on the lattice rose by 10 points, since a cold melt also gives out heat by relaxing.

| T (K) | Rise (%) | Cl kept (%) | Mn kept (%) | Co kept (%) | Sr kept (%) | Eu kept (%) | Melt on the lattice (%) | Verdict |
| --- | --- | --- | --- | --- | --- | --- | --- | --- |
| 760 | -6 ± 6 | 75 | 79 | 75 | 100 | 100 | 2 to 2 | steady |
| 850 | 12 ± 7 | 44 | 71 | 50 | 93 | 100 | 3 to 4 | steady |
| 950 | 5 ± 10 | 25 | 50 | 33 | 96 | 100 | 2 to 2 | steady |
| 1040 | 29 ± 7 | 2 | 4 | 0 | 28 | 39 | 2 to 3 | melts |
| 1140 | 34 ± 12 | 1 | 4 | 0 | 1 | 3 | 6 to 2 | melts |
| 1230 | 20 ± 6 | 0 | 0 | 0 | 0 | 0 | 2 to 3 | melts |

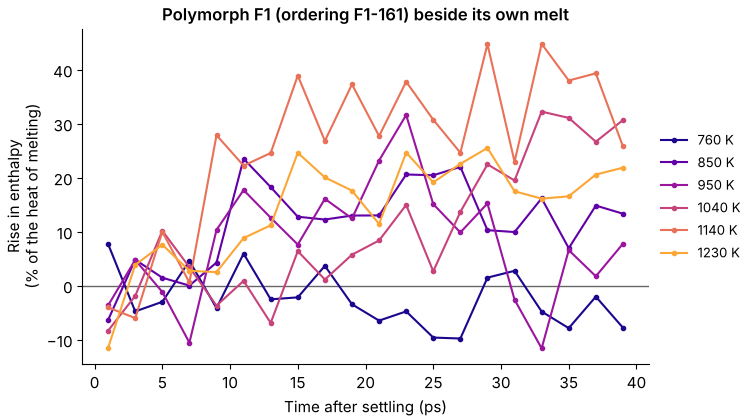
The enthalpy of a box of polymorph F1 (ordering F1-161) and its melt against time, at 6 temperatures, from each run's start and as a share of the heat of melting. A rising line is melting, and a falling one is growth or a relaxing melt. A level line is a slab that neither melts nor grows, or one that has already gone.

Beside its own melt it melted from 1040 K, and at 950 K did not clearly melt in 40 ps. It was never seen to grow, so the melting point may be well below 1040 K, and below runs in which the slab stood. A complex crystal grows far more slowly than it melts, and a slab this thin can melt a little below the bulk. This is melting to a liquid of the same composition, and a real sample may first split into other compounds, which takes longer than any of these runs.

#### Runs at fixed temperatures

Independent runs began from the crystal at rest. Each settled for 10 ps and was measured for 20 ps at zero pressure, and then ran for 20 ps in its mean cell with a weak thermostat, so that the vibrations are undisturbed. The temperatures were chosen from the runs above. The enthalpy is measured from the crystal at rest, and errors are from five blocks.

| T set (K) | T found (K) | Enthalpy (meV/atom) | V (Å³/atom) | a (Å) | b (Å) | c (Å) | α (°) | β (°) | γ (°) |
| --- | --- | --- | --- | --- | --- | --- | --- | --- | --- |
| 300 | 307 | 81.6 ± 1.0 | 26.853 ± 0.021 | 6.906 ± 0.005 | 8.527 ± 0.005 | 18.334 ± 0.030 | 82.81 ± 0.14 | 78.95 ± 0.19 | 66.01 ± 0.13 |
| 450 | 451 | 121.7 ± 1.4 | 27.141 ± 0.036 | 6.932 ± 0.009 | 8.598 ± 0.022 | 18.252 ± 0.036 | 82.74 ± 0.07 | 79.35 ± 0.27 | 66.29 ± 0.22 |
| 625 | 629 | 175.1 ± 1.3 | 27.669 ± 0.032 | 6.943 ± 0.015 | 8.640 ± 0.044 | 18.491 ± 0.040 | 83.01 ± 0.21 | 79.18 ± 0.27 | 66.31 ± 0.23 |
| 800 | 806 | 228.7 ± 2.8 | 28.130 ± 0.064 | 6.982 ± 0.011 | 8.734 ± 0.018 | 18.538 ± 0.046 | 81.76 ± 0.20 | 78.52 ± 0.22 | 66.44 ± 0.20 |
| 950 | 963 | 311.3 ± 2.0 | 29.425 ± 0.105 | 7.137 ± 0.021 | 8.736 ± 0.022 | 19.041 ± 0.069 | 80.86 ± 0.55 | 77.56 ± 0.21 | 66.56 ± 0.55 |

A run that is still changing shows a drift. These are successive tenths of each measured stretch, as the enthalpy in meV per atom and V in Å³ per atom.

| Tenth | 300 K | 450 K | 625 K | 800 K | 950 K |
| --- | --- | --- | --- | --- | --- |
| 1 | 84.9, 26.811 | 126.4, 27.243 | 175.8, 27.605 | 234.1, 27.863 | 306.2, 29.697 |
| 2 | 80.6, 26.964 | 122.6, 27.126 | 175.1, 27.720 | 244.4, 28.319 | 326.0, 29.922 |
| 3 | 79.2, 26.785 | 113.1, 26.975 | 176.5, 27.821 | 223.4, 28.324 | 317.0, 29.553 |
| 4 | 77.7, 26.922 | 121.9, 27.083 | 171.9, 27.603 | 227.8, 28.366 | 306.7, 29.297 |
| 5 | 79.8, 26.769 | 123.8, 27.166 | 183.7, 27.827 | 229.2, 28.146 | 302.5, 29.204 |
| 6 | 83.6, 26.842 | 125.2, 27.016 | 174.3, 27.671 | 220.7, 28.030 | 307.2, 29.280 |
| 7 | 82.6, 26.753 | 121.8, 27.264 | 173.9, 27.745 | 222.5, 28.103 | 318.8, 29.314 |
| 8 | 79.0, 26.858 | 123.0, 27.208 | 177.3, 27.577 | 225.0, 28.236 | 310.3, 29.130 |
| 9 | 85.8, 26.839 | 122.6, 27.220 | 174.3, 27.667 | 233.5, 27.914 | 306.1, 29.338 |
| 10 | 83.3, 26.982 | 116.4, 27.109 | 167.8, 27.455 | 226.8, 27.998 | 312.1, 29.511 |

Straight lines were put through the runs at 300, 450, 625 and 800 K. They take the two coldest runs, and further ones for as long as the framework stands, no element diffuses and the relaxed frame stays within 3 meV per atom of the coldest's (below). A line's slope is Σ (T − T̄) y / Σ (T − T̄)², where T is the temperature found and Σ (T − T̄)² = 140615 K². With y = ln V, the volume's expansion is 13.359/140615 = 95 ± 5 × 10⁻⁶/K. The same for a, b and c gives 21 ± 4, 46 ± 5 and 28 ± 13 × 10⁻⁶/K. With y the enthalpy in meV, the heat capacity is 41561/140615 = 0.2956 meV/K per atom, or 3.43 ± 0.07 k. The errors are from the blocks' errors, or from the points' scatter about the line where that is larger. These are means over that range with classical nuclei, and a classical harmonic crystal has exactly 3 k.

#### Whether it survives

The last frame of each run was relaxed at 0 K, cell and all. A crystal that only vibrated returns to its starting energy, one that gathered defects ends above it, and an end below it is a lower structure or distortion that this box can hold. The framework counts as standing if the order's mean over the atoms is over 0.2 and some element's is over 0.3.

| T (K) | Cl order | Mn order | Co order | Sr order | Eu order | Mean order | Relaxed energy (meV/atom) | Relaxed V (Å³/atom) | Atoms off their sites |
| --- | --- | --- | --- | --- | --- | --- | --- | --- | --- |
| 300 | 0.94 | 0.98 | 0.99 | 0.96 | 0.98 | 0.95 | 0.0 | 26.268 | 0 |
| 450 | 0.91 | 0.97 | 0.99 | 0.94 | 0.98 | 0.92 | 0.0 | 26.259 | 0 |
| 625 | 0.82 | 0.92 | 0.97 | 0.91 | 0.95 | 0.85 | 0.0 | 26.262 | 0 |
| 800 | 0.62 | 0.84 | 0.94 | 0.83 | 0.92 | 0.70 | 0.0 | 26.264 | 0 |
| 950 | 0.25 | 0.22 | 0.04 | 0.47 | 0.79 | 0.32 | 40.0 | 26.725 | 102 Cl, 12 Mn, 6 Co, 16 Sr, 5 Eu |

The framework stood for 50 ps at 300, 450, 625, 800 and 950 K. Relaxed at 0 K, the last frame from 300, 450, 625 and 800 K returned to the starting structure. That from 950 K ended 40.0 meV per atom above the starting structure, with 141 atoms more than 0.7 Å from any starting site of their element. Cl diffused through the standing framework at 950 K, with D = 1.1 × 10⁻⁵ cm²/s at 950 K. Most Mn atoms were at some time over 1 Å from their first site at 800 and 950 K, though no D was resolved. Wide swings, groups that turn or tilt, and a few hops can each do that. Most Co atoms were at some time over 1 Å from their first site at 950 K, though no D was resolved. Wide swings, groups that turn or tilt, and a few hops can each do that. Most Sr atoms were at some time over 1 Å from their first site at 950 K, though no D was resolved. Wide swings, groups that turn or tilt, and a few hops can each do that.

#### Thermal motion

The atoms' paths were followed over the last 40 ps of each run.

The mean squared displacement of Cl, in Å²:

| Time (ps) | 300 K | 450 K | 625 K | 800 K | 950 K |
| --- | --- | --- | --- | --- | --- |
| 0.05 | 0.045 | 0.066 | 0.094 | 0.123 | 0.147 |
| 0.10 | 0.102 | 0.154 | 0.224 | 0.300 | 0.367 |
| 0.15 | 0.117 | 0.183 | 0.285 | 0.395 | 0.512 |
| 0.26 | 0.128 | 0.209 | 0.356 | 0.510 | 0.728 |
| 0.46 | 0.120 | 0.203 | 0.387 | 0.589 | 1.002 |
| 0.77 | 0.101 | 0.178 | 0.375 | 0.609 | 1.282 |
| 1.33 | 0.108 | 0.176 | 0.373 | 0.605 | 1.680 |
| 2.29 | 0.106 | 0.180 | 0.411 | 0.647 | 2.322 |
| 3.98 | 0.105 | 0.184 | 0.436 | 0.661 | 3.435 |
| 6.02 | 0.109 | 0.184 | 0.466 | 0.696 | 4.735 |
| 8.01 | 0.109 | 0.185 | 0.488 | 0.733 | 6.051 |
| 10.00 | 0.108 | 0.182 | 0.492 | 0.757 | 7.336 |
| 11.98 | 0.108 | 0.193 | 0.461 | 0.755 | 8.645 |
| 13.97 | 0.110 | 0.183 | 0.474 | 0.738 | 9.847 |
| 16.01 | 0.106 | 0.182 | 0.444 | 0.765 | 11.271 |

The mean squared displacement of Mn, in Å²:

| Time (ps) | 300 K | 450 K | 625 K | 800 K | 950 K |
| --- | --- | --- | --- | --- | --- |
| 0.05 | 0.030 | 0.046 | 0.063 | 0.080 | 0.095 |
| 0.10 | 0.078 | 0.122 | 0.168 | 0.212 | 0.254 |
| 0.15 | 0.104 | 0.172 | 0.247 | 0.320 | 0.408 |
| 0.26 | 0.113 | 0.203 | 0.322 | 0.440 | 0.636 |
| 0.46 | 0.093 | 0.169 | 0.322 | 0.507 | 0.911 |
| 0.77 | 0.087 | 0.165 | 0.324 | 0.516 | 1.154 |
| 1.33 | 0.091 | 0.157 | 0.323 | 0.512 | 1.534 |
| 2.29 | 0.091 | 0.166 | 0.356 | 0.524 | 2.111 |
| 3.98 | 0.089 | 0.162 | 0.382 | 0.552 | 3.058 |
| 6.02 | 0.097 | 0.164 | 0.384 | 0.575 | 4.153 |
| 8.01 | 0.094 | 0.164 | 0.453 | 0.560 | 5.200 |
| 10.00 | 0.089 | 0.163 | 0.445 | 0.566 | 6.236 |
| 11.98 | 0.094 | 0.169 | 0.455 | 0.574 | 7.334 |
| 13.97 | 0.094 | 0.172 | 0.425 | 0.554 | 7.698 |
| 16.01 | 0.087 | 0.176 | 0.396 | 0.486 | 8.488 |

The mean squared displacement of Co, in Å²:

| Time (ps) | 300 K | 450 K | 625 K | 800 K | 950 K |
| --- | --- | --- | --- | --- | --- |
| 0.05 | 0.025 | 0.038 | 0.053 | 0.070 | 0.084 |
| 0.10 | 0.061 | 0.094 | 0.132 | 0.181 | 0.221 |
| 0.15 | 0.098 | 0.153 | 0.211 | 0.290 | 0.369 |
| 0.26 | 0.129 | 0.210 | 0.283 | 0.407 | 0.596 |
| 0.46 | 0.104 | 0.180 | 0.287 | 0.472 | 0.898 |
| 0.77 | 0.090 | 0.158 | 0.262 | 0.489 | 1.131 |
| 1.33 | 0.090 | 0.150 | 0.264 | 0.528 | 1.504 |
| 2.29 | 0.096 | 0.155 | 0.280 | 0.573 | 2.196 |
| 3.98 | 0.094 | 0.163 | 0.295 | 0.627 | 3.154 |
| 6.02 | 0.095 | 0.155 | 0.291 | 0.711 | 4.600 |
| 8.01 | 0.093 | 0.155 | 0.284 | 0.734 | 5.967 |
| 10.00 | 0.098 | 0.152 | 0.303 | 0.715 | 7.421 |
| 11.98 | 0.101 | 0.177 | 0.304 | 0.793 | 8.883 |
| 13.97 | 0.101 | 0.180 | 0.298 | 0.804 | 10.253 |
| 16.01 | 0.081 | 0.151 | 0.328 | 0.786 | 11.367 |

The mean squared displacement of Sr, in Å²:

| Time (ps) | 300 K | 450 K | 625 K | 800 K | 950 K |
| --- | --- | --- | --- | --- | --- |
| 0.05 | 0.021 | 0.031 | 0.042 | 0.056 | 0.067 |
| 0.10 | 0.062 | 0.092 | 0.128 | 0.169 | 0.204 |
| 0.15 | 0.094 | 0.143 | 0.202 | 0.272 | 0.338 |
| 0.26 | 0.111 | 0.176 | 0.268 | 0.379 | 0.529 |
| 0.46 | 0.086 | 0.142 | 0.253 | 0.395 | 0.702 |
| 0.77 | 0.081 | 0.138 | 0.235 | 0.376 | 0.818 |
| 1.33 | 0.082 | 0.128 | 0.225 | 0.355 | 0.955 |
| 2.29 | 0.083 | 0.134 | 0.231 | 0.370 | 1.136 |
| 3.98 | 0.083 | 0.138 | 0.239 | 0.378 | 1.413 |
| 6.02 | 0.083 | 0.133 | 0.238 | 0.392 | 1.708 |
| 8.01 | 0.084 | 0.138 | 0.238 | 0.388 | 1.901 |
| 10.00 | 0.083 | 0.133 | 0.246 | 0.369 | 2.133 |
| 11.98 | 0.082 | 0.138 | 0.244 | 0.408 | 2.297 |
| 13.97 | 0.083 | 0.136 | 0.228 | 0.386 | 2.461 |
| 16.01 | 0.084 | 0.132 | 0.238 | 0.383 | 2.683 |

The mean squared displacement of Eu, in Å²:

| Time (ps) | 300 K | 450 K | 625 K | 800 K | 950 K |
| --- | --- | --- | --- | --- | --- |
| 0.05 | 0.012 | 0.018 | 0.026 | 0.034 | 0.042 |
| 0.10 | 0.041 | 0.061 | 0.087 | 0.111 | 0.136 |
| 0.15 | 0.073 | 0.109 | 0.156 | 0.202 | 0.247 |
| 0.26 | 0.111 | 0.171 | 0.259 | 0.341 | 0.440 |
| 0.46 | 0.089 | 0.139 | 0.258 | 0.369 | 0.611 |
| 0.77 | 0.072 | 0.117 | 0.202 | 0.299 | 0.645 |
| 1.33 | 0.080 | 0.118 | 0.200 | 0.287 | 0.686 |
| 2.29 | 0.076 | 0.121 | 0.211 | 0.316 | 0.788 |
| 3.98 | 0.074 | 0.120 | 0.216 | 0.308 | 0.832 |
| 6.02 | 0.075 | 0.119 | 0.217 | 0.310 | 0.856 |
| 8.01 | 0.078 | 0.123 | 0.217 | 0.300 | 0.832 |
| 10.00 | 0.080 | 0.126 | 0.218 | 0.301 | 0.859 |
| 11.98 | 0.075 | 0.123 | 0.215 | 0.294 | 0.863 |
| 13.97 | 0.076 | 0.122 | 0.203 | 0.309 | 0.942 |
| 16.01 | 0.082 | 0.120 | 0.211 | 0.280 | 0.872 |

U is the variance of an atom's position along one direction, for the atoms that kept to one site, with their mean position over each picosecond within 1 Å of it, and B = 8π²U is the thermal factor that diffraction would measure. Their errors are from the scatter among copies of one site, and from how far the run was off its temperature, and are doubled, since the copies don't move independently. The counts and the furthest move compare an atom's mean position in the last picosecond with that in the first, so they leave out vibration and fast turning. D is a sixth of the slope of the mean squared displacement, between a tenth and four tenths of the run. It is resolved if it's over three times its error, from resampling the atoms, and ten atoms went beyond 2 Å, or if it's over twice its error and five went beyond 6 Å. The element then diffuses if two went beyond 6 Å, and otherwise D is an upper limit. Short of that, it changes place if any atom went beyond 2 Å, and strays if over a quarter of its atoms didn't keep to one site. Otherwise it vibrates, off its site if half its atoms ended over 0.5 Å from any.

| T (K) | Element | Atoms | Kept one site | Median from a site (Å) | U (Å²) | B (Å²) | Over 2 Å | Over 6 Å | Furthest (Å) | D (cm²/s) | Verdict |
| --- | --- | --- | --- | --- | --- | --- | --- | --- | --- | --- | --- |
| 300 | Cl | 144 | 144 | 0.04 | 0.0179 ± 0.0009 | 1.41 ± 0.07 | 0 | 0 | 0.2 | not resolved | vibrates |
| 300 | Mn | 12 | 12 | 0.04 | 0.0150 ± 0.0010 | 1.19 ± 0.08 | 0 | 0 | 0.1 | not resolved | vibrates |
| 300 | Co | 6 | 6 | 0.03 | 0.0157 ± 0.0010 | 1.24 ± 0.08 | 0 | 0 | 0.1 | not resolved | vibrates |
| 300 | Sr | 36 | 36 | 0.03 | 0.0137 ± 0.0007 | 1.08 ± 0.06 | 0 | 0 | 0.1 | not resolved | vibrates |
| 300 | Eu | 18 | 18 | 0.04 | 0.0126 ± 0.0007 | 0.99 ± 0.06 | 0 | 0 | 0.1 | not resolved | vibrates |
| 450 | Cl | 144 | 144 | 0.07 | 0.0303 ± 0.0004 | 2.40 ± 0.03 | 0 | 0 | 0.5 | not resolved | vibrates |
| 450 | Mn | 12 | 12 | 0.08 | 0.0277 ± 0.0012 | 2.19 ± 0.09 | 0 | 0 | 0.3 | not resolved | vibrates |
| 450 | Co | 6 | 6 | 0.08 | 0.0267 ± 0.0016 | 2.10 ± 0.13 | 0 | 0 | 0.3 | not resolved | vibrates |
| 450 | Sr | 36 | 36 | 0.05 | 0.0224 ± 0.0004 | 1.77 ± 0.04 | 0 | 0 | 0.2 | not resolved | vibrates |
| 450 | Eu | 18 | 18 | 0.05 | 0.0198 ± 0.0009 | 1.56 ± 0.07 | 0 | 0 | 0.2 | not resolved | vibrates |
| 625 | Cl | 144 | 107 | 0.14 | 0.0611 ± 0.0013 | 4.82 ± 0.10 | 0 | 0 | 1.6 | not resolved | strays |
| 625 | Mn | 12 | 10 | 0.13 | 0.0685 ± 0.0055 | 5.41 ± 0.43 | 0 | 0 | 1.1 | not resolved | vibrates |
| 625 | Co | 6 | 6 | 0.19 | 0.0498 ± 0.0019 | 3.93 ± 0.15 | 0 | 0 | 0.6 | not resolved | vibrates |
| 625 | Sr | 36 | 36 | 0.11 | 0.0401 ± 0.0011 | 3.16 ± 0.09 | 0 | 0 | 0.4 | not resolved | vibrates |
| 625 | Eu | 18 | 18 | 0.10 | 0.0359 ± 0.0012 | 2.84 ± 0.10 | 0 | 0 | 0.3 | not resolved | vibrates |
| 800 | Cl | 144 | 99 | 0.32 | 0.0884 ± 0.0026 | 6.98 ± 0.20 | 0 | 0 | 1.4 | not resolved | strays |
| 800 | Mn | 12 | 5 | 0.39 | 0.0679 ± 0.0045 | 5.36 ± 0.35 | 0 | 0 | 0.4 | not resolved | strays |
| 800 | Co | 6 | 3 | 0.31 | none | none | 0 | 0 | 0.8 | not resolved | strays |
| 800 | Sr | 36 | 35 | 0.17 | 0.0625 ± 0.0038 | 4.93 ± 0.30 | 0 | 0 | 0.6 | not resolved | vibrates |
| 800 | Eu | 18 | 18 | 0.16 | 0.0514 ± 0.0028 | 4.06 ± 0.22 | 0 | 0 | 0.3 | not resolved | vibrates |
| 950 | Cl | 144 | 0 | 1.29 | none | none | 121 | 37 | 12.7 | 1.08e-5 ± 9.84e-7 | diffuses |
| 950 | Mn | 12 | 0 | 2.55 | none | none | 9 | 1 | 6.1 | not resolved | changes place |
| 950 | Co | 6 | 0 | 3.44 | none | none | 6 | 2 | 8.8 | not resolved | changes place |
| 950 | Sr | 36 | 8 | 0.68 | 0.1343 ± 0.0050 | 10.61 ± 0.39 | 7 | 1 | 6.3 | not resolved | changes place |
| 950 | Eu | 18 | 13 | 0.57 | 0.1349 ± 0.0093 | 10.65 ± 0.74 | 0 | 0 | 1.1 | not resolved | strays |

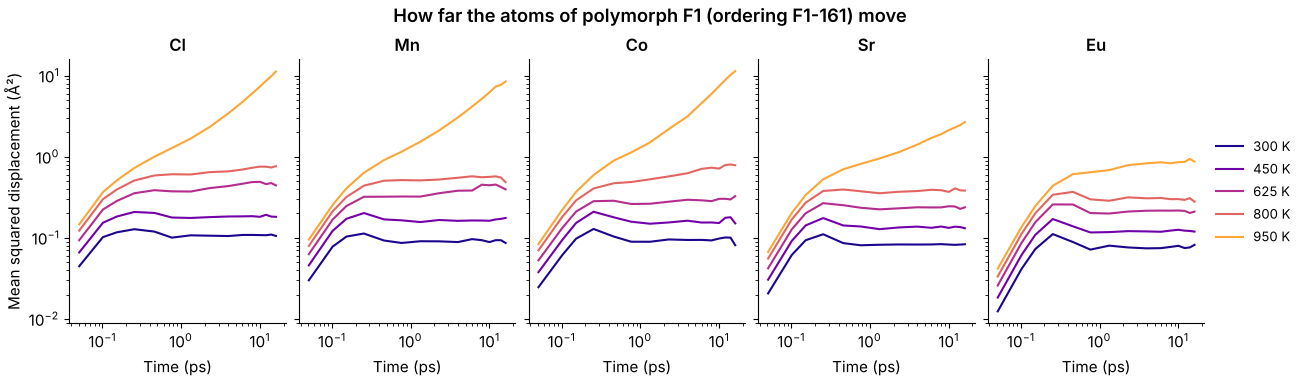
Each element's mean squared displacement against time in polymorph F1 (ordering F1-161), with no defects put in. A level line is bounded motion, such as vibration or a group's turning, and one that keeps rising is hopping, diffusion or the sliding of layers or chains.

#### Radial distributions

g(r) is the density of one element's atoms at a distance r from another's, over their mean density. It was gathered in the mean cell in steps of 0.05 Å, and is printed in steps of 0.1 Å from the first that isn't empty.

At 300 K:

| r (Å) | Cl–Cl | Cl–Mn | Cl–Co | Cl–Sr | Cl–Eu | Mn–Mn | Mn–Co | Mn–Sr | Mn–Eu | Co–Co | Co–Sr | Co–Eu | Sr–Sr | Sr–Eu | Eu–Eu |
| --- | --- | --- | --- | --- | --- | --- | --- | --- | --- | --- | --- | --- | --- | --- | --- |
| 2.15 | 0 | 0.01 | 2.00 | 0 | 0 | 0 | 0 | 0 | 0 | 0 | 0 | 0 | 0 | 0 | 0 |
| 2.25 | 0 | 0.05 | 12.43 | 0 | 0 | 0 | 0 | 0 | 0 | 0 | 0 | 0 | 0 | 0 | 0 |
| 2.35 | 0 | 1.31 | 8.95 | 0 | 0 | 0 | 0 | 0 | 0 | 0 | 0 | 0 | 0 | 0 | 0 |
| 2.45 | 0 | 6.27 | 1.09 | 0 | 0 | 0 | 0 | 0 | 0 | 0 | 0 | 0 | 0 | 0 | 0 |
| 2.55 | 0 | 8.76 | 0 | 0 | 0 | 0 | 0 | 0 | 0 | 0 | 0 | 0 | 0 | 0 | 0 |
| 2.65 | 0 | 6.32 | 0 | 0.05 | 0.05 | 0 | 0 | 0 | 0 | 0 | 0 | 0 | 0 | 0 | 0 |
| 2.75 | 0 | 3.46 | 0 | 1.18 | 1.28 | 0 | 0 | 0 | 0 | 0 | 0 | 0 | 0 | 0 | 0 |
| 2.85 | 0 | 1.39 | 0.01 | 4.76 | 5.16 | 0 | 0 | 0 | 0 | 0 | 0 | 0 | 0 | 0 | 0 |
| 2.95 | 0.01 | 0.51 | 0.05 | 8.17 | 8.50 | 0 | 0 | 0 | 0 | 0 | 0 | 0 | 0 | 0 | 0 |
| 3.05 | 0.09 | 0.26 | 0.15 | 6.67 | 6.70 | 0 | 0 | 0 | 0 | 0 | 0 | 0 | 0 | 0 | 0 |
| 3.15 | 0.48 | 0.09 | 0.12 | 3.86 | 3.72 | 0 | 0 | 0 | 0 | 0 | 0 | 0 | 0 | 0 | 0 |
| 3.25 | 1.54 | 0.03 | 0.50 | 1.86 | 1.83 | 0 | 0 | 0 | 0 | 0 | 0 | 0 | 0 | 0 | 0 |
| 3.35 | 3.06 | 0.03 | 0.78 | 0.81 | 0.70 | 0 | 0 | 0 | 0 | 0 | 0 | 0 | 0 | 0 | 0 |
| 3.45 | 3.67 | 0.04 | 1.01 | 0.36 | 0.23 | 0 | 0 | 0 | 0 | 0 | 0 | 0 | 0 | 0 | 0 |
| 3.55 | 3.25 | 0.09 | 1.19 | 0.15 | 0.08 | 0 | 0 | 0 | 0 | 0 | 0 | 0 | 0 | 0 | 0 |
| 3.65 | 2.26 | 0.33 | 1.36 | 0.08 | 0.01 | 0 | 0 | 0 | 0 | 0 | 0 | 0 | 0 | 0 | 0 |
| 3.75 | 1.54 | 0.54 | 1.43 | 0.05 | 0.01 | 0 | 0 | 0 | 0 | 0 | 0 | 0 | 0 | 0 | 0 |
| 3.85 | 1.18 | 0.76 | 1.20 | 0.02 | 0 | 0 | 0 | 0 | 0 | 0 | 0 | 0 | 0 | 0 | 0 |
| 3.95 | 0.84 | 0.76 | 0.91 | 0.01 | 0 | 0 | 0.08 | 0 | 0 | 0 | 0 | 0 | 0 | 0 | 0 |
| 4.05 | 0.64 | 0.66 | 0.45 | 0 | 0 | 0.08 | 1.35 | 0.08 | 0.03 | 0 | 0 | 0 | 0 | 0 | 0 |
| 4.15 | 0.49 | 0.52 | 0.25 | 0 | 0 | 0 | 3.64 | 0.35 | 0.05 | 0 | 0.23 | 0 | 0 | 0 | 0 |
| 4.25 | 0.41 | 0.26 | 0.08 | 0.01 | 0 | 0 | 8.25 | 1.78 | 0.38 | 0 | 1.39 | 0 | 0 | 0 | 0 |
| 4.35 | 0.41 | 0.13 | 0.02 | 0.02 | 0 | 0.82 | 12.44 | 3.79 | 1.09 | 0 | 4.16 | 0 | 0 | 0 | 0 |
| 4.45 | 0.54 | 0.12 | 0.04 | 0.05 | 0 | 1.98 | 8.54 | 4.94 | 1.85 | 0 | 8.25 | 0 | 0.08 | 0.01 | 0.06 |
| 4.55 | 0.75 | 0.21 | 0.10 | 0.12 | 0 | 6.30 | 3.36 | 3.93 | 1.52 | 0 | 9.52 | 0 | 0.44 | 0.17 | 0.34 |
| 4.65 | 1.03 | 0.32 | 0.12 | 0.25 | 0.02 | 10.23 | 2.55 | 3.25 | 0.81 | 0 | 7.79 | 0 | 1.66 | 1.24 | 2.97 |
| 4.75 | 1.34 | 0.59 | 0.40 | 0.39 | 0.04 | 8.12 | 0.75 | 2.73 | 0.48 | 0 | 4.08 | 0 | 4.16 | 4.02 | 9.57 |
| 4.85 | 1.54 | 0.76 | 0.60 | 0.49 | 0.07 | 4.79 | 1.17 | 3.43 | 0.11 | 0 | 1.32 | 0 | 6.90 | 7.54 | 14.77 |
| 4.95 | 1.60 | 1.18 | 0.92 | 0.57 | 0.12 | 2.09 | 2.24 | 4.19 | 0.02 | 0 | 0.29 | 0 | 7.13 | 8.75 | 15.05 |
| 5.05 | 1.57 | 1.36 | 1.10 | 0.70 | 0.17 | 0.46 | 6.05 | 4.04 | 0 | 0 | 0.05 | 0 | 5.63 | 6.69 | 9.75 |
| 5.15 | 1.39 | 1.55 | 1.81 | 0.76 | 0.19 | 0.05 | 6.85 | 2.73 | 0 | 0 | 0.03 | 0 | 2.65 | 3.46 | 3.21 |
| 5.25 | 1.10 | 1.82 | 2.91 | 0.92 | 0.35 | 0.05 | 9.15 | 1.34 | 0 | 0 | 0 | 0 | 0.93 | 0.97 | 0.85 |
| 5.35 | 0.85 | 1.90 | 3.45 | 1.09 | 0.62 | 0 | 9.43 | 0.38 | 0 | 0 | 0 | 0 | 0.30 | 0.29 | 0.16 |
| 5.45 | 0.66 | 1.72 | 3.10 | 1.41 | 1.30 | 0 | 8.20 | 0.13 | 0 | 0 | 0 | 0 | 0.06 | 0.05 | 0.02 |
| 5.55 | 0.57 | 1.71 | 2.27 | 2.01 | 2.48 | 0 | 5.65 | 0.02 | 0 | 0 | 0 | 0 | 0.05 | 0.01 | 0.02 |
| 5.65 | 0.58 | 1.70 | 1.10 | 2.66 | 3.79 | 0 | 2.95 | 0 | 0 | 0 | 0 | 0 | 0.13 | 0 | 0 |
| 5.75 | 0.72 | 1.62 | 0.72 | 3.06 | 4.47 | 0 | 1.63 | 0.01 | 0 | 0 | 0 | 0 | 0.21 | 0 | 0 |
| 5.85 | 1.00 | 1.60 | 0.77 | 3.06 | 3.89 | 0 | 0.50 | 0.06 | 0 | 0 | 0 | 0 | 0.32 | 0 | 0 |
| 5.95 | 1.17 | 1.37 | 1.00 | 2.41 | 2.74 | 0 | 0.11 | 0.22 | 0 | 0 | 0 | 0 | 0.25 | 0 | 0 |

At 450 K:

| r (Å) | Cl–Cl | Cl–Mn | Cl–Co | Cl–Sr | Cl–Eu | Mn–Mn | Mn–Co | Mn–Sr | Mn–Eu | Co–Co | Co–Sr | Co–Eu | Sr–Sr | Sr–Eu | Eu–Eu |
| --- | --- | --- | --- | --- | --- | --- | --- | --- | --- | --- | --- | --- | --- | --- | --- |
| 2.05 | 0 | 0 | 0.05 | 0 | 0 | 0 | 0 | 0 | 0 | 0 | 0 | 0 | 0 | 0 | 0 |
| 2.15 | 0 | 0 | 2.56 | 0 | 0 | 0 | 0 | 0 | 0 | 0 | 0 | 0 | 0 | 0 | 0 |
| 2.25 | 0 | 0.25 | 11.05 | 0 | 0 | 0 | 0 | 0 | 0 | 0 | 0 | 0 | 0 | 0 | 0 |
| 2.35 | 0 | 2.69 | 8.28 | 0 | 0 | 0 | 0 | 0 | 0 | 0 | 0 | 0 | 0 | 0 | 0 |
| 2.45 | 0 | 6.12 | 2.24 | 0 | 0 | 0 | 0 | 0 | 0 | 0 | 0 | 0 | 0 | 0 | 0 |
| 2.55 | 0 | 7.27 | 0.34 | 0.01 | 0.01 | 0 | 0 | 0 | 0 | 0 | 0 | 0 | 0 | 0 | 0 |
| 2.65 | 0 | 5.26 | 0.11 | 0.22 | 0.23 | 0 | 0 | 0 | 0 | 0 | 0 | 0 | 0 | 0 | 0 |
| 2.75 | 0 | 3.02 | 0.03 | 1.68 | 2.05 | 0 | 0 | 0 | 0 | 0 | 0 | 0 | 0 | 0 | 0 |
| 2.85 | 0 | 1.82 | 0.07 | 5.01 | 5.27 | 0 | 0 | 0 | 0 | 0 | 0 | 0 | 0 | 0 | 0 |
| 2.95 | 0.02 | 0.96 | 0.16 | 6.98 | 6.93 | 0 | 0 | 0 | 0 | 0 | 0 | 0 | 0 | 0 | 0 |
| 3.05 | 0.16 | 0.53 | 0.21 | 6.05 | 6.04 | 0 | 0 | 0 | 0 | 0 | 0 | 0 | 0 | 0 | 0 |
| 3.15 | 0.66 | 0.28 | 0.38 | 3.72 | 3.75 | 0 | 0 | 0 | 0 | 0 | 0 | 0 | 0 | 0 | 0 |
| 3.25 | 1.62 | 0.15 | 0.55 | 2.14 | 2.11 | 0 | 0 | 0 | 0 | 0 | 0 | 0 | 0 | 0 | 0 |
| 3.35 | 2.65 | 0.16 | 0.64 | 1.15 | 1.08 | 0 | 0 | 0 | 0 | 0 | 0 | 0 | 0 | 0 | 0 |
| 3.45 | 3.29 | 0.16 | 0.83 | 0.53 | 0.49 | 0 | 0 | 0 | 0 | 0 | 0 | 0 | 0 | 0 | 0 |
| 3.55 | 3.01 | 0.29 | 0.97 | 0.27 | 0.21 | 0 | 0 | 0 | 0 | 0 | 0 | 0 | 0 | 0 | 0 |
| 3.65 | 2.38 | 0.35 | 1.12 | 0.15 | 0.10 | 0 | 0 | 0 | 0 | 0 | 0 | 0 | 0 | 0 | 0 |
| 3.75 | 1.75 | 0.49 | 1.16 | 0.08 | 0.05 | 0 | 0 | 0 | 0 | 0 | 0 | 0 | 0 | 0 | 0 |
| 3.85 | 1.24 | 0.61 | 0.97 | 0.06 | 0.01 | 0 | 0 | 0.01 | 0 | 0 | 0 | 0 | 0 | 0 | 0 |
| 3.95 | 0.99 | 0.58 | 0.79 | 0.03 | 0.02 | 0 | 0.42 | 0.01 | 0.03 | 0 | 0.06 | 0 | 0 | 0 | 0 |
| 4.05 | 0.73 | 0.55 | 0.62 | 0.02 | 0 | 0 | 1.37 | 0.19 | 0.05 | 0 | 0.08 | 0 | 0 | 0 | 0 |
| 4.15 | 0.55 | 0.49 | 0.40 | 0.02 | 0 | 0 | 2.84 | 0.74 | 0.26 | 0 | 0.82 | 0 | 0 | 0 | 0 |
| 4.25 | 0.49 | 0.38 | 0.35 | 0.03 | 0 | 0.44 | 5.49 | 1.64 | 0.66 | 0 | 2.12 | 0 | 0.01 | 0 | 0 |
| 4.35 | 0.51 | 0.20 | 0.15 | 0.06 | 0 | 1.19 | 8.73 | 3.45 | 1.24 | 0 | 4.42 | 0 | 0.02 | 0.01 | 0 |
| 4.45 | 0.59 | 0.19 | 0.14 | 0.09 | 0.01 | 4.47 | 7.69 | 3.87 | 1.40 | 0 | 7.10 | 0 | 0.18 | 0.09 | 0.21 |
| 4.55 | 0.78 | 0.25 | 0.11 | 0.17 | 0.03 | 6.00 | 6.33 | 4.14 | 1.55 | 0 | 7.99 | 0 | 0.82 | 0.52 | 1.36 |
| 4.65 | 0.97 | 0.40 | 0.21 | 0.27 | 0.03 | 7.97 | 4.53 | 3.31 | 0.80 | 0 | 7.34 | 0 | 1.74 | 1.74 | 4.17 |
| 4.75 | 1.24 | 0.53 | 0.41 | 0.35 | 0.05 | 5.87 | 3.64 | 3.38 | 0.25 | 0 | 4.15 | 0 | 3.88 | 4.08 | 7.86 |
| 4.85 | 1.36 | 0.76 | 0.57 | 0.48 | 0.11 | 5.24 | 3.59 | 3.50 | 0.15 | 0 | 2.36 | 0 | 5.72 | 6.21 | 11.05 |
| 4.95 | 1.46 | 1.12 | 0.84 | 0.55 | 0.14 | 2.38 | 2.92 | 3.64 | 0.05 | 0 | 0.81 | 0 | 6.21 | 7.16 | 12.62 |
| 5.05 | 1.47 | 1.34 | 1.21 | 0.69 | 0.18 | 1.09 | 5.55 | 3.29 | 0.03 | 0 | 0.16 | 0 | 5.44 | 6.52 | 10.17 |
| 5.15 | 1.38 | 1.57 | 1.91 | 0.80 | 0.28 | 0.50 | 5.63 | 2.74 | 0 | 0 | 0.05 | 0 | 3.11 | 4.05 | 5.28 |
| 5.25 | 1.14 | 1.65 | 2.56 | 0.93 | 0.52 | 0.10 | 7.58 | 1.80 | 0 | 0 | 0.02 | 0 | 1.66 | 1.99 | 2.73 |
| 5.35 | 0.92 | 1.76 | 3.02 | 1.07 | 0.78 | 0.09 | 7.63 | 0.89 | 0 | 0 | 0 | 0 | 0.79 | 0.65 | 0.91 |
| 5.45 | 0.75 | 1.81 | 2.89 | 1.45 | 1.42 | 0.09 | 6.02 | 0.34 | 0 | 0 | 0 | 0 | 0.35 | 0.22 | 0.40 |
| 5.55 | 0.64 | 1.85 | 2.35 | 1.85 | 2.23 | 0 | 5.33 | 0.19 | 0 | 0 | 0 | 0 | 0.17 | 0.08 | 0.02 |
| 5.65 | 0.65 | 1.69 | 1.56 | 2.44 | 3.10 | 0 | 4.43 | 0.06 | 0 | 0 | 0 | 0 | 0.16 | 0.02 | 0 |
| 5.75 | 0.77 | 1.60 | 1.04 | 2.71 | 3.64 | 0 | 2.44 | 0.09 | 0 | 0 | 0 | 0 | 0.23 | 0 | 0 |
| 5.85 | 0.94 | 1.51 | 0.82 | 2.69 | 3.56 | 0 | 1.51 | 0.09 | 0 | 0 | 0 | 0 | 0.20 | 0 | 0 |
| 5.95 | 1.02 | 1.33 | 0.95 | 2.41 | 2.92 | 0 | 0.37 | 0.28 | 0 | 0 | 0.01 | 0 | 0.17 | 0 | 0 |

At 625 K:

| r (Å) | Cl–Cl | Cl–Mn | Cl–Co | Cl–Sr | Cl–Eu | Mn–Mn | Mn–Co | Mn–Sr | Mn–Eu | Co–Co | Co–Sr | Co–Eu | Sr–Sr | Sr–Eu | Eu–Eu |
| --- | --- | --- | --- | --- | --- | --- | --- | --- | --- | --- | --- | --- | --- | --- | --- |
| 2.05 | 0 | 0 | 0.08 | 0 | 0 | 0 | 0 | 0 | 0 | 0 | 0 | 0 | 0 | 0 | 0 |
| 2.15 | 0 | 0.07 | 3.44 | 0 | 0 | 0 | 0 | 0 | 0 | 0 | 0 | 0 | 0 | 0 | 0 |
| 2.25 | 0 | 0.76 | 9.35 | 0 | 0 | 0 | 0 | 0 | 0 | 0 | 0 | 0 | 0 | 0 | 0 |
| 2.35 | 0 | 3.81 | 8.02 | 0 | 0 | 0 | 0 | 0 | 0 | 0 | 0 | 0 | 0 | 0 | 0 |
| 2.45 | 0 | 6.22 | 2.99 | 0 | 0 | 0 | 0 | 0 | 0 | 0 | 0 | 0 | 0 | 0 | 0 |
| 2.55 | 0 | 6.21 | 0.82 | 0.06 | 0.08 | 0 | 0 | 0 | 0 | 0 | 0 | 0 | 0 | 0 | 0 |
| 2.65 | 0 | 4.28 | 0.19 | 0.66 | 0.70 | 0 | 0 | 0 | 0 | 0 | 0 | 0 | 0 | 0 | 0 |
| 2.75 | 0 | 2.56 | 0.10 | 2.56 | 2.72 | 0 | 0 | 0 | 0 | 0 | 0 | 0 | 0 | 0 | 0 |
| 2.85 | 0.01 | 1.62 | 0.11 | 4.97 | 5.10 | 0 | 0 | 0 | 0 | 0 | 0 | 0 | 0 | 0 | 0 |
| 2.95 | 0.06 | 0.92 | 0.18 | 5.77 | 6.08 | 0 | 0 | 0 | 0 | 0 | 0 | 0 | 0 | 0 | 0 |
| 3.05 | 0.27 | 0.61 | 0.13 | 4.93 | 5.18 | 0 | 0 | 0 | 0 | 0 | 0 | 0 | 0 | 0 | 0 |
| 3.15 | 0.73 | 0.46 | 0.15 | 3.47 | 3.28 | 0 | 0 | 0 | 0 | 0 | 0 | 0 | 0 | 0 | 0 |
| 3.25 | 1.52 | 0.46 | 0.37 | 2.17 | 2.16 | 0 | 0 | 0 | 0 | 0 | 0 | 0 | 0 | 0 | 0 |
| 3.35 | 2.30 | 0.35 | 0.44 | 1.39 | 1.29 | 0 | 0 | 0 | 0 | 0 | 0 | 0 | 0 | 0 | 0 |
| 3.45 | 2.64 | 0.28 | 0.61 | 0.86 | 0.79 | 0 | 0 | 0 | 0 | 0 | 0 | 0 | 0 | 0 | 0 |
| 3.55 | 2.72 | 0.36 | 0.63 | 0.54 | 0.44 | 0 | 0 | 0 | 0 | 0 | 0 | 0 | 0 | 0 | 0 |
| 3.65 | 2.43 | 0.42 | 0.96 | 0.33 | 0.27 | 0 | 0 | 0 | 0 | 0 | 0 | 0 | 0 | 0 | 0 |
| 3.75 | 2.02 | 0.37 | 0.88 | 0.22 | 0.18 | 0 | 0 | 0 | 0 | 0 | 0.03 | 0 | 0 | 0 | 0 |
| 3.85 | 1.55 | 0.45 | 1.01 | 0.16 | 0.13 | 0 | 0.55 | 0.03 | 0 | 0 | 0.09 | 0 | 0 | 0 | 0 |
| 3.95 | 1.17 | 0.45 | 0.88 | 0.13 | 0.08 | 0.09 | 0.69 | 0.04 | 0 | 0 | 0.20 | 0 | 0 | 0 | 0 |
| 4.05 | 0.94 | 0.38 | 0.73 | 0.10 | 0.07 | 0.25 | 1.57 | 0.40 | 0.11 | 0 | 0.76 | 0 | 0 | 0 | 0.04 |
| 4.15 | 0.84 | 0.43 | 0.67 | 0.11 | 0.05 | 0.62 | 2.11 | 0.79 | 0.10 | 0 | 1.12 | 0 | 0.02 | 0.01 | 0 |
| 4.25 | 0.70 | 0.36 | 0.61 | 0.10 | 0.05 | 0.97 | 3.95 | 1.40 | 0.37 | 0 | 2.36 | 0 | 0.05 | 0.02 | 0 |
| 4.35 | 0.68 | 0.37 | 0.43 | 0.12 | 0.06 | 2.91 | 5.92 | 2.32 | 0.66 | 0 | 3.09 | 0 | 0.11 | 0.13 | 0.19 |
| 4.45 | 0.70 | 0.34 | 0.48 | 0.16 | 0.08 | 4.28 | 7.96 | 3.08 | 0.66 | 0 | 4.51 | 0 | 0.55 | 0.44 | 0.54 |
| 4.55 | 0.81 | 0.40 | 0.47 | 0.22 | 0.08 | 5.34 | 8.33 | 3.84 | 0.78 | 0 | 6.08 | 0 | 1.19 | 1.06 | 2.20 |
| 4.65 | 0.92 | 0.49 | 0.35 | 0.30 | 0.11 | 5.42 | 7.47 | 3.79 | 1.21 | 0 | 5.61 | 0 | 2.16 | 2.32 | 4.32 |
| 4.75 | 1.03 | 0.61 | 0.56 | 0.33 | 0.16 | 6.21 | 6.69 | 3.84 | 0.70 | 0 | 5.12 | 0 | 3.81 | 3.44 | 6.29 |
| 4.85 | 1.13 | 0.77 | 0.67 | 0.47 | 0.19 | 4.31 | 5.62 | 3.66 | 0.46 | 0 | 3.58 | 0 | 4.69 | 5.26 | 9.62 |
| 4.95 | 1.22 | 0.92 | 0.92 | 0.55 | 0.24 | 2.59 | 5.28 | 3.25 | 0.42 | 0 | 2.37 | 0 | 5.02 | 6.07 | 10.61 |
| 5.05 | 1.17 | 1.17 | 1.18 | 0.64 | 0.32 | 1.64 | 4.82 | 3.11 | 0.19 | 0 | 1.29 | 0 | 4.52 | 5.15 | 9.52 |
| 5.15 | 1.09 | 1.34 | 1.45 | 0.76 | 0.44 | 0.61 | 5.24 | 2.54 | 0.20 | 0 | 0.61 | 0 | 3.15 | 4.24 | 5.88 |
| 5.25 | 1.05 | 1.51 | 1.70 | 0.92 | 0.60 | 0.54 | 6.11 | 2.07 | 0.13 | 0 | 0.26 | 0 | 2.36 | 2.64 | 3.83 |
| 5.35 | 0.95 | 1.63 | 2.17 | 1.17 | 0.90 | 0.09 | 4.81 | 1.25 | 0.08 | 0 | 0.08 | 0 | 1.40 | 1.43 | 2.29 |
| 5.45 | 0.81 | 1.81 | 2.35 | 1.46 | 1.34 | 0.18 | 5.86 | 0.77 | 0.02 | 0 | 0.04 | 0 | 0.81 | 0.87 | 1.07 |
| 5.55 | 0.80 | 1.86 | 2.30 | 1.73 | 1.95 | 0.04 | 3.59 | 0.51 | 0.01 | 0 | 0 | 0 | 0.40 | 0.33 | 0.39 |
| 5.65 | 0.81 | 1.81 | 2.04 | 1.99 | 2.45 | 0.13 | 3.59 | 0.25 | 0 | 0 | 0.03 | 0 | 0.25 | 0.16 | 0.32 |
| 5.75 | 0.85 | 1.82 | 1.54 | 2.20 | 2.84 | 0 | 2.49 | 0.25 | 0 | 0 | 0 | 0.03 | 0.16 | 0.07 | 0.05 |
| 5.85 | 0.92 | 1.62 | 1.20 | 2.24 | 2.84 | 0 | 1.74 | 0.14 | 0 | 0 | 0.01 | 0 | 0.19 | 0.03 | 0.05 |
| 5.95 | 0.95 | 1.52 | 0.92 | 2.10 | 2.57 | 0.04 | 0.99 | 0.28 | 0 | 0 | 0.01 | 0.05 | 0.15 | 0.01 | 0 |

At 800 K:

| r (Å) | Cl–Cl | Cl–Mn | Cl–Co | Cl–Sr | Cl–Eu | Mn–Mn | Mn–Co | Mn–Sr | Mn–Eu | Co–Co | Co–Sr | Co–Eu | Sr–Sr | Sr–Eu | Eu–Eu |
| --- | --- | --- | --- | --- | --- | --- | --- | --- | --- | --- | --- | --- | --- | --- | --- |
| 2.05 | 0 | 0.01 | 0.45 | 0 | 0 | 0 | 0 | 0 | 0 | 0 | 0 | 0 | 0 | 0 | 0 |
| 2.15 | 0 | 0.18 | 3.48 | 0 | 0 | 0 | 0 | 0 | 0 | 0 | 0 | 0 | 0 | 0 | 0 |
| 2.25 | 0 | 1.71 | 8.34 | 0 | 0 | 0 | 0 | 0 | 0 | 0 | 0 | 0 | 0 | 0 | 0 |
| 2.35 | 0 | 4.43 | 7.28 | 0 | 0 | 0 | 0 | 0 | 0 | 0 | 0 | 0 | 0 | 0 | 0 |
| 2.45 | 0 | 6.41 | 3.41 | 0.01 | 0.01 | 0 | 0 | 0 | 0 | 0 | 0 | 0 | 0 | 0 | 0 |
| 2.55 | 0 | 5.36 | 1.36 | 0.17 | 0.19 | 0 | 0 | 0 | 0 | 0 | 0 | 0 | 0 | 0 | 0 |
| 2.65 | 0 | 3.68 | 0.80 | 1.00 | 1.02 | 0 | 0 | 0 | 0 | 0 | 0 | 0 | 0 | 0 | 0 |
| 2.75 | 0.01 | 2.23 | 0.39 | 2.83 | 3.08 | 0 | 0 | 0 | 0 | 0 | 0 | 0 | 0 | 0 | 0 |
| 2.85 | 0.04 | 1.34 | 0.39 | 4.71 | 4.86 | 0 | 0 | 0 | 0 | 0 | 0 | 0 | 0 | 0 | 0 |
| 2.95 | 0.12 | 0.93 | 0.14 | 5.09 | 5.18 | 0 | 0 | 0 | 0 | 0 | 0 | 0 | 0 | 0 | 0 |
| 3.05 | 0.37 | 0.67 | 0.22 | 4.35 | 4.35 | 0 | 0 | 0 | 0 | 0 | 0 | 0 | 0 | 0 | 0 |
| 3.15 | 0.83 | 0.46 | 0.15 | 3.17 | 3.29 | 0 | 0 | 0 | 0 | 0 | 0 | 0 | 0 | 0 | 0 |
| 3.25 | 1.41 | 0.42 | 0.30 | 2.25 | 2.15 | 0 | 0.26 | 0 | 0 | 0 | 0 | 0 | 0 | 0 | 0 |
| 3.35 | 2.05 | 0.31 | 0.25 | 1.46 | 1.43 | 0 | 0.24 | 0 | 0 | 0 | 0.04 | 0 | 0 | 0 | 0 |
| 3.45 | 2.37 | 0.36 | 0.38 | 0.99 | 0.92 | 0 | 0.11 | 0 | 0 | 0 | 0.04 | 0 | 0 | 0 | 0 |
| 3.55 | 2.54 | 0.29 | 0.44 | 0.70 | 0.67 | 0 | 0.44 | 0 | 0 | 0 | 0.04 | 0 | 0 | 0 | 0 |
| 3.65 | 2.41 | 0.36 | 0.49 | 0.52 | 0.50 | 0.10 | 0.31 | 0.03 | 0.03 | 0 | 0.17 | 0 | 0 | 0 | 0 |
| 3.75 | 2.01 | 0.32 | 0.64 | 0.37 | 0.32 | 0 | 0.78 | 0.08 | 0 | 0 | 0.49 | 0 | 0 | 0 | 0 |
| 3.85 | 1.65 | 0.38 | 0.67 | 0.31 | 0.25 | 0 | 0.92 | 0.22 | 0 | 0 | 0.59 | 0 | 0 | 0 | 0 |
| 3.95 | 1.34 | 0.28 | 0.56 | 0.25 | 0.19 | 0.26 | 0.79 | 0.41 | 0.12 | 0 | 1.20 | 0 | 0.02 | 0.02 | 0 |
| 4.05 | 1.16 | 0.39 | 0.70 | 0.23 | 0.14 | 0.50 | 2.01 | 0.70 | 0.17 | 0 | 1.64 | 0 | 0.04 | 0.02 | 0 |
| 4.15 | 0.99 | 0.43 | 0.80 | 0.25 | 0.12 | 1.11 | 3.18 | 1.27 | 0.58 | 0 | 1.78 | 0 | 0.08 | 0.06 | 0.03 |
| 4.25 | 0.86 | 0.45 | 0.85 | 0.23 | 0.14 | 1.52 | 4.18 | 2.18 | 0.33 | 0 | 2.33 | 0 | 0.17 | 0.18 | 0.27 |
| 4.35 | 0.81 | 0.48 | 0.86 | 0.26 | 0.14 | 2.60 | 5.42 | 2.28 | 0.67 | 0 | 3.33 | 0 | 0.38 | 0.39 | 0.22 |
| 4.45 | 0.78 | 0.62 | 0.77 | 0.28 | 0.15 | 3.74 | 5.75 | 3.18 | 0.78 | 0 | 3.67 | 0 | 1.01 | 0.91 | 1.17 |
| 4.55 | 0.80 | 0.53 | 0.90 | 0.31 | 0.19 | 4.17 | 6.03 | 3.54 | 0.93 | 0 | 3.75 | 0 | 1.44 | 1.59 | 2.26 |
| 4.65 | 0.83 | 0.72 | 0.88 | 0.37 | 0.17 | 3.69 | 7.60 | 3.38 | 0.65 | 0 | 3.99 | 0 | 2.24 | 2.26 | 3.80 |
| 4.75 | 0.95 | 0.79 | 0.99 | 0.41 | 0.27 | 5.03 | 6.21 | 3.16 | 0.69 | 0 | 3.56 | 0 | 3.20 | 3.57 | 4.82 |
| 4.85 | 0.96 | 0.93 | 1.00 | 0.48 | 0.27 | 3.27 | 5.72 | 3.03 | 0.43 | 0 | 3.09 | 0 | 3.57 | 4.10 | 7.51 |
| 4.95 | 1.01 | 1.05 | 0.97 | 0.48 | 0.32 | 2.35 | 5.65 | 2.75 | 0.43 | 0 | 2.54 | 0 | 3.75 | 4.88 | 7.80 |
| 5.05 | 1.03 | 1.16 | 1.16 | 0.60 | 0.39 | 2.15 | 4.89 | 2.85 | 0.23 | 0 | 1.95 | 0 | 3.68 | 4.34 | 8.10 |
| 5.15 | 1.00 | 1.31 | 1.33 | 0.72 | 0.52 | 1.70 | 4.92 | 2.00 | 0.16 | 0.20 | 1.31 | 0 | 3.21 | 3.63 | 6.97 |
| 5.25 | 0.99 | 1.37 | 1.55 | 0.88 | 0.73 | 0.75 | 5.28 | 2.03 | 0.07 | 0 | 0.80 | 0 | 2.39 | 2.78 | 5.20 |
| 5.35 | 0.89 | 1.59 | 1.67 | 1.09 | 0.99 | 0.58 | 4.89 | 1.62 | 0.05 | 0 | 0.51 | 0 | 1.70 | 2.02 | 3.28 |
| 5.45 | 0.88 | 1.57 | 1.85 | 1.20 | 1.20 | 0.51 | 3.84 | 0.89 | 0.03 | 0 | 0.26 | 0.03 | 1.49 | 1.26 | 2.55 |
| 5.55 | 0.85 | 1.65 | 1.72 | 1.43 | 1.54 | 0.62 | 3.29 | 0.76 | 0.01 | 0 | 0.24 | 0 | 0.95 | 0.82 | 1.15 |
| 5.65 | 0.85 | 1.67 | 1.55 | 1.71 | 1.95 | 0.34 | 3.09 | 0.57 | 0.01 | 0.17 | 0.16 | 0.06 | 0.70 | 0.57 | 0.69 |
| 5.75 | 0.88 | 1.63 | 1.54 | 1.78 | 2.09 | 0.33 | 2.37 | 0.41 | 0 | 0.17 | 0.15 | 0.03 | 0.51 | 0.27 | 0.55 |
| 5.85 | 0.92 | 1.54 | 1.35 | 1.86 | 2.24 | 0.32 | 2.08 | 0.31 | 0.03 | 0.16 | 0.07 | 0.16 | 0.25 | 0.15 | 0.16 |
| 5.95 | 0.91 | 1.45 | 0.98 | 1.82 | 2.17 | 0.23 | 1.66 | 0.32 | 0.01 | 1.09 | 0.22 | 0.31 | 0.27 | 0.09 | 0.09 |

At 950 K:

| r (Å) | Cl–Cl | Cl–Mn | Cl–Co | Cl–Sr | Cl–Eu | Mn–Mn | Mn–Co | Mn–Sr | Mn–Eu | Co–Co | Co–Sr | Co–Eu | Sr–Sr | Sr–Eu | Eu–Eu |
| --- | --- | --- | --- | --- | --- | --- | --- | --- | --- | --- | --- | --- | --- | --- | --- |
| 2.05 | 0 | 0.03 | 0.56 | 0 | 0 | 0 | 0 | 0 | 0 | 0 | 0 | 0 | 0 | 0 | 0 |
| 2.15 | 0 | 0.65 | 3.21 | 0 | 0 | 0 | 0 | 0 | 0 | 0 | 0 | 0 | 0 | 0 | 0 |
| 2.25 | 0 | 2.85 | 7.33 | 0 | 0 | 0 | 0 | 0 | 0 | 0 | 0 | 0 | 0 | 0 | 0 |
| 2.35 | 0 | 5.40 | 7.26 | 0 | 0 | 0 | 0 | 0 | 0 | 0 | 0 | 0 | 0 | 0 | 0 |
| 2.45 | 0 | 6.30 | 4.47 | 0.03 | 0.04 | 0 | 0 | 0 | 0 | 0 | 0 | 0 | 0 | 0 | 0 |
| 2.55 | 0 | 4.63 | 2.48 | 0.28 | 0.34 | 0 | 0 | 0 | 0 | 0 | 0 | 0 | 0 | 0 | 0 |
| 2.65 | 0 | 2.64 | 1.23 | 1.59 | 1.57 | 0 | 0 | 0 | 0 | 0 | 0 | 0 | 0 | 0 | 0 |
| 2.75 | 0 | 1.89 | 0.76 | 3.33 | 3.51 | 0 | 0 | 0 | 0 | 0 | 0 | 0 | 0 | 0 | 0 |
| 2.85 | 0.05 | 1.16 | 0.49 | 4.69 | 4.72 | 0 | 0.17 | 0 | 0 | 0 | 0 | 0 | 0 | 0 | 0 |
| 2.95 | 0.14 | 0.76 | 0.33 | 4.60 | 4.73 | 0 | 0.82 | 0 | 0 | 0 | 0 | 0 | 0 | 0 | 0 |
| 3.05 | 0.45 | 0.58 | 0.27 | 3.86 | 3.94 | 0 | 0.46 | 0 | 0 | 0 | 0 | 0 | 0 | 0 | 0 |
| 3.15 | 0.81 | 0.39 | 0.25 | 2.72 | 2.84 | 0 | 0.86 | 0 | 0 | 0 | 0 | 0 | 0 | 0 | 0 |
| 3.25 | 1.35 | 0.39 | 0.37 | 1.89 | 1.92 | 0 | 1.22 | 0.02 | 0 | 0 | 0 | 0 | 0 | 0 | 0 |
| 3.35 | 1.88 | 0.36 | 0.23 | 1.36 | 1.36 | 0.38 | 2.19 | 0.06 | 0 | 0 | 0.17 | 0 | 0 | 0 | 0 |
| 3.45 | 2.14 | 0.30 | 0.40 | 0.96 | 1.03 | 0.60 | 2.40 | 0.12 | 0.04 | 0.49 | 0.44 | 0 | 0 | 0 | 0 |
| 3.55 | 2.26 | 0.33 | 0.41 | 0.72 | 0.78 | 0.91 | 2.39 | 0.27 | 0.04 | 0 | 0.53 | 0.08 | 0 | 0 | 0 |
| 3.65 | 2.16 | 0.35 | 0.35 | 0.53 | 0.54 | 0.86 | 2.79 | 0.29 | 0.11 | 0 | 0.96 | 0.14 | 0 | 0 | 0.05 |
| 3.75 | 2.08 | 0.39 | 0.31 | 0.44 | 0.48 | 1.53 | 3.89 | 0.60 | 0.07 | 0.40 | 0.99 | 0.14 | 0.02 | 0.02 | 0 |
| 3.85 | 1.84 | 0.49 | 0.47 | 0.47 | 0.34 | 1.94 | 3.38 | 1.29 | 0.23 | 0.38 | 1.67 | 0.45 | 0.08 | 0.02 | 0.08 |
| 3.95 | 1.55 | 0.45 | 0.50 | 0.40 | 0.38 | 1.74 | 2.48 | 1.33 | 0.15 | 0.74 | 1.86 | 0.31 | 0.10 | 0.16 | 0.21 |
| 4.05 | 1.36 | 0.45 | 0.44 | 0.35 | 0.37 | 2.00 | 3.77 | 1.69 | 0.09 | 1.39 | 2.16 | 0.41 | 0.28 | 0.27 | 0.39 |
| 4.15 | 1.25 | 0.50 | 0.62 | 0.36 | 0.36 | 2.24 | 3.07 | 1.65 | 0.28 | 1.32 | 2.75 | 0.17 | 0.55 | 0.58 | 1.00 |
| 4.25 | 1.08 | 0.70 | 0.59 | 0.37 | 0.34 | 2.93 | 2.86 | 2.16 | 0.27 | 0.31 | 2.51 | 0.26 | 0.73 | 0.70 | 1.48 |
| 4.35 | 0.98 | 0.71 | 0.70 | 0.38 | 0.33 | 2.50 | 2.28 | 2.06 | 0.18 | 1.52 | 1.97 | 0.20 | 0.93 | 1.18 | 2.02 |
| 4.45 | 0.88 | 0.66 | 0.91 | 0.43 | 0.37 | 2.76 | 2.61 | 2.33 | 0.29 | 0.57 | 1.86 | 0.34 | 1.41 | 1.80 | 2.32 |
| 4.55 | 0.85 | 0.77 | 0.92 | 0.42 | 0.39 | 2.70 | 2.63 | 2.44 | 0.23 | 0.83 | 2.15 | 0.28 | 1.86 | 2.08 | 3.79 |
| 4.65 | 0.77 | 0.86 | 0.92 | 0.47 | 0.46 | 1.72 | 1.79 | 2.44 | 0.27 | 1.34 | 1.94 | 0.26 | 2.09 | 2.56 | 4.34 |
| 4.75 | 0.79 | 0.93 | 0.91 | 0.49 | 0.45 | 1.97 | 2.93 | 2.31 | 0.26 | 1.01 | 1.72 | 0.26 | 2.25 | 3.06 | 4.55 |
| 4.85 | 0.78 | 0.93 | 1.07 | 0.55 | 0.45 | 1.95 | 2.01 | 2.34 | 0.41 | 0.98 | 1.64 | 0.16 | 2.55 | 3.01 | 5.31 |
| 4.95 | 0.75 | 1.08 | 1.07 | 0.63 | 0.49 | 2.52 | 1.76 | 1.79 | 0.33 | 0.94 | 1.56 | 0.31 | 2.37 | 2.91 | 5.49 |
| 5.05 | 0.79 | 1.19 | 1.20 | 0.70 | 0.63 | 1.51 | 1.57 | 1.78 | 0.32 | 0.89 | 1.20 | 0.26 | 2.22 | 2.49 | 4.52 |
| 5.15 | 0.79 | 1.16 | 1.29 | 0.81 | 0.76 | 2.16 | 1.57 | 1.84 | 0.34 | 1.29 | 1.25 | 0.18 | 2.25 | 2.28 | 4.52 |
| 5.25 | 0.85 | 1.26 | 1.32 | 0.89 | 0.84 | 1.40 | 1.46 | 1.43 | 0.45 | 1.04 | 0.99 | 0.34 | 1.94 | 2.18 | 4.16 |
| 5.35 | 0.89 | 1.26 | 1.47 | 0.98 | 0.99 | 1.66 | 1.10 | 1.25 | 0.22 | 0 | 0.97 | 0.10 | 1.85 | 1.84 | 3.64 |
| 5.45 | 0.91 | 1.37 | 1.40 | 1.08 | 1.00 | 1.69 | 1.50 | 1.22 | 0.16 | 0.58 | 0.76 | 0.29 | 1.56 | 1.74 | 2.83 |
| 5.55 | 0.97 | 1.42 | 1.58 | 1.17 | 1.07 | 0.93 | 1.53 | 1.00 | 0.17 | 0.56 | 0.53 | 0.47 | 1.27 | 1.59 | 2.24 |
| 5.65 | 1.01 | 1.42 | 1.45 | 1.30 | 1.29 | 1.04 | 1.30 | 0.73 | 0.09 | 0.36 | 0.78 | 0.33 | 1.12 | 1.03 | 2.08 |
| 5.75 | 0.96 | 1.41 | 1.27 | 1.37 | 1.40 | 1.47 | 1.91 | 0.82 | 0.23 | 0.69 | 0.68 | 0.20 | 0.94 | 0.96 | 1.25 |
| 5.85 | 0.91 | 1.27 | 1.17 | 1.41 | 1.48 | 0.96 | 1.09 | 0.75 | 0.10 | 0.84 | 0.70 | 0.28 | 0.80 | 0.68 | 1.03 |
| 5.95 | 0.93 | 1.27 | 1.06 | 1.46 | 1.47 | 0.97 | 1.82 | 0.76 | 0.12 | 0.97 | 0.61 | 0.43 | 0.67 | 0.59 | 0.94 |

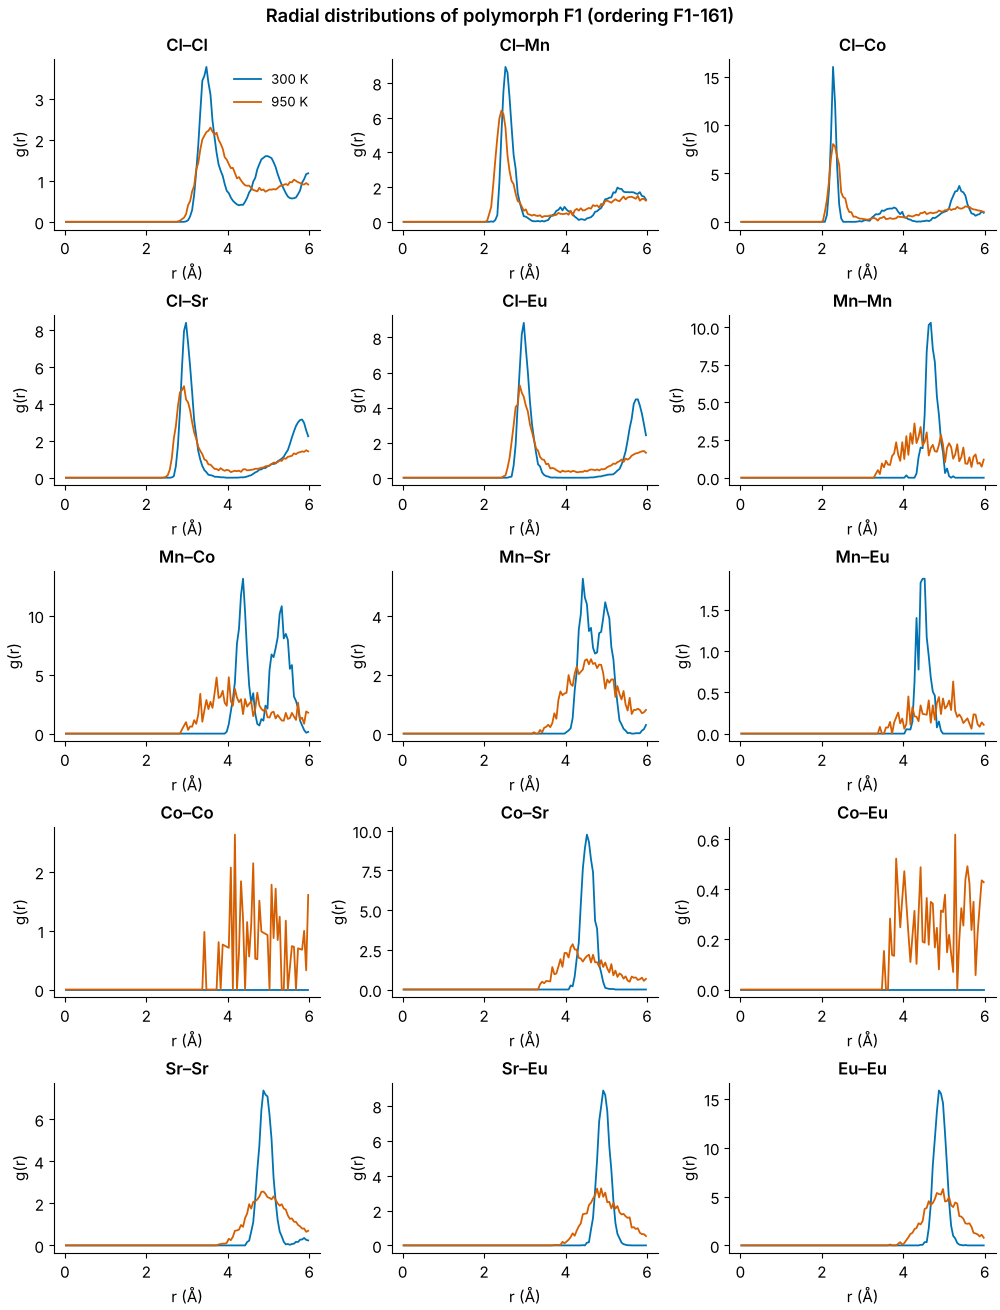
The radial distribution of each pair of elements in polymorph F1 (ordering F1-161), at 300 and 950 K.

The number of neighbours is the integral of 4πr²ρ g(r) out to the minimum after the first peak, on the finer steps. A peak under 0.8 doesn't count, and a pair is left out unless g(r), smoothed, then falls to under 1 and under 0.6 of the peak within the range gathered.

| T (K) | Pair | Peak (Å) | Height | Minimum (Å) | Of the second round the first | Of the first round the second |
| --- | --- | --- | --- | --- | --- | --- |
| 300 | Cl–Cl | 3.48 | 3.8 | 4.30 | 7.79 | 7.79 |
| 450 | Cl–Cl | 3.48 | 3.3 | 4.30 | 7.79 | 7.79 |
| 625 | Cl–Cl | 3.58 | 2.7 | 4.35 | 8.14 | 8.14 |
| 800 | Cl–Cl | 3.58 | 2.6 | 4.50 | 8.91 | 8.91 |
| 950 | Cl–Cl | 3.58 | 2.3 | 4.95 | 11.14 | 11.14 |
| 300 | Cl–Mn | 2.53 | 8.9 | 3.40 | 0.50 | 6.01 |
| 450 | Cl–Mn | 2.53 | 7.5 | 3.35 | 0.50 | 5.96 |
| 625 | Cl–Mn | 2.53 | 7.3 | 3.45 | 0.49 | 5.88 |
| 800 | Cl–Mn | 2.43 | 6.6 | 3.55 | 0.48 | 5.75 |
| 950 | Cl–Mn | 2.43 | 6.4 | 3.45 | 0.43 | 5.21 |
| 300 | Cl–Co | 2.27 | 16.0 | 2.65 | 0.17 | 4.00 |
| 450 | Cl–Co | 2.27 | 12.4 | 2.80 | 0.17 | 4.02 |
| 625 | Cl–Co | 2.27 | 10.9 | 2.80 | 0.17 | 4.04 |
| 800 | Cl–Co | 2.27 | 8.7 | 3.10 | 0.18 | 4.32 |
| 950 | Cl–Co | 2.27 | 8.0 | 3.15 | 0.19 | 4.61 |
| 300 | Cl–Sr | 2.98 | 8.4 | 4.10 | 2.00 | 8.00 |
| 450 | Cl–Sr | 2.98 | 7.0 | 4.15 | 2.00 | 8.00 |
| 625 | Cl–Sr | 2.93 | 5.9 | 4.20 | 2.01 | 8.06 |
| 800 | Cl–Sr | 2.93 | 5.2 | 4.10 | 2.00 | 8.02 |
| 950 | Cl–Sr | 2.93 | 5.0 | 4.15 | 1.92 | 7.69 |
| 300 | Cl–Eu | 2.98 | 8.8 | 4.05 | 1.00 | 8.00 |
| 450 | Cl–Eu | 2.98 | 7.1 | 4.20 | 1.00 | 8.00 |
| 625 | Cl–Eu | 2.98 | 6.2 | 4.30 | 1.00 | 8.03 |
| 800 | Cl–Eu | 2.93 | 5.3 | 4.20 | 1.00 | 8.03 |
| 950 | Cl–Eu | 2.88 | 5.3 | 4.35 | 1.03 | 8.21 |
| 300 | Mn–Mn | 4.67 | 10.3 | 5.40 | 2.00 | 2.00 |
| 450 | Mn–Mn | 4.62 | 9.4 | 5.65 | 2.00 | 2.00 |
| 625 | Mn–Mn | 4.78 | 6.5 | 5.80 | 2.00 | 2.00 |
| 800 | Mn–Mn | 4.78 | 5.8 | 5.75 | 1.94 | 1.94 |
| 300 | Mn–Co | 4.38 | 13.1 | 4.80 | 1.02 | 2.03 |
| 450 | Mn–Sr | 4.53 | 4.3 | 5.70 | 6.50 | 2.17 |
| 625 | Mn–Sr | 4.58 | 4.1 | 5.85 | 6.53 | 2.18 |
| 300 | Mn–Eu | 4.53 | 1.9 | 5.10 | 0.50 | 0.33 |
| 450 | Mn–Eu | 4.48 | 1.6 | 5.20 | 0.50 | 0.33 |
| 625 | Mn–Eu | 4.62 | 1.3 | 5.70 | 0.50 | 0.33 |
| 800 | Mn–Eu | 4.58 | 1.1 | 5.75 | 0.50 | 0.33 |
| 300 | Co–Sr | 4.53 | 9.8 | 5.35 | 6.00 | 1.00 |
| 450 | Co–Sr | 4.53 | 8.8 | 5.40 | 6.00 | 1.00 |
| 625 | Co–Sr | 4.53 | 6.2 | 5.80 | 6.00 | 1.00 |
| 800 | Co–Sr | 4.67 | 4.3 | 5.85 | 5.95 | 0.99 |
| 950 | Co–Sr | 4.17 | 2.9 | 5.60 | 4.67 | 0.78 |
| 300 | Sr–Sr | 4.88 | 7.4 | 5.55 | 5.67 | 5.67 |
| 450 | Sr–Sr | 4.93 | 6.4 | 5.65 | 5.71 | 5.71 |
| 625 | Sr–Sr | 4.98 | 5.2 | 5.80 | 5.74 | 5.74 |
| 300 | Sr–Eu | 4.93 | 8.9 | 5.75 | 3.17 | 6.33 |
| 450 | Sr–Eu | 4.98 | 7.3 | 5.85 | 3.17 | 6.33 |
| 300 | Eu–Eu | 4.88 | 15.9 | 5.70 | 5.33 | 5.33 |
| 450 | Eu–Eu | 4.98 | 12.8 | 5.70 | 5.33 | 5.33 |

#### Vibrational spectra

Each element's spectrum is the power of the Fourier transform of its velocities, in overlapping windows of 4 ps, with the frequencies corrected for the time step. For comparison the 648 harmonic modes of the same box were found at 0 K by finite displacements, up to 10.4 THz, and none is imaginary beyond 0.3i THz. The difference between the two is from expansion and anharmonic motion.

The spectrum of Cl in 1/THz, smoothed by a Gaussian of σ = 0.15 THz, up to 11.9 THz and without the empty rows:

| THz | Harmonic | 300 K | 450 K | 625 K | 800 K | 950 K |
| --- | --- | --- | --- | --- | --- | --- |
| 0.12 | 0.006 | 0.000 | 0.001 | 0.004 | 0.008 | 0.030 |
| 0.38 | 0.000 | 0.001 | 0.003 | 0.011 | 0.021 | 0.046 |
| 0.62 | 0.001 | 0.008 | 0.013 | 0.029 | 0.044 | 0.067 |
| 0.88 | 0.014 | 0.025 | 0.030 | 0.052 | 0.066 | 0.085 |
| 1.12 | 0.037 | 0.049 | 0.052 | 0.073 | 0.083 | 0.097 |
| 1.38 | 0.058 | 0.073 | 0.077 | 0.092 | 0.099 | 0.109 |
| 1.62 | 0.077 | 0.085 | 0.093 | 0.107 | 0.113 | 0.121 |
| 1.88 | 0.072 | 0.092 | 0.102 | 0.117 | 0.127 | 0.130 |
| 2.12 | 0.083 | 0.105 | 0.113 | 0.128 | 0.137 | 0.137 |
| 2.38 | 0.096 | 0.115 | 0.122 | 0.140 | 0.140 | 0.143 |
| 2.62 | 0.104 | 0.122 | 0.134 | 0.147 | 0.144 | 0.145 |
| 2.88 | 0.129 | 0.133 | 0.147 | 0.150 | 0.150 | 0.145 |
| 3.12 | 0.143 | 0.145 | 0.158 | 0.152 | 0.153 | 0.146 |
| 3.38 | 0.163 | 0.163 | 0.168 | 0.156 | 0.155 | 0.150 |
| 3.62 | 0.170 | 0.181 | 0.174 | 0.159 | 0.161 | 0.153 |
| 3.88 | 0.190 | 0.190 | 0.175 | 0.165 | 0.165 | 0.155 |
| 4.12 | 0.201 | 0.191 | 0.180 | 0.169 | 0.164 | 0.155 |
| 4.38 | 0.202 | 0.190 | 0.189 | 0.172 | 0.169 | 0.154 |
| 4.62 | 0.201 | 0.194 | 0.193 | 0.174 | 0.175 | 0.154 |
| 4.88 | 0.193 | 0.203 | 0.193 | 0.174 | 0.173 | 0.152 |
| 5.12 | 0.213 | 0.204 | 0.193 | 0.172 | 0.163 | 0.146 |
| 5.38 | 0.230 | 0.197 | 0.190 | 0.172 | 0.156 | 0.141 |
| 5.62 | 0.199 | 0.197 | 0.185 | 0.167 | 0.153 | 0.137 |
| 5.88 | 0.202 | 0.196 | 0.181 | 0.156 | 0.143 | 0.129 |
| 6.12 | 0.203 | 0.185 | 0.164 | 0.140 | 0.130 | 0.119 |
| 6.38 | 0.206 | 0.156 | 0.138 | 0.120 | 0.114 | 0.108 |
| 6.62 | 0.166 | 0.116 | 0.109 | 0.102 | 0.097 | 0.096 |
| 6.88 | 0.088 | 0.083 | 0.083 | 0.087 | 0.084 | 0.085 |
| 7.12 | 0.059 | 0.062 | 0.061 | 0.071 | 0.072 | 0.076 |
| 7.38 | 0.046 | 0.049 | 0.047 | 0.059 | 0.061 | 0.067 |
| 7.62 | 0.048 | 0.037 | 0.038 | 0.052 | 0.055 | 0.059 |
| 7.88 | 0.025 | 0.024 | 0.032 | 0.045 | 0.050 | 0.051 |
| 8.12 | 0.002 | 0.018 | 0.028 | 0.039 | 0.043 | 0.045 |
| 8.38 | 0.000 | 0.020 | 0.030 | 0.035 | 0.036 | 0.039 |
| 8.62 | 0.002 | 0.034 | 0.037 | 0.036 | 0.031 | 0.034 |
| 8.88 | 0.032 | 0.043 | 0.038 | 0.034 | 0.027 | 0.029 |
| 9.12 | 0.060 | 0.033 | 0.028 | 0.028 | 0.022 | 0.024 |
| 9.38 | 0.034 | 0.018 | 0.020 | 0.022 | 0.018 | 0.020 |
| 9.62 | 0.004 | 0.012 | 0.018 | 0.018 | 0.015 | 0.016 |
| 9.88 | 0.001 | 0.012 | 0.015 | 0.014 | 0.013 | 0.013 |
| 10.12 | 0.012 | 0.009 | 0.010 | 0.010 | 0.010 | 0.011 |
| 10.38 | 0.018 | 0.005 | 0.006 | 0.007 | 0.008 | 0.009 |
| 10.62 | 0.003 | 0.003 | 0.005 | 0.005 | 0.007 | 0.007 |
| 10.88 | 0.000 | 0.002 | 0.004 | 0.004 | 0.005 | 0.006 |
| 11.12 | 0.000 | 0.002 | 0.003 | 0.004 | 0.004 | 0.005 |
| 11.38 | 0.000 | 0.002 | 0.002 | 0.003 | 0.004 | 0.004 |
| 11.62 | 0.000 | 0.001 | 0.002 | 0.003 | 0.003 | 0.004 |
| 11.88 | 0.000 | 0.001 | 0.002 | 0.002 | 0.003 | 0.003 |

The spectrum of Mn in 1/THz, smoothed by a Gaussian of σ = 0.15 THz, up to 11.9 THz and without the empty rows:

| THz | Harmonic | 300 K | 450 K | 625 K | 800 K | 950 K |
| --- | --- | --- | --- | --- | --- | --- |
| 0.12 | 0.009 | 0.000 | 0.001 | 0.005 | 0.010 | 0.045 |
| 0.38 | 0.001 | 0.002 | 0.005 | 0.014 | 0.028 | 0.072 |
| 0.62 | 0.001 | 0.011 | 0.017 | 0.039 | 0.064 | 0.106 |
| 0.88 | 0.019 | 0.035 | 0.035 | 0.074 | 0.104 | 0.136 |
| 1.12 | 0.047 | 0.067 | 0.062 | 0.106 | 0.137 | 0.154 |
| 1.38 | 0.066 | 0.099 | 0.108 | 0.142 | 0.160 | 0.164 |
| 1.62 | 0.095 | 0.130 | 0.149 | 0.170 | 0.181 | 0.161 |
| 1.88 | 0.117 | 0.160 | 0.184 | 0.192 | 0.203 | 0.153 |
| 2.12 | 0.166 | 0.197 | 0.222 | 0.217 | 0.204 | 0.163 |
| 2.38 | 0.219 | 0.214 | 0.238 | 0.216 | 0.184 | 0.175 |
| 2.62 | 0.213 | 0.208 | 0.232 | 0.194 | 0.167 | 0.167 |
| 2.88 | 0.206 | 0.205 | 0.204 | 0.180 | 0.163 | 0.147 |
| 3.12 | 0.198 | 0.195 | 0.179 | 0.175 | 0.169 | 0.140 |
| 3.38 | 0.189 | 0.187 | 0.180 | 0.167 | 0.168 | 0.144 |
| 3.62 | 0.155 | 0.192 | 0.190 | 0.160 | 0.161 | 0.138 |
| 3.88 | 0.160 | 0.196 | 0.193 | 0.158 | 0.151 | 0.121 |
| 4.12 | 0.195 | 0.209 | 0.182 | 0.164 | 0.138 | 0.113 |
| 4.38 | 0.240 | 0.214 | 0.169 | 0.161 | 0.131 | 0.107 |
| 4.62 | 0.247 | 0.196 | 0.161 | 0.137 | 0.122 | 0.094 |
| 4.88 | 0.208 | 0.171 | 0.146 | 0.109 | 0.105 | 0.086 |
| 5.12 | 0.204 | 0.149 | 0.133 | 0.095 | 0.090 | 0.079 |
| 5.38 | 0.182 | 0.124 | 0.118 | 0.084 | 0.081 | 0.072 |
| 5.62 | 0.128 | 0.095 | 0.097 | 0.077 | 0.076 | 0.069 |
| 5.88 | 0.075 | 0.077 | 0.084 | 0.076 | 0.070 | 0.067 |
| 6.12 | 0.068 | 0.078 | 0.078 | 0.074 | 0.062 | 0.067 |
| 6.38 | 0.097 | 0.084 | 0.080 | 0.073 | 0.061 | 0.068 |
| 6.62 | 0.107 | 0.080 | 0.081 | 0.076 | 0.066 | 0.067 |
| 6.88 | 0.082 | 0.073 | 0.078 | 0.079 | 0.070 | 0.066 |
| 7.12 | 0.080 | 0.070 | 0.071 | 0.078 | 0.073 | 0.066 |
| 7.38 | 0.084 | 0.066 | 0.060 | 0.079 | 0.072 | 0.065 |
| 7.62 | 0.081 | 0.054 | 0.049 | 0.076 | 0.070 | 0.064 |
| 7.88 | 0.039 | 0.035 | 0.038 | 0.064 | 0.065 | 0.067 |
| 8.12 | 0.003 | 0.022 | 0.029 | 0.049 | 0.058 | 0.067 |
| 8.38 | 0.000 | 0.015 | 0.022 | 0.038 | 0.051 | 0.063 |
| 8.62 | 0.000 | 0.013 | 0.018 | 0.031 | 0.042 | 0.058 |
| 8.88 | 0.002 | 0.012 | 0.015 | 0.026 | 0.034 | 0.054 |
| 9.12 | 0.005 | 0.009 | 0.013 | 0.020 | 0.028 | 0.048 |
| 9.38 | 0.002 | 0.007 | 0.010 | 0.016 | 0.025 | 0.041 |
| 9.62 | 0.000 | 0.006 | 0.009 | 0.014 | 0.021 | 0.035 |
| 9.88 | 0.000 | 0.005 | 0.007 | 0.012 | 0.017 | 0.029 |
| 10.12 | 0.001 | 0.005 | 0.006 | 0.010 | 0.015 | 0.026 |
| 10.38 | 0.001 | 0.004 | 0.005 | 0.008 | 0.012 | 0.022 |
| 10.62 | 0.000 | 0.003 | 0.004 | 0.006 | 0.010 | 0.017 |
| 10.88 | 0.000 | 0.002 | 0.004 | 0.005 | 0.008 | 0.013 |
| 11.12 | 0.000 | 0.002 | 0.003 | 0.005 | 0.007 | 0.011 |
| 11.38 | 0.000 | 0.002 | 0.003 | 0.004 | 0.006 | 0.009 |
| 11.62 | 0.000 | 0.002 | 0.002 | 0.004 | 0.005 | 0.008 |
| 11.88 | 0.000 | 0.001 | 0.002 | 0.003 | 0.005 | 0.007 |

The spectrum of Co in 1/THz, smoothed by a Gaussian of σ = 0.15 THz, up to 11.9 THz and without the empty rows:

| THz | Harmonic | 300 K | 450 K | 625 K | 800 K | 950 K |
| --- | --- | --- | --- | --- | --- | --- |
| 0.12 | 0.010 | 0.000 | 0.001 | 0.004 | 0.013 | 0.043 |
| 0.38 | 0.001 | 0.003 | 0.006 | 0.011 | 0.031 | 0.069 |
| 0.62 | 0.002 | 0.014 | 0.021 | 0.032 | 0.065 | 0.112 |
| 0.88 | 0.035 | 0.047 | 0.050 | 0.064 | 0.098 | 0.145 |
| 1.12 | 0.073 | 0.099 | 0.095 | 0.097 | 0.124 | 0.157 |
| 1.38 | 0.127 | 0.168 | 0.170 | 0.128 | 0.151 | 0.159 |
| 1.62 | 0.251 | 0.217 | 0.221 | 0.162 | 0.173 | 0.154 |
| 1.88 | 0.249 | 0.227 | 0.213 | 0.179 | 0.188 | 0.146 |
| 2.12 | 0.212 | 0.219 | 0.192 | 0.178 | 0.201 | 0.149 |
| 2.38 | 0.181 | 0.177 | 0.161 | 0.182 | 0.203 | 0.166 |
| 2.62 | 0.124 | 0.143 | 0.141 | 0.183 | 0.190 | 0.171 |
| 2.88 | 0.133 | 0.134 | 0.139 | 0.170 | 0.172 | 0.165 |
| 3.12 | 0.121 | 0.127 | 0.135 | 0.159 | 0.156 | 0.150 |
| 3.38 | 0.111 | 0.118 | 0.123 | 0.151 | 0.145 | 0.129 |
| 3.62 | 0.108 | 0.121 | 0.108 | 0.135 | 0.133 | 0.117 |
| 3.88 | 0.111 | 0.133 | 0.110 | 0.126 | 0.120 | 0.111 |
| 4.12 | 0.141 | 0.134 | 0.116 | 0.120 | 0.113 | 0.100 |
| 4.38 | 0.145 | 0.130 | 0.116 | 0.114 | 0.106 | 0.087 |
| 4.62 | 0.125 | 0.132 | 0.110 | 0.103 | 0.095 | 0.082 |
| 4.88 | 0.103 | 0.120 | 0.095 | 0.082 | 0.083 | 0.076 |
| 5.12 | 0.093 | 0.088 | 0.074 | 0.062 | 0.069 | 0.067 |
| 5.38 | 0.071 | 0.061 | 0.053 | 0.051 | 0.056 | 0.059 |
| 5.62 | 0.046 | 0.040 | 0.039 | 0.042 | 0.046 | 0.054 |
| 5.88 | 0.020 | 0.028 | 0.030 | 0.033 | 0.043 | 0.050 |
| 6.12 | 0.015 | 0.023 | 0.023 | 0.030 | 0.041 | 0.048 |
| 6.38 | 0.015 | 0.019 | 0.020 | 0.030 | 0.038 | 0.048 |
| 6.62 | 0.018 | 0.017 | 0.020 | 0.029 | 0.036 | 0.052 |
| 6.88 | 0.014 | 0.015 | 0.019 | 0.031 | 0.042 | 0.055 |
| 7.12 | 0.008 | 0.013 | 0.020 | 0.034 | 0.050 | 0.060 |
| 7.38 | 0.006 | 0.013 | 0.021 | 0.038 | 0.057 | 0.063 |
| 7.62 | 0.007 | 0.015 | 0.025 | 0.045 | 0.060 | 0.067 |
| 7.88 | 0.005 | 0.017 | 0.036 | 0.053 | 0.067 | 0.073 |
| 8.12 | 0.000 | 0.026 | 0.058 | 0.068 | 0.074 | 0.073 |
| 8.38 | 0.000 | 0.055 | 0.096 | 0.091 | 0.074 | 0.071 |
| 8.62 | 0.001 | 0.131 | 0.147 | 0.116 | 0.077 | 0.073 |
| 8.88 | 0.060 | 0.211 | 0.173 | 0.128 | 0.078 | 0.076 |
| 9.12 | 0.342 | 0.195 | 0.147 | 0.129 | 0.073 | 0.072 |
| 9.38 | 0.334 | 0.118 | 0.136 | 0.131 | 0.073 | 0.068 |
| 9.62 | 0.046 | 0.105 | 0.151 | 0.134 | 0.069 | 0.060 |
| 9.88 | 0.011 | 0.126 | 0.132 | 0.108 | 0.060 | 0.049 |
| 10.12 | 0.192 | 0.089 | 0.083 | 0.061 | 0.048 | 0.043 |
| 10.38 | 0.280 | 0.040 | 0.044 | 0.032 | 0.036 | 0.038 |
| 10.62 | 0.041 | 0.020 | 0.026 | 0.021 | 0.029 | 0.028 |
| 10.88 | 0.001 | 0.012 | 0.017 | 0.016 | 0.022 | 0.018 |
| 11.12 | 0.000 | 0.009 | 0.011 | 0.013 | 0.016 | 0.013 |
| 11.38 | 0.000 | 0.006 | 0.008 | 0.010 | 0.012 | 0.011 |
| 11.62 | 0.000 | 0.005 | 0.007 | 0.008 | 0.009 | 0.011 |
| 11.88 | 0.000 | 0.004 | 0.006 | 0.006 | 0.007 | 0.010 |

The spectrum of Sr in 1/THz, smoothed by a Gaussian of σ = 0.15 THz, up to 11.9 THz and without the empty rows:

| THz | Harmonic | 300 K | 450 K | 625 K | 800 K | 950 K |
| --- | --- | --- | --- | --- | --- | --- |
| 0.12 | 0.014 | 0.001 | 0.001 | 0.004 | 0.008 | 0.038 |
| 0.38 | 0.001 | 0.003 | 0.006 | 0.014 | 0.026 | 0.071 |
| 0.62 | 0.002 | 0.016 | 0.023 | 0.047 | 0.068 | 0.124 |
| 0.88 | 0.034 | 0.055 | 0.056 | 0.096 | 0.118 | 0.173 |
| 1.12 | 0.090 | 0.110 | 0.102 | 0.146 | 0.168 | 0.212 |
| 1.38 | 0.131 | 0.167 | 0.175 | 0.203 | 0.217 | 0.252 |
| 1.62 | 0.208 | 0.220 | 0.253 | 0.255 | 0.262 | 0.270 |
| 1.88 | 0.258 | 0.281 | 0.312 | 0.294 | 0.295 | 0.254 |
| 2.12 | 0.339 | 0.329 | 0.336 | 0.307 | 0.301 | 0.239 |
| 2.38 | 0.341 | 0.307 | 0.297 | 0.288 | 0.281 | 0.236 |
| 2.62 | 0.242 | 0.256 | 0.254 | 0.255 | 0.253 | 0.223 |
| 2.88 | 0.212 | 0.242 | 0.247 | 0.233 | 0.236 | 0.209 |
| 3.12 | 0.235 | 0.249 | 0.253 | 0.232 | 0.227 | 0.198 |
| 3.38 | 0.277 | 0.254 | 0.252 | 0.222 | 0.215 | 0.181 |
| 3.62 | 0.256 | 0.247 | 0.236 | 0.201 | 0.195 | 0.161 |
| 3.88 | 0.228 | 0.219 | 0.203 | 0.185 | 0.162 | 0.141 |
| 4.12 | 0.195 | 0.189 | 0.170 | 0.161 | 0.133 | 0.126 |
| 4.38 | 0.190 | 0.159 | 0.140 | 0.130 | 0.114 | 0.110 |
| 4.62 | 0.147 | 0.125 | 0.111 | 0.103 | 0.096 | 0.093 |
| 4.88 | 0.115 | 0.097 | 0.090 | 0.083 | 0.081 | 0.083 |
| 5.12 | 0.088 | 0.076 | 0.071 | 0.072 | 0.071 | 0.077 |
| 5.38 | 0.070 | 0.062 | 0.058 | 0.067 | 0.064 | 0.069 |
| 5.62 | 0.050 | 0.052 | 0.051 | 0.061 | 0.057 | 0.062 |
| 5.88 | 0.046 | 0.049 | 0.051 | 0.055 | 0.051 | 0.054 |
| 6.12 | 0.049 | 0.049 | 0.049 | 0.049 | 0.046 | 0.047 |
| 6.38 | 0.053 | 0.044 | 0.044 | 0.042 | 0.040 | 0.042 |
| 6.62 | 0.049 | 0.034 | 0.036 | 0.034 | 0.035 | 0.037 |
| 6.88 | 0.031 | 0.025 | 0.027 | 0.028 | 0.030 | 0.031 |
| 7.12 | 0.014 | 0.017 | 0.019 | 0.022 | 0.025 | 0.026 |
| 7.38 | 0.007 | 0.013 | 0.013 | 0.018 | 0.020 | 0.022 |
| 7.62 | 0.006 | 0.009 | 0.010 | 0.015 | 0.015 | 0.018 |
| 7.88 | 0.003 | 0.006 | 0.008 | 0.012 | 0.013 | 0.015 |
| 8.12 | 0.000 | 0.005 | 0.006 | 0.010 | 0.011 | 0.012 |
| 8.38 | 0.000 | 0.004 | 0.005 | 0.008 | 0.009 | 0.010 |
| 8.62 | 0.000 | 0.003 | 0.005 | 0.007 | 0.007 | 0.008 |
| 8.88 | 0.001 | 0.003 | 0.004 | 0.006 | 0.006 | 0.007 |
| 9.12 | 0.001 | 0.003 | 0.003 | 0.004 | 0.005 | 0.006 |
| 9.38 | 0.001 | 0.002 | 0.003 | 0.004 | 0.004 | 0.005 |
| 9.62 | 0.000 | 0.002 | 0.002 | 0.003 | 0.004 | 0.004 |
| 9.88 | 0.000 | 0.001 | 0.002 | 0.003 | 0.003 | 0.004 |
| 10.12 | 0.000 | 0.001 | 0.002 | 0.002 | 0.003 | 0.003 |
| 10.38 | 0.000 | 0.001 | 0.001 | 0.002 | 0.002 | 0.003 |
| 10.62 | 0.000 | 0.001 | 0.001 | 0.001 | 0.002 | 0.002 |
| 10.88 | 0.000 | 0.001 | 0.001 | 0.001 | 0.002 | 0.002 |
| 11.12 | 0.000 | 0.001 | 0.001 | 0.001 | 0.001 | 0.002 |
| 11.38 | 0.000 | 0.000 | 0.001 | 0.001 | 0.001 | 0.001 |
| 11.62 | 0.000 | 0.000 | 0.001 | 0.001 | 0.001 | 0.001 |
| 11.88 | 0.000 | 0.000 | 0.001 | 0.001 | 0.001 | 0.001 |

The spectrum of Eu in 1/THz, smoothed by a Gaussian of σ = 0.15 THz, up to 11.9 THz and without the empty rows:

| THz | Harmonic | 300 K | 450 K | 625 K | 800 K | 950 K |
| --- | --- | --- | --- | --- | --- | --- |
| 0.12 | 0.025 | 0.001 | 0.001 | 0.004 | 0.009 | 0.047 |
| 0.38 | 0.002 | 0.004 | 0.008 | 0.019 | 0.037 | 0.108 |
| 0.62 | 0.004 | 0.028 | 0.037 | 0.079 | 0.112 | 0.215 |
| 0.88 | 0.066 | 0.109 | 0.112 | 0.193 | 0.232 | 0.319 |
| 1.12 | 0.185 | 0.224 | 0.224 | 0.320 | 0.358 | 0.383 |
| 1.38 | 0.262 | 0.378 | 0.414 | 0.455 | 0.462 | 0.400 |
| 1.62 | 0.514 | 0.541 | 0.588 | 0.508 | 0.464 | 0.378 |
| 1.88 | 0.681 | 0.549 | 0.563 | 0.434 | 0.384 | 0.328 |
| 2.12 | 0.482 | 0.406 | 0.407 | 0.342 | 0.323 | 0.271 |
| 2.38 | 0.272 | 0.280 | 0.279 | 0.277 | 0.275 | 0.227 |
| 2.62 | 0.199 | 0.243 | 0.233 | 0.231 | 0.228 | 0.198 |
| 2.88 | 0.210 | 0.246 | 0.213 | 0.198 | 0.184 | 0.176 |
| 3.12 | 0.242 | 0.222 | 0.180 | 0.171 | 0.151 | 0.151 |
| 3.38 | 0.234 | 0.167 | 0.144 | 0.140 | 0.129 | 0.123 |
| 3.62 | 0.135 | 0.115 | 0.110 | 0.108 | 0.104 | 0.098 |
| 3.88 | 0.082 | 0.081 | 0.081 | 0.080 | 0.079 | 0.077 |
| 4.12 | 0.066 | 0.063 | 0.061 | 0.059 | 0.063 | 0.061 |
| 4.38 | 0.057 | 0.049 | 0.048 | 0.047 | 0.051 | 0.053 |
| 4.62 | 0.038 | 0.039 | 0.039 | 0.040 | 0.043 | 0.049 |
| 4.88 | 0.031 | 0.035 | 0.032 | 0.036 | 0.039 | 0.042 |
| 5.12 | 0.028 | 0.031 | 0.029 | 0.033 | 0.035 | 0.035 |
| 5.38 | 0.026 | 0.027 | 0.028 | 0.031 | 0.031 | 0.031 |
| 5.62 | 0.023 | 0.026 | 0.026 | 0.030 | 0.028 | 0.028 |
| 5.88 | 0.025 | 0.026 | 0.026 | 0.028 | 0.026 | 0.026 |
| 6.12 | 0.024 | 0.024 | 0.025 | 0.025 | 0.025 | 0.024 |
| 6.38 | 0.027 | 0.021 | 0.021 | 0.021 | 0.022 | 0.021 |
| 6.62 | 0.022 | 0.015 | 0.015 | 0.017 | 0.017 | 0.018 |
| 6.88 | 0.008 | 0.010 | 0.011 | 0.013 | 0.014 | 0.015 |
| 7.12 | 0.003 | 0.007 | 0.008 | 0.009 | 0.012 | 0.012 |
| 7.38 | 0.002 | 0.005 | 0.006 | 0.007 | 0.009 | 0.011 |
| 7.62 | 0.002 | 0.004 | 0.005 | 0.006 | 0.007 | 0.009 |
| 7.88 | 0.001 | 0.003 | 0.004 | 0.005 | 0.006 | 0.007 |
| 8.12 | 0.000 | 0.002 | 0.003 | 0.004 | 0.005 | 0.005 |
| 8.38 | 0.000 | 0.002 | 0.002 | 0.003 | 0.004 | 0.004 |
| 8.62 | 0.000 | 0.002 | 0.002 | 0.003 | 0.003 | 0.004 |
| 8.88 | 0.000 | 0.001 | 0.002 | 0.002 | 0.003 | 0.003 |
| 9.12 | 0.000 | 0.001 | 0.001 | 0.002 | 0.002 | 0.003 |
| 9.38 | 0.000 | 0.001 | 0.001 | 0.002 | 0.002 | 0.002 |
| 9.62 | 0.000 | 0.001 | 0.001 | 0.001 | 0.002 | 0.002 |
| 9.88 | 0.000 | 0.001 | 0.001 | 0.001 | 0.002 | 0.002 |
| 10.12 | 0.000 | 0.000 | 0.001 | 0.001 | 0.001 | 0.001 |
| 10.38 | 0.000 | 0.000 | 0.001 | 0.001 | 0.001 | 0.001 |
| 10.62 | 0.000 | 0.000 | 0.000 | 0.001 | 0.001 | 0.001 |
| 10.88 | 0.000 | 0.000 | 0.000 | 0.001 | 0.001 | 0.001 |
| 11.12 | 0.000 | 0.000 | 0.000 | 0.001 | 0.001 | 0.001 |
| 11.38 | 0.000 | 0.000 | 0.000 | 0.001 | 0.001 | 0.001 |
| 11.62 | 0.000 | 0.000 | 0.000 | 0.000 | 0.001 | 0.001 |
| 11.88 | 0.000 | 0.000 | 0.000 | 0.000 | 0.001 | 0.001 |

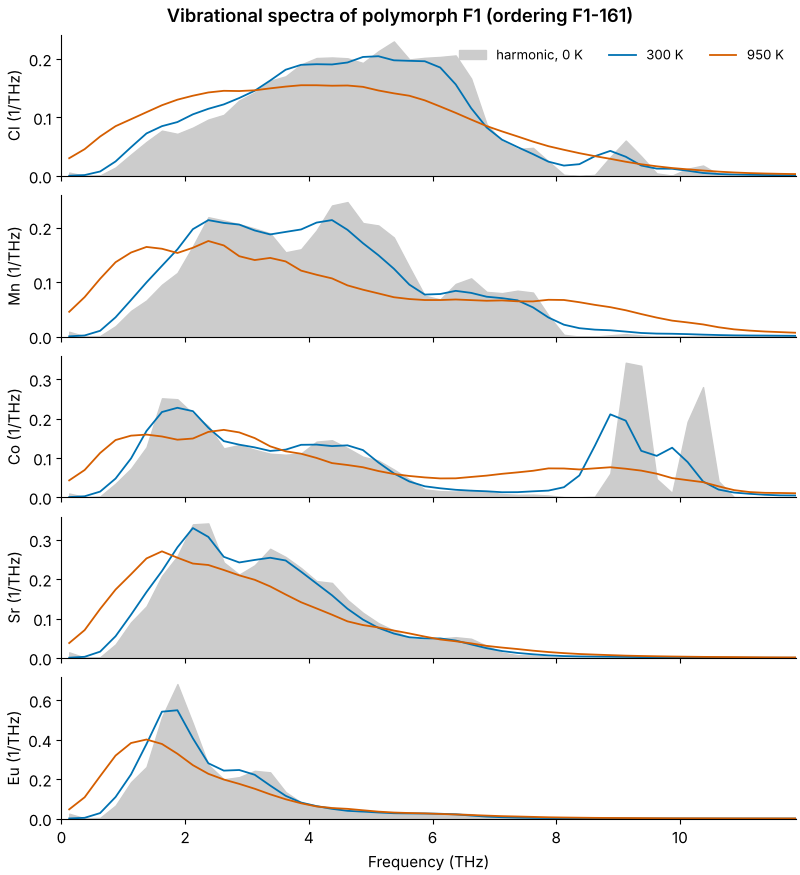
Each element's vibrational spectrum in polymorph F1 (ordering F1-161), from its velocities at 300 and 950 K, over the harmonic spectrum of the same box at 0 K (grey). Each curve has an area of 1.

Each element's mean frequency is the first moment of its spectrum before smoothing, from 0.2 THz to a quarter above the highest harmonic mode. Broad tails count in it, so it can rise while the peaks fall. The table has it in THz, with the error from the scatter between parts of the run, and its change from the harmonic one.

| Element | Harmonic | 300 K | 450 K | 625 K | 800 K | 950 K |
| --- | --- | --- | --- | --- | --- | --- |
| Cl | 4.79 | 4.69 ± 0.01 (−2.2%) | 4.65 ± 0.04 (−3.0%) | 4.56 ± 0.01 (−5.0%) | 4.46 ± 0.01 (−7.0%) | 4.37 ± 0.02 (−8.8%) |
| Mn | 4.19 | 4.07 ± 0.07 (−2.7%) | 4.05 ± 0.01 (−3.2%) | 4.11 ± 0.07 (−1.8%) | 4.12 ± 0.11 (−1.6%) | 4.27 ± 0.05 (+2.0%) |
| Co | 5.28 | 5.00 ± 0.07 (−5.3%) | 5.17 ± 0.12 (−2.0%) | 5.05 ± 0.09 (−4.4%) | 4.58 ± 0.08 (−13.3%) | 4.52 ± 0.12 (−14.4%) |
| Sr | 3.27 | 3.23 ± 0.02 (−1.2%) | 3.20 ± 0.02 (−2.2%) | 3.17 ± 0.01 (−3.2%) | 3.11 ± 0.01 (−5.0%) | 3.03 ± 0.02 (−7.5%) |
| Eu | 2.47 | 2.45 ± 0.02 (−0.6%) | 2.42 ± 0.03 (−2.2%) | 2.39 ± 0.03 (−3.4%) | 2.36 ± 0.04 (−4.3%) | 2.28 ± 0.05 (−7.6%) |

In the runs beside the melt the potential warned, for 3% of the configurations, that its answers are less reliable.

### Ordering F1-1

#### The box

Relaxed again in the learned potential, the cell has 36 atoms, with a = 6.854, b = 8.476 and c = 18.141 Å, α = 82.7°, β = 79.1° and γ = 66.2°. Its volume is 26.257 Å³ per atom, 0.4% more than in r²SCAN+rVV10. This is the smallest cell with its shortest edges, and all directions below refer to it.

| Atom | Element | x | y | z |
| --- | --- | --- | --- | --- |
| 1 | Cl | 0.2380 | 0.9994 | 0.0119 |
| 2 | Cl | 0.3981 | 0.8430 | 0.8331 |
| 3 | Cl | 0.3284 | 0.8265 | 0.2331 |
| 4 | Cl | 0.4338 | 0.5632 | 0.1040 |
| 5 | Cl | 0.5741 | 0.6529 | 0.6604 |
| 6 | Cl | 0.7661 | 0.5240 | 0.4787 |
| 7 | Cl | 0.5536 | 0.4334 | 0.9212 |
| 8 | Cl | 0.7401 | 0.2445 | 0.7483 |
| 9 | Cl | 0.0534 | 0.2587 | 0.3512 |
| 10 | Cl | 0.9635 | 0.2452 | 0.1715 |
| 11 | Cl | 0.9163 | 0.0882 | 0.5698 |
| 12 | Cl | 0.0441 | 0.8405 | 0.4127 |
| 13 | Cl | 0.2822 | 0.4564 | 0.4955 |
| 14 | Cl | 0.4784 | 0.4248 | 0.3167 |
| 15 | Cl | 0.2358 | 0.2547 | 0.7458 |
| 16 | Cl | 0.4283 | 0.0589 | 0.5739 |
| 17 | Cl | 0.5296 | 0.1357 | 0.1902 |
| 18 | Cl | 0.7267 | 0.0271 | 0.0079 |
| 19 | Cl | 0.5205 | 0.9508 | 0.3927 |
| 20 | Cl | 0.8848 | 0.6606 | 0.2668 |
| 21 | Cl | 0.9021 | 0.8328 | 0.8354 |
| 22 | Cl | 0.0702 | 0.6708 | 0.6576 |
| 23 | Cl | 0.8990 | 0.6290 | 0.0873 |
| 24 | Cl | 0.0647 | 0.4167 | 0.9236 |
| 25 | Mn | 0.0747 | 0.5526 | 0.3794 |
| 26 | Mn | 0.6721 | 0.5331 | 0.2033 |
| 27 | Co | 0.3430 | 0.0437 | 0.2913 |
| 28 | Sr | 0.9817 | 0.9012 | 0.1420 |
| 29 | Sr | 0.3043 | 0.3029 | 0.0558 |
| 30 | Sr | 0.3183 | 0.5436 | 0.7909 |
| 31 | Sr | 0.6563 | 0.9549 | 0.7033 |
| 32 | Sr | 0.9795 | 0.1322 | 0.8787 |
| 33 | Sr | 0.6472 | 0.7176 | 0.9640 |
| 34 | Eu | 0.6900 | 0.1843 | 0.4407 |
| 35 | Eu | 0.9937 | 0.3698 | 0.6181 |
| 36 | Eu | 0.3294 | 0.7832 | 0.5266 |

It was repeated 3×2×1 times, which gives 216 atoms and a box 15.5 Å wide at its narrowest. The time step was 3 fs, set by the lightest atom.

#### Heating until it flows

Three independent runs began at 100 K and were heated at 20 K/ps at zero pressure, with the cell free to change size and shape. The first run's table has every element. Each row is a mean over 2 ps. An element's order is the projection of its 20 strongest Bragg amplitudes on those of the crystal at rest, Re Σ F(hkl) F₀(hkl)* / Σ |F₀(hkl)|². Vibration lowers it gently, and melting takes it to 0. Its move is the mean squared shift, in Å², of its atoms' mean positions since two rows before. The order counts as lost from where its mean over the atoms stays under 0.25, which sliding layers or turning groups can bring about too. The box flows from where every element's move stays over 1.5 Å².

| T (K) | Enthalpy (meV/atom) | V (Å³/atom) | Cl order | Mn order | Co order | Sr order | Eu order | Mean order | Cl move | Mn move | Co move | Sr move | Eu move |
| --- | --- | --- | --- | --- | --- | --- | --- | --- | --- | --- | --- | --- | --- |
| 120 | 0.0 | 26.427 | 0.98 | 0.99 | 1.00 | 0.99 | 0.99 | 0.98 | 0.00 | 0.00 | 0.00 | 0.00 | 0.00 |
| 160 | 10.5 | 26.579 | 0.97 | 0.99 | 1.00 | 0.99 | 0.99 | 0.98 | 0.00 | 0.00 | 0.00 | 0.00 | 0.00 |
| 199 | 19.1 | 26.625 | 0.96 | 0.99 | 0.99 | 0.98 | 0.99 | 0.97 | 0.00 | 0.00 | 0.00 | 0.00 | 0.00 |
| 239 | 29.1 | 26.579 | 0.96 | 0.99 | 0.99 | 0.98 | 0.99 | 0.97 | 0.00 | 0.00 | 0.00 | 0.00 | 0.00 |
| 279 | 41.7 | 26.735 | 0.94 | 0.98 | 0.99 | 0.98 | 0.98 | 0.96 | 0.00 | 0.00 | 0.00 | 0.00 | 0.00 |
| 319 | 51.6 | 26.692 | 0.94 | 0.98 | 0.99 | 0.97 | 0.98 | 0.95 | 0.00 | 0.00 | 0.00 | 0.00 | 0.00 |
| 358 | 62.5 | 26.822 | 0.93 | 0.98 | 0.99 | 0.97 | 0.98 | 0.94 | 0.00 | 0.00 | 0.00 | 0.00 | 0.00 |
| 398 | 76.8 | 26.955 | 0.92 | 0.98 | 0.98 | 0.96 | 0.97 | 0.94 | 0.00 | 0.00 | 0.00 | 0.00 | 0.00 |
| 438 | 82.4 | 27.118 | 0.90 | 0.97 | 0.99 | 0.96 | 0.97 | 0.92 | 0.01 | 0.01 | 0.01 | 0.00 | 0.00 |
| 478 | 95.1 | 27.079 | 0.89 | 0.97 | 0.98 | 0.96 | 0.96 | 0.92 | 0.01 | 0.01 | 0.01 | 0.00 | 0.00 |
| 518 | 102.4 | 27.210 | 0.89 | 0.96 | 0.98 | 0.95 | 0.96 | 0.92 | 0.01 | 0.01 | 0.00 | 0.00 | 0.00 |
| 557 | 113.6 | 27.189 | 0.87 | 0.95 | 0.98 | 0.95 | 0.96 | 0.90 | 0.01 | 0.01 | 0.01 | 0.00 | 0.01 |
| 597 | 129.2 | 27.372 | 0.85 | 0.94 | 0.98 | 0.94 | 0.95 | 0.88 | 0.01 | 0.02 | 0.00 | 0.00 | 0.01 |
| 637 | 143.3 | 27.588 | 0.77 | 0.88 | 0.96 | 0.93 | 0.94 | 0.82 | 0.14 | 0.15 | 0.04 | 0.02 | 0.03 |
| 677 | 169.9 | 27.917 | 0.67 | 0.86 | 0.96 | 0.89 | 0.91 | 0.75 | 0.19 | 0.18 | 0.06 | 0.03 | 0.04 |
| 716 | 177.4 | 28.038 | 0.72 | 0.88 | 0.96 | 0.90 | 0.93 | 0.78 | 0.03 | 0.03 | 0.01 | 0.01 | 0.01 |
| 756 | 172.1 | 27.799 | 0.76 | 0.88 | 0.96 | 0.92 | 0.94 | 0.81 | 0.09 | 0.06 | 0.04 | 0.02 | 0.04 |
| 796 | 187.8 | 27.854 | 0.68 | 0.86 | 0.95 | 0.90 | 0.93 | 0.75 | 0.07 | 0.03 | 0.03 | 0.02 | 0.02 |
| 836 | 198.0 | 28.062 | 0.66 | 0.80 | 0.90 | 0.88 | 0.91 | 0.74 | 0.12 | 0.16 | 0.42 | 0.03 | 0.03 |
| 876 | 201.3 | 27.703 | 0.65 | 0.84 | 0.92 | 0.87 | 0.91 | 0.73 | 0.04 | 0.04 | 0.04 | 0.02 | 0.03 |
| 915 | 212.1 | 28.074 | 0.64 | 0.85 | 0.94 | 0.88 | 0.91 | 0.72 | 0.06 | 0.11 | 0.51 | 0.02 | 0.03 |
| 955 | 245.5 | 28.459 | 0.63 | 0.79 | 0.93 | 0.88 | 0.91 | 0.71 | 0.10 | 0.12 | 0.09 | 0.03 | 0.05 |
| 995 | 259.7 | 28.900 | 0.57 | 0.66 | 0.85 | 0.83 | 0.88 | 0.65 | 0.60 | 0.83 | 0.87 | 0.06 | 0.06 |
| 1035 | 273.0 | 29.159 | 0.55 | 0.62 | 0.74 | 0.84 | 0.80 | 0.63 | 0.74 | 0.90 | 1.10 | 0.06 | 0.30 |
| 1074 | 296.9 | 29.581 | 0.48 | 0.63 | 0.84 | 0.79 | 0.82 | 0.58 | 1.17 | 0.61 | 0.62 | 0.12 | 0.20 |
| 1114 | 318.0 | 29.675 | 0.36 | 0.67 | 0.75 | 0.74 | 0.78 | 0.48 | 2.00 | 1.21 | 1.52 | 0.21 | 0.59 |
| 1154 | 338.8 | 29.515 | 0.35 | 0.62 | 0.78 | 0.72 | 0.73 | 0.47 | 2.50 | 1.14 | 0.68 | 0.31 | 0.42 |
| 1194 | 363.6 | 30.053 | 0.28 | 0.52 | 0.71 | 0.65 | 0.69 | 0.40 | 3.25 | 1.55 | 1.29 | 0.50 | 0.64 |
| 1234 | 377.1 | 30.696 | 0.22 | 0.39 | 0.72 | 0.56 | 0.64 | 0.33 | 4.59 | 1.91 | 1.60 | 0.77 | 0.61 |
| 1273 | 390.3 | 30.226 | 0.24 | 0.31 | 0.75 | 0.56 | 0.68 | 0.35 | 5.10 | 2.65 | 1.12 | 0.85 | 0.48 |
| 1313 | 410.5 | 30.822 | 0.15 | 0.21 | 0.68 | 0.44 | 0.52 | 0.25 | 6.73 | 5.17 | 2.37 | 1.61 | 3.21 |
| 1353 | 439.8 | 32.202 | 0.06 | 0.07 | 0.39 | 0.30 | 0.21 | 0.12 | 8.32 | 7.39 | 4.90 | 2.57 | 4.43 |
| 1393 | 461.6 | 32.464 | 0.01 | 0.01 | 0.23 | 0.14 | 0.08 | 0.04 | 9.88 | 5.25 | 6.47 | 4.11 | 7.22 |
| 1433 | 475.0 | 33.401 | -0.02 | 0.05 | 0.02 | 0.02 | 0.08 | 0.00 | 11.16 | 9.07 | 9.88 | 6.19 | 10.30 |
| 1472 | 488.2 | 33.751 | -0.02 | 0.02 | -0.03 | -0.01 | 0.03 | -0.01 | 14.15 | 8.88 | 13.65 | 8.26 | 9.81 |
| 1512 | 495.4 | 34.104 | 0.00 | -0.04 | -0.05 | 0.04 | 0.10 | 0.01 | 15.33 | 16.34 | 14.14 | 13.09 | 11.52 |
| 1552 | 511.2 | 33.891 | 0.01 | -0.01 | -0.06 | 0.01 | 0.13 | 0.01 | 13.62 | 10.81 | 7.27 | 9.06 | 12.30 |

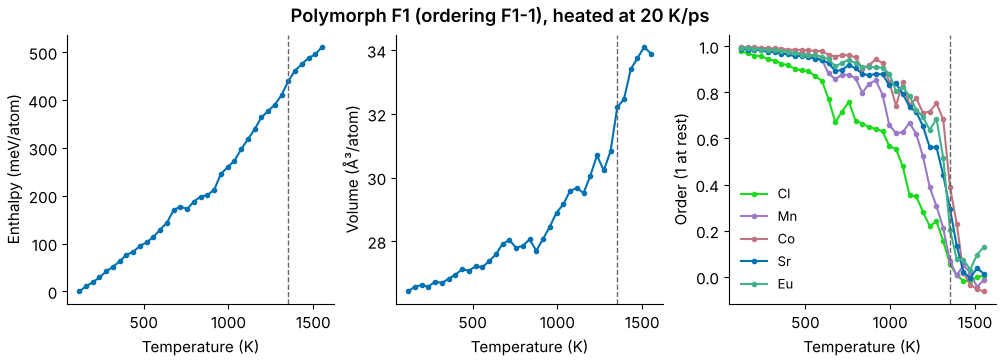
The enthalpy (from the first point), volume and each element's order as polymorph F1 (ordering F1-1) is heated at 20 K/ps in the learned potential. The dashed line, at 1353 K, is where the order's mean over the atoms falls under 0.25 for good.

Heated at 20 K/ps, the crystal lost its order at about 1353 K, and all its atoms flowed from about 1313 K. A perfect crystal with no surface superheats at this rate, so it would melt below where it flowed.

Another run, with the order's mean over the atoms, and the least move among the elements:

| T (K) | Enthalpy (meV/atom) | V (Å³/atom) | Mean order | Move |
| --- | --- | --- | --- | --- |
| 120 | 0.0 | 26.464 | 0.98 | 0.00 |
| 160 | 9.1 | 26.538 | 0.98 | 0.00 |
| 199 | 19.7 | 26.586 | 0.97 | 0.00 |
| 239 | 32.7 | 26.648 | 0.96 | 0.00 |
| 279 | 41.4 | 26.648 | 0.96 | 0.00 |
| 319 | 51.8 | 26.771 | 0.95 | 0.00 |
| 358 | 63.4 | 26.923 | 0.94 | 0.00 |
| 398 | 81.5 | 27.124 | 0.93 | 0.00 |
| 438 | 94.6 | 27.176 | 0.92 | 0.00 |
| 478 | 99.9 | 27.219 | 0.90 | 0.00 |
| 518 | 107.5 | 27.271 | 0.90 | 0.00 |
| 557 | 119.4 | 27.356 | 0.89 | 0.00 |
| 597 | 132.8 | 27.501 | 0.88 | 0.01 |
| 637 | 138.6 | 27.479 | 0.88 | 0.01 |
| 677 | 151.9 | 27.645 | 0.85 | 0.01 |
| 716 | 171.5 | 28.052 | 0.83 | 0.01 |
| 756 | 176.8 | 27.830 | 0.84 | 0.01 |
| 796 | 185.9 | 28.031 | 0.83 | 0.01 |
| 836 | 201.5 | 27.834 | 0.81 | 0.01 |
| 876 | 223.5 | 28.430 | 0.76 | 0.02 |
| 915 | 240.4 | 28.849 | 0.74 | 0.03 |
| 955 | 266.8 | 28.816 | 0.65 | 0.06 |
| 995 | 273.2 | 28.918 | 0.58 | 0.12 |
| 1035 | 281.4 | 28.823 | 0.58 | 0.10 |
| 1074 | 291.8 | 29.043 | 0.52 | 0.28 |
| 1114 | 326.7 | 28.840 | 0.52 | 0.20 |
| 1154 | 331.4 | 29.674 | 0.49 | 0.31 |
| 1194 | 355.0 | 29.732 | 0.37 | 0.31 |
| 1234 | 391.3 | 30.506 | 0.32 | 0.80 |
| 1273 | 402.8 | 31.025 | 0.27 | 1.24 |
| 1313 | 413.0 | 31.228 | 0.11 | 2.95 |
| 1353 | 437.8 | 32.162 | 0.04 | 4.43 |
| 1393 | 464.6 | 33.000 | 0.02 | 5.01 |
| 1433 | 476.4 | 33.987 | 0.02 | 6.69 |
| 1472 | 499.7 | 33.895 | 0.00 | 7.12 |
| 1512 | 516.2 | 33.950 | 0.01 | 7.00 |

Another run, with the order's mean over the atoms, and the least move among the elements:

| T (K) | Enthalpy (meV/atom) | V (Å³/atom) | Mean order | Move |
| --- | --- | --- | --- | --- |
| 120 | 0.0 | 26.469 | 0.98 | 0.00 |
| 160 | 9.7 | 26.500 | 0.98 | 0.00 |
| 199 | 20.0 | 26.516 | 0.97 | 0.00 |
| 239 | 29.7 | 26.619 | 0.96 | 0.00 |
| 279 | 41.9 | 26.826 | 0.95 | 0.00 |
| 319 | 49.1 | 26.756 | 0.95 | 0.00 |
| 358 | 61.0 | 26.905 | 0.94 | 0.00 |
| 398 | 76.3 | 27.164 | 0.93 | 0.00 |
| 438 | 86.2 | 27.062 | 0.92 | 0.00 |
| 478 | 99.2 | 27.014 | 0.91 | 0.00 |
| 518 | 112.7 | 27.202 | 0.90 | 0.00 |
| 557 | 116.5 | 27.379 | 0.90 | 0.00 |
| 597 | 128.6 | 27.374 | 0.88 | 0.00 |
| 637 | 140.9 | 27.676 | 0.87 | 0.01 |
| 677 | 157.5 | 27.687 | 0.84 | 0.01 |
| 716 | 173.5 | 27.885 | 0.80 | 0.01 |
| 756 | 182.7 | 27.872 | 0.80 | 0.02 |
| 796 | 190.9 | 27.848 | 0.82 | 0.02 |
| 836 | 208.0 | 28.223 | 0.80 | 0.02 |
| 876 | 212.3 | 28.236 | 0.79 | 0.02 |
| 915 | 232.1 | 28.535 | 0.72 | 0.04 |
| 955 | 247.4 | 28.747 | 0.71 | 0.03 |
| 995 | 270.6 | 29.103 | 0.65 | 0.07 |
| 1035 | 284.4 | 29.119 | 0.62 | 0.08 |
| 1074 | 310.9 | 29.156 | 0.56 | 0.13 |
| 1114 | 313.9 | 29.121 | 0.50 | 0.17 |
| 1154 | 343.2 | 29.624 | 0.47 | 0.32 |
| 1194 | 379.3 | 30.547 | 0.39 | 0.47 |
| 1234 | 379.1 | 30.634 | 0.34 | 0.54 |
| 1273 | 388.3 | 30.692 | 0.29 | 0.63 |
| 1313 | 414.2 | 31.108 | 0.25 | 0.85 |
| 1353 | 422.5 | 31.071 | 0.15 | 2.30 |
| 1393 | 432.2 | 31.235 | 0.10 | 3.50 |
| 1433 | 473.1 | 32.547 | 0.03 | 3.65 |
| 1472 | 495.6 | 32.852 | 0.03 | 4.76 |
| 1512 | 483.9 | 32.641 | 0.04 | 5.23 |
| 1552 | 493.3 | 32.545 | 0.01 | 4.92 |
| 1592 | 508.5 | 33.080 | 0.00 | 4.37 |
| 1631 | 535.4 | 33.630 | 0.00 | 8.95 |

Read in the same way, the runs give:

| Run | Order lost (K) | Flows (K) |
| --- | --- | --- |
| 1 | 1353 | 1313 |
| 2 | 1313 | 1313 |
| 3 | 1313 | 1353 |

Over 3 independent heating runs the order was lost at 1326 ± 20 K. That error is the runs' scatter, and leaves out the potential's own. It is the standard error of the mean, or half the step between rows if that is larger.

#### The crystal beside its own melt

A second copy of the box was melted, and cooled to 960 K. That melt and the crystal were each followed there for 8 ps at zero pressure. The enthalpy is from the crystal at rest. Errors are from five blocks, and are doubled, since blocks so short are correlated.

|  | Enthalpy (meV/atom) | V (Å³/atom) |
| --- | --- | --- |
| Crystal | 305.3 ± 3.1 | 28.816 ± 0.164 |
| Melt | 344.8 ± 8.1 | 30.360 ± 0.466 |

So the heat of melting at that temperature is 344.8 − 305.3 = 39 ± 9 meV per atom, and the volume changes by 30.360/28.816 − 1 = 5%. A melt that is thick at that temperature may not have had time to settle, which those errors leave out.

A surface takes away the barrier to melting, so such a melt was stacked on a slab of the crystal 36.3 Å thick, cut across the c axis where that leaves the least dipole. That gave 648 atoms, 56.8 Å long, with two interfaces of 339 Å². Copies settled for 4 ps at each temperature and then ran for 40 ps at zero pressure. Melting takes up heat and freezing gives it out, so the enthalpy shows which side grows. The table has it in meV per atom, from the mean of each run's first three values.

| Time (ps) | 780 K | 880 K | 970 K | 1070 K | 1170 K | 1270 K |
| --- | --- | --- | --- | --- | --- | --- |
| 1 | 4.0 | -2.9 | -6.5 | 2.8 | -3.5 | -4.9 |
| 3 | -3.6 | 2.0 | 0.8 | -2.2 | 0.0 | 1.9 |
| 5 | -0.4 | 0.9 | 5.7 | -0.6 | 3.5 | 3.0 |
| 7 | -0.2 | -1.9 | 8.2 | 1.4 | 6.8 | 8.3 |
| 9 | 6.8 | 0.2 | 5.1 | 0.2 | 9.2 | 2.4 |
| 11 | -0.3 | -5.6 | 10.8 | 14.9 | 17.6 | 15.3 |
| 13 | -1.9 | -2.1 | 3.2 | 16.6 | 18.0 | 16.5 |
| 15 | 2.8 | -3.8 | 11.3 | 24.4 | 23.0 | 9.7 |
| 17 | -0.5 | 5.7 | 6.6 | 24.9 | 23.7 | 14.7 |
| 19 | 1.5 | 10.0 | 4.5 | 21.2 | 21.1 | 22.4 |
| 21 | 0.1 | 1.2 | 8.4 | 17.9 | 29.1 | 14.5 |
| 23 | -1.6 | 0.8 | 12.4 | 16.2 | 24.8 | 15.0 |
| 25 | 4.4 | 1.2 | 5.6 | 14.1 | 19.0 | 14.9 |
| 27 | 2.4 | -1.2 | 12.8 | 8.5 | 13.4 | 29.3 |
| 29 | 5.4 | 4.2 | 18.4 | 8.0 | 8.1 | 17.0 |
| 31 | 6.0 | -0.7 | 14.7 | 19.5 | 16.5 | 12.7 |
| 33 | -1.6 | 0.8 | 6.8 | 23.8 | 13.9 | 19.2 |
| 35 | -4.7 | 2.0 | 12.7 | 25.6 | 22.7 | 14.0 |
| 37 | 3.0 | -0.4 | 16.2 | 14.5 | 19.1 | 18.5 |
| 39 | 1.9 | 0.4 | 10.9 | 26.3 | 13.7 | 17.4 |

The mean of the last three values, over the heat of melting of 39 meV per atom, is the run's rise, which is about the share of the box that melted between those times. It misses what melted sooner, so it can be small in a hot run whose slab has gone. Its error is from the scatter between successive values, taken 1.6 times since they are correlated. The table also gives the share of each element's atoms in the slab that ended within 1.5 Å of where they began, and the share of the melt's atoms within 0.7 Å of the crystal's lattice, carried on beyond its faces, at the start and at the end. A run melts if its rise is over 6% and over twice its error. If instead no element kept 30% of its places, its slab counts as gone, by melting while it settled, provided that a colder run melted. Otherwise it has only left its places, as sliding would do too. It grows if half the melt ends on the lattice, or if the enthalpy fell by 6% and the share on the lattice rose by 10 points, since a cold melt also gives out heat by relaxing.

| T (K) | Rise (%) | Cl kept (%) | Mn kept (%) | Co kept (%) | Sr kept (%) | Eu kept (%) | Melt on the lattice (%) | Verdict |
| --- | --- | --- | --- | --- | --- | --- | --- | --- |
| 780 | 0 ± 11 | 74 | 92 | 67 | 100 | 100 | 2 to 6 | steady |
| 880 | 2 ± 10 | 47 | 79 | 42 | 99 | 94 | 3 to 3 | steady |
| 970 | 34 ± 13 | 17 | 46 | 33 | 85 | 89 | 4 to 3 | melts |
| 1070 | 56 ± 15 | 3 | 4 | 8 | 18 | 19 | 4 to 3 | melts |
| 1170 | 47 ± 12 | 1 | 0 | 0 | 1 | 3 | 3 to 1 | melts |
| 1270 | 42 ± 16 | 0 | 0 | 0 | 1 | 3 | 1 to 3 | melts |

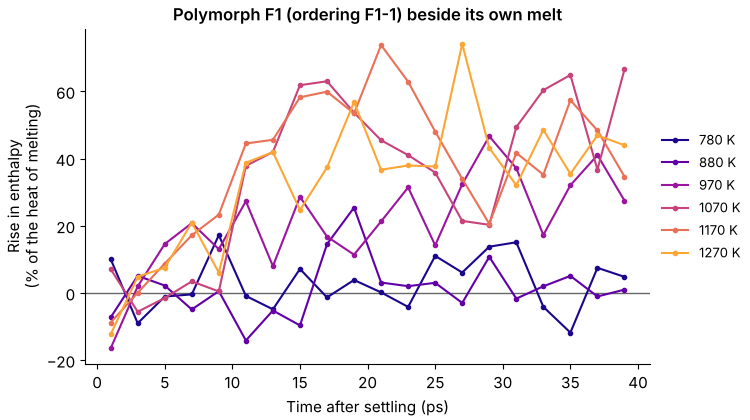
The enthalpy of a box of polymorph F1 (ordering F1-1) and its melt against time, at 6 temperatures, from each run's start and as a share of the heat of melting. A rising line is melting, and a falling one is growth or a relaxing melt. A level line is a slab that neither melts nor grows, or one that has already gone.

Beside its own melt it melted from 970 K, and at 880 K did not clearly melt in 40 ps. It was never seen to grow, so the melting point may be well below 970 K, and below runs in which the slab stood. A complex crystal grows far more slowly than it melts, and a slab this thin can melt a little below the bulk. This is melting to a liquid of the same composition, and a real sample may first split into other compounds, which takes longer than any of these runs.

#### Runs at fixed temperatures

Independent runs began from the crystal at rest. Each settled for 10 ps and was measured for 20 ps at zero pressure, and then ran for 20 ps in its mean cell with a weak thermostat, so that the vibrations are undisturbed. The temperatures were chosen from the runs above. The enthalpy is measured from the crystal at rest, and errors are from five blocks.

| T set (K) | T found (K) | Enthalpy (meV/atom) | V (Å³/atom) | a (Å) | b (Å) | c (Å) | α (°) | β (°) | γ (°) |
| --- | --- | --- | --- | --- | --- | --- | --- | --- | --- |
| 300 | 296 | 78.4 ± 0.7 | 26.797 ± 0.036 | 6.901 ± 0.005 | 8.541 ± 0.015 | 18.240 ± 0.018 | 82.69 ± 0.11 | 79.08 ± 0.08 | 66.27 ± 0.07 |
| 450 | 449 | 120.9 ± 1.2 | 27.116 ± 0.020 | 6.932 ± 0.003 | 8.614 ± 0.010 | 18.285 ± 0.028 | 82.38 ± 0.12 | 79.13 ± 0.19 | 65.82 ± 0.21 |
| 600 | 607 | 170.3 ± 1.4 | 27.688 ± 0.065 | 6.950 ± 0.016 | 8.744 ± 0.037 | 18.277 ± 0.021 | 81.49 ± 0.33 | 79.55 ± 0.28 | 66.35 ± 0.27 |
| 750 | 746 | 210.4 ± 2.5 | 27.963 ± 0.064 | 6.991 ± 0.009 | 8.702 ± 0.007 | 18.454 ± 0.041 | 82.43 ± 0.10 | 79.13 ± 0.44 | 66.22 ± 0.17 |
| 900 | 913 | 276.2 ± 2.7 | 28.724 ± 0.109 | 7.106 ± 0.031 | 8.843 ± 0.049 | 18.465 ± 0.060 | 80.46 ± 0.39 | 79.75 ± 0.29 | 65.68 ± 0.66 |

A run that is still changing shows a drift. These are successive tenths of each measured stretch, as the enthalpy in meV per atom and V in Å³ per atom.

| Tenth | 300 K | 450 K | 600 K | 750 K | 900 K |
| --- | --- | --- | --- | --- | --- |
| 1 | 79.1, 26.861 | 118.1, 27.049 | 165.6, 27.353 | 211.8, 27.722 | 265.1, 28.318 |
| 2 | 80.2, 26.719 | 122.3, 27.253 | 169.6, 27.631 | 207.9, 27.926 | 272.1, 28.436 |
| 3 | 76.0, 26.689 | 126.3, 27.147 | 174.0, 27.685 | 211.7, 27.765 | 277.0, 28.731 |
| 4 | 76.4, 26.728 | 121.5, 27.119 | 175.1, 27.669 | 212.8, 28.044 | 275.1, 28.566 |
| 5 | 77.7, 26.782 | 113.6, 26.993 | 168.4, 27.478 | 209.5, 28.050 | 275.8, 28.831 |
| 6 | 77.1, 26.820 | 120.6, 27.139 | 167.5, 27.748 | 202.8, 27.855 | 278.3, 28.668 |
| 7 | 77.3, 26.797 | 122.9, 27.160 | 168.4, 27.746 | 199.5, 27.855 | 272.6, 28.569 |
| 8 | 79.4, 27.055 | 122.5, 27.160 | 169.7, 27.873 | 210.5, 28.005 | 275.1, 29.019 |
| 9 | 78.8, 26.769 | 118.9, 27.020 | 167.6, 27.864 | 208.2, 28.089 | 292.1, 29.018 |
| 10 | 81.7, 26.752 | 122.1, 27.120 | 177.2, 27.839 | 229.5, 28.315 | 278.4, 29.082 |

Straight lines were put through the runs at 300, 450 and 600 K. They take the two coldest runs, and further ones for as long as the framework stands, no element diffuses and the relaxed frame stays within 3 meV per atom of the coldest's (below). A line's slope is Σ (T − T̄) y / Σ (T − T̄)², where T is the temperature found and Σ (T − T̄)² = 48365 K². With y = ln V, the volume's expansion is 5.096/48365 = 105 ± 16 × 10⁻⁶/K. The same for a, b and c gives 23 ± 8, 76 ± 15 and 7 ± 6 × 10⁻⁶/K. With y the enthalpy in meV, the heat capacity is 14301/48365 = 0.2957 meV/K per atom, or 3.43 ± 0.12 k. The errors are from the blocks' errors, or from the points' scatter about the line where that is larger. These are means over that range with classical nuclei, and a classical harmonic crystal has exactly 3 k.

#### Whether it survives

The last frame of each run was relaxed at 0 K, cell and all. A crystal that only vibrated returns to its starting energy, one that gathered defects ends above it, and an end below it is a lower structure or distortion that this box can hold. The framework counts as standing if the order's mean over the atoms is over 0.2 and some element's is over 0.3.

| T (K) | Cl order | Mn order | Co order | Sr order | Eu order | Mean order | Relaxed energy (meV/atom) | Relaxed V (Å³/atom) | Atoms off their sites |
| --- | --- | --- | --- | --- | --- | --- | --- | --- | --- |
| 300 | 0.94 | 0.98 | 0.99 | 0.97 | 0.98 | 0.95 | 0.0 | 26.256 | 0 |
| 450 | 0.90 | 0.97 | 0.99 | 0.96 | 0.97 | 0.92 | 0.0 | 26.258 | 0 |
| 600 | 0.74 | 0.86 | 0.96 | 0.92 | 0.94 | 0.80 | 0.0 | 26.255 | 0 |
| 750 | 0.67 | 0.85 | 0.94 | 0.90 | 0.92 | 0.75 | 5.1 | 26.343 | 25 Cl, 1 Co |
| 900 | 0.45 | 0.62 | 0.81 | 0.80 | 0.81 | 0.56 | 16.6 | 26.201 | 49 Cl, 6 Mn, 5 Co, 1 Eu |

The framework stood for 50 ps at 300, 450, 600, 750 and 900 K. Relaxed at 0 K, the last frame from 300, 450 and 600 K returned to the starting structure. That from 900 K ended 16.6 meV per atom above the starting structure, with 61 atoms more than 0.7 Å from any starting site of their element, and 750 K gave a higher state too. Cl diffused through the standing framework at 900 K, with D = 3.7 × 10⁻⁶ cm²/s at 900 K. Most Mn atoms were at some time over 1 Å from their first site at 750 and 900 K, though no D was resolved. Wide swings, groups that turn or tilt, and a few hops can each do that. Most Co atoms were at some time over 1 Å from their first site at 900 K, though no D was resolved. Wide swings, groups that turn or tilt, and a few hops can each do that.

#### Thermal motion

The atoms' paths were followed over the last 40 ps of each run.

The mean squared displacement of Cl, in Å²:

| Time (ps) | 300 K | 450 K | 600 K | 750 K | 900 K |
| --- | --- | --- | --- | --- | --- |
| 0.05 | 0.044 | 0.066 | 0.091 | 0.113 | 0.137 |
| 0.10 | 0.101 | 0.155 | 0.218 | 0.273 | 0.340 |
| 0.15 | 0.117 | 0.185 | 0.280 | 0.356 | 0.465 |
| 0.26 | 0.127 | 0.210 | 0.354 | 0.453 | 0.640 |
| 0.46 | 0.122 | 0.204 | 0.393 | 0.519 | 0.833 |
| 0.77 | 0.104 | 0.178 | 0.380 | 0.521 | 0.979 |
| 1.33 | 0.107 | 0.184 | 0.369 | 0.529 | 1.155 |
| 2.29 | 0.105 | 0.182 | 0.383 | 0.558 | 1.478 |
| 3.98 | 0.113 | 0.181 | 0.400 | 0.577 | 1.983 |
| 6.02 | 0.110 | 0.178 | 0.412 | 0.593 | 2.441 |
| 8.01 | 0.108 | 0.184 | 0.422 | 0.604 | 2.946 |
| 10.00 | 0.106 | 0.179 | 0.433 | 0.571 | 3.387 |
| 11.98 | 0.105 | 0.179 | 0.421 | 0.575 | 3.843 |
| 13.97 | 0.111 | 0.187 | 0.422 | 0.597 | 4.203 |
| 16.01 | 0.107 | 0.180 | 0.399 | 0.589 | 4.603 |

The mean squared displacement of Mn, in Å²:

| Time (ps) | 300 K | 450 K | 600 K | 750 K | 900 K |
| --- | --- | --- | --- | --- | --- |
| 0.05 | 0.030 | 0.045 | 0.061 | 0.075 | 0.089 |
| 0.10 | 0.076 | 0.118 | 0.161 | 0.200 | 0.237 |
| 0.15 | 0.102 | 0.164 | 0.236 | 0.300 | 0.373 |
| 0.26 | 0.109 | 0.186 | 0.306 | 0.413 | 0.553 |
| 0.46 | 0.096 | 0.171 | 0.328 | 0.490 | 0.742 |
| 0.77 | 0.088 | 0.158 | 0.311 | 0.499 | 0.864 |
| 1.33 | 0.090 | 0.160 | 0.301 | 0.508 | 1.013 |
| 2.29 | 0.086 | 0.157 | 0.314 | 0.536 | 1.168 |
| 3.98 | 0.094 | 0.163 | 0.314 | 0.550 | 1.395 |
| 6.02 | 0.091 | 0.159 | 0.340 | 0.568 | 1.418 |
| 8.01 | 0.091 | 0.163 | 0.342 | 0.545 | 1.508 |
| 10.00 | 0.090 | 0.158 | 0.341 | 0.509 | 1.538 |
| 11.98 | 0.085 | 0.173 | 0.365 | 0.556 | 1.641 |
| 13.97 | 0.083 | 0.158 | 0.365 | 0.521 | 1.624 |
| 16.01 | 0.092 | 0.160 | 0.331 | 0.588 | 1.498 |

The mean squared displacement of Co, in Å²:

| Time (ps) | 300 K | 450 K | 600 K | 750 K | 900 K |
| --- | --- | --- | --- | --- | --- |
| 0.05 | 0.025 | 0.038 | 0.052 | 0.066 | 0.079 |
| 0.10 | 0.061 | 0.092 | 0.127 | 0.168 | 0.205 |
| 0.15 | 0.097 | 0.147 | 0.203 | 0.270 | 0.335 |
| 0.26 | 0.126 | 0.196 | 0.270 | 0.375 | 0.512 |
| 0.46 | 0.107 | 0.182 | 0.297 | 0.423 | 0.726 |
| 0.77 | 0.091 | 0.150 | 0.272 | 0.426 | 0.884 |
| 1.33 | 0.090 | 0.155 | 0.278 | 0.438 | 1.083 |
| 2.29 | 0.090 | 0.156 | 0.301 | 0.445 | 1.385 |
| 3.98 | 0.101 | 0.158 | 0.325 | 0.468 | 1.672 |
| 6.02 | 0.097 | 0.154 | 0.396 | 0.447 | 1.845 |
| 8.01 | 0.093 | 0.147 | 0.452 | 0.513 | 2.086 |
| 10.00 | 0.089 | 0.154 | 0.499 | 0.468 | 2.300 |
| 11.98 | 0.093 | 0.146 | 0.608 | 0.469 | 2.695 |
| 13.97 | 0.095 | 0.172 | 0.584 | 0.489 | 2.988 |
| 16.01 | 0.100 | 0.162 | 0.566 | 0.428 | 3.239 |

The mean squared displacement of Sr, in Å²:

| Time (ps) | 300 K | 450 K | 600 K | 750 K | 900 K |
| --- | --- | --- | --- | --- | --- |
| 0.05 | 0.020 | 0.030 | 0.041 | 0.051 | 0.063 |
| 0.10 | 0.060 | 0.090 | 0.123 | 0.155 | 0.192 |
| 0.15 | 0.091 | 0.139 | 0.194 | 0.246 | 0.311 |
| 0.26 | 0.106 | 0.167 | 0.257 | 0.326 | 0.452 |
| 0.46 | 0.081 | 0.131 | 0.240 | 0.305 | 0.504 |
| 0.77 | 0.080 | 0.130 | 0.226 | 0.297 | 0.512 |
| 1.33 | 0.078 | 0.127 | 0.217 | 0.280 | 0.522 |
| 2.29 | 0.075 | 0.125 | 0.215 | 0.289 | 0.553 |
| 3.98 | 0.080 | 0.125 | 0.223 | 0.293 | 0.576 |
| 6.02 | 0.080 | 0.123 | 0.218 | 0.285 | 0.594 |
| 8.01 | 0.079 | 0.119 | 0.214 | 0.298 | 0.597 |
| 10.00 | 0.080 | 0.127 | 0.228 | 0.299 | 0.591 |
| 11.98 | 0.075 | 0.134 | 0.225 | 0.288 | 0.631 |
| 13.97 | 0.076 | 0.127 | 0.223 | 0.288 | 0.666 |
| 16.01 | 0.082 | 0.126 | 0.218 | 0.293 | 0.599 |

The mean squared displacement of Eu, in Å²:

| Time (ps) | 300 K | 450 K | 600 K | 750 K | 900 K |
| --- | --- | --- | --- | --- | --- |
| 0.05 | 0.013 | 0.018 | 0.026 | 0.032 | 0.039 |
| 0.10 | 0.042 | 0.060 | 0.086 | 0.109 | 0.129 |
| 0.15 | 0.075 | 0.107 | 0.156 | 0.199 | 0.238 |
| 0.26 | 0.120 | 0.171 | 0.265 | 0.344 | 0.430 |
| 0.46 | 0.107 | 0.162 | 0.295 | 0.394 | 0.588 |
| 0.77 | 0.080 | 0.124 | 0.245 | 0.324 | 0.590 |
| 1.33 | 0.084 | 0.131 | 0.230 | 0.320 | 0.607 |
| 2.29 | 0.081 | 0.130 | 0.239 | 0.337 | 0.665 |
| 3.98 | 0.095 | 0.126 | 0.239 | 0.340 | 0.703 |
| 6.02 | 0.090 | 0.125 | 0.247 | 0.327 | 0.730 |
| 8.01 | 0.083 | 0.135 | 0.240 | 0.355 | 0.731 |
| 10.00 | 0.085 | 0.125 | 0.257 | 0.331 | 0.795 |
| 11.98 | 0.080 | 0.135 | 0.249 | 0.338 | 0.799 |
| 13.97 | 0.090 | 0.145 | 0.238 | 0.350 | 0.763 |
| 16.01 | 0.087 | 0.127 | 0.234 | 0.351 | 0.778 |

U is the variance of an atom's position along one direction, for the atoms that kept to one site, with their mean position over each picosecond within 1 Å of it, and B = 8π²U is the thermal factor that diffraction would measure. Their errors are from the scatter among copies of one site, and from how far the run was off its temperature, and are doubled, since the copies don't move independently. The counts and the furthest move compare an atom's mean position in the last picosecond with that in the first, so they leave out vibration and fast turning. D is a sixth of the slope of the mean squared displacement, between a tenth and four tenths of the run. It is resolved if it's over three times its error, from resampling the atoms, and ten atoms went beyond 2 Å, or if it's over twice its error and five went beyond 6 Å. The element then diffuses if two went beyond 6 Å, and otherwise D is an upper limit. Short of that, it changes place if any atom went beyond 2 Å, and strays if over a quarter of its atoms didn't keep to one site. Otherwise it vibrates, off its site if half its atoms ended over 0.5 Å from any.

| T (K) | Element | Atoms | Kept one site | Median from a site (Å) | U (Å²) | B (Å²) | Over 2 Å | Over 6 Å | Furthest (Å) | D (cm²/s) | Verdict |
| --- | --- | --- | --- | --- | --- | --- | --- | --- | --- | --- | --- |
| 300 | Cl | 144 | 144 | 0.04 | 0.0180 ± 0.0005 | 1.42 ± 0.04 | 0 | 0 | 0.2 | not resolved | vibrates |
| 300 | Mn | 12 | 12 | 0.03 | 0.0150 ± 0.0006 | 1.19 ± 0.05 | 0 | 0 | 0.1 | not resolved | vibrates |
| 300 | Co | 6 | 6 | 0.05 | 0.0157 ± 0.0010 | 1.24 ± 0.08 | 0 | 0 | 0.1 | not resolved | vibrates |
| 300 | Sr | 36 | 36 | 0.03 | 0.0132 ± 0.0004 | 1.04 ± 0.03 | 0 | 0 | 0.1 | not resolved | vibrates |
| 300 | Eu | 18 | 18 | 0.04 | 0.0142 ± 0.0006 | 1.12 ± 0.04 | 0 | 0 | 0.1 | not resolved | vibrates |
| 450 | Cl | 144 | 144 | 0.06 | 0.0305 ± 0.0004 | 2.41 ± 0.03 | 0 | 0 | 0.2 | not resolved | vibrates |
| 450 | Mn | 12 | 12 | 0.06 | 0.0267 ± 0.0012 | 2.10 ± 0.10 | 0 | 0 | 0.2 | not resolved | vibrates |
| 450 | Co | 6 | 6 | 0.07 | 0.0263 ± 0.0010 | 2.08 ± 0.08 | 0 | 0 | 0.1 | not resolved | vibrates |
| 450 | Sr | 36 | 36 | 0.05 | 0.0211 ± 0.0003 | 1.66 ± 0.03 | 0 | 0 | 0.1 | not resolved | vibrates |
| 450 | Eu | 18 | 18 | 0.05 | 0.0217 ± 0.0008 | 1.72 ± 0.06 | 0 | 0 | 0.1 | not resolved | vibrates |
| 600 | Cl | 144 | 115 | 0.19 | 0.0558 ± 0.0018 | 4.40 ± 0.15 | 0 | 0 | 1.7 | not resolved | vibrates |
| 600 | Mn | 12 | 11 | 0.38 | 0.0563 ± 0.0074 | 4.44 ± 0.59 | 0 | 0 | 0.7 | not resolved | vibrates |
| 600 | Co | 6 | 5 | 0.24 | 0.0453 ± 0.0073 | 3.58 ± 0.58 | 0 | 0 | 0.3 | not resolved | vibrates |
| 600 | Sr | 36 | 36 | 0.14 | 0.0373 ± 0.0020 | 2.95 ± 0.16 | 0 | 0 | 0.4 | not resolved | vibrates |
| 600 | Eu | 18 | 18 | 0.13 | 0.0410 ± 0.0034 | 3.24 ± 0.27 | 0 | 0 | 0.3 | not resolved | vibrates |
| 750 | Cl | 144 | 107 | 0.29 | 0.0782 ± 0.0018 | 6.18 ± 0.14 | 0 | 0 | 1.9 | not resolved | strays |
| 750 | Mn | 12 | 4 | 0.46 | 0.0705 ± 0.0065 | 5.57 ± 0.52 | 0 | 0 | 0.7 | not resolved | strays |
| 750 | Co | 6 | 5 | 0.46 | 0.0696 ± 0.0109 | 5.49 ± 0.86 | 0 | 0 | 0.6 | not resolved | vibrates |
| 750 | Sr | 36 | 36 | 0.14 | 0.0483 ± 0.0015 | 3.81 ± 0.12 | 0 | 0 | 0.5 | not resolved | vibrates |
| 750 | Eu | 18 | 18 | 0.16 | 0.0558 ± 0.0025 | 4.41 ± 0.20 | 0 | 0 | 0.5 | not resolved | vibrates |
| 900 | Cl | 144 | 12 | 0.74 | 0.1432 ± 0.0134 | 11.31 ± 1.06 | 74 | 2 | 7.3 | 3.65e-6 ± 4.33e-7 | diffuses |
| 900 | Mn | 12 | 0 | 1.02 | none | none | 1 | 0 | 2.5 | not resolved | changes place |
| 900 | Co | 6 | 0 | 0.99 | none | none | 0 | 0 | 1.7 | not resolved | strays |
| 900 | Sr | 36 | 33 | 0.37 | 0.0920 ± 0.0039 | 7.26 ± 0.31 | 0 | 0 | 0.9 | not resolved | vibrates |
| 900 | Eu | 18 | 11 | 0.48 | 0.1047 ± 0.0109 | 8.27 ± 0.86 | 0 | 0 | 1.2 | not resolved | strays |

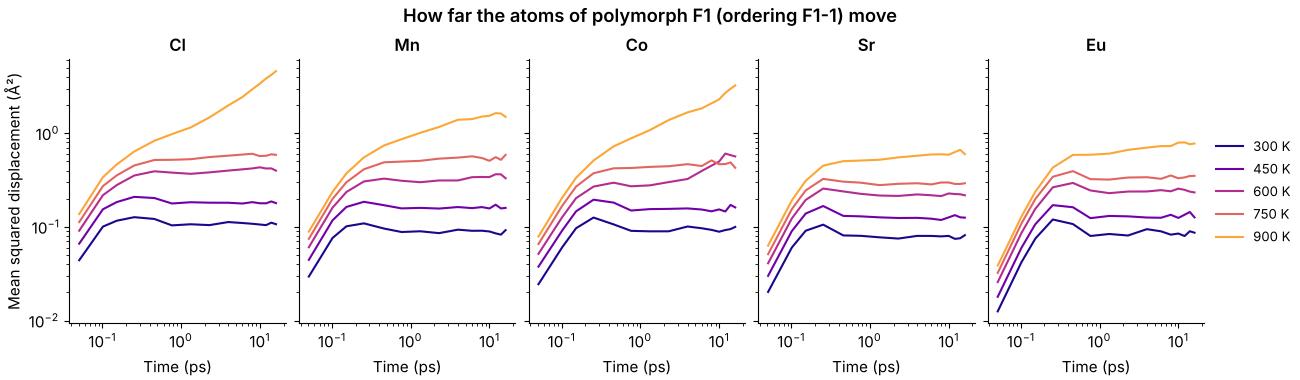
Each element's mean squared displacement against time in polymorph F1 (ordering F1-1), with no defects put in. A level line is bounded motion, such as vibration or a group's turning, and one that keeps rising is hopping, diffusion or the sliding of layers or chains.

#### Radial distributions

g(r) is the density of one element's atoms at a distance r from another's, over their mean density. It was gathered in the mean cell in steps of 0.05 Å, and is printed in steps of 0.1 Å from the first that isn't empty.

At 300 K:

| r (Å) | Cl–Cl | Cl–Mn | Cl–Co | Cl–Sr | Cl–Eu | Mn–Mn | Mn–Co | Mn–Sr | Mn–Eu | Co–Co | Co–Sr | Co–Eu | Sr–Sr | Sr–Eu | Eu–Eu |
| --- | --- | --- | --- | --- | --- | --- | --- | --- | --- | --- | --- | --- | --- | --- | --- |
| 2.15 | 0 | 0 | 1.78 | 0 | 0 | 0 | 0 | 0 | 0 | 0 | 0 | 0 | 0 | 0 | 0 |
| 2.25 | 0 | 0.03 | 12.79 | 0 | 0 | 0 | 0 | 0 | 0 | 0 | 0 | 0 | 0 | 0 | 0 |
| 2.35 | 0 | 1.40 | 8.46 | 0 | 0 | 0 | 0 | 0 | 0 | 0 | 0 | 0 | 0 | 0 | 0 |
| 2.45 | 0 | 6.00 | 1.27 | 0 | 0 | 0 | 0 | 0 | 0 | 0 | 0 | 0 | 0 | 0 | 0 |
| 2.55 | 0 | 8.97 | 0.10 | 0 | 0 | 0 | 0 | 0 | 0 | 0 | 0 | 0 | 0 | 0 | 0 |
| 2.65 | 0 | 6.20 | 0.02 | 0.05 | 0.09 | 0 | 0 | 0 | 0 | 0 | 0 | 0 | 0 | 0 | 0 |
| 2.75 | 0 | 3.40 | 0 | 1.14 | 1.23 | 0 | 0 | 0 | 0 | 0 | 0 | 0 | 0 | 0 | 0 |
| 2.85 | 0 | 1.28 | 0.07 | 5.04 | 5.57 | 0 | 0 | 0 | 0 | 0 | 0 | 0 | 0 | 0 | 0 |
| 2.95 | 0.01 | 0.65 | 0.06 | 8.01 | 8.22 | 0 | 0 | 0 | 0 | 0 | 0 | 0 | 0 | 0 | 0 |
| 3.05 | 0.10 | 0.36 | 0.15 | 6.94 | 6.50 | 0 | 0 | 0 | 0 | 0 | 0 | 0 | 0 | 0 | 0 |
| 3.15 | 0.49 | 0.06 | 0.40 | 3.83 | 3.41 | 0 | 0 | 0 | 0 | 0 | 0 | 0 | 0 | 0 | 0 |
| 3.25 | 1.53 | 0.05 | 0.40 | 1.78 | 1.74 | 0 | 0 | 0 | 0 | 0 | 0 | 0 | 0 | 0 | 0 |
| 3.35 | 3.00 | 0.02 | 0.61 | 0.72 | 0.78 | 0 | 0 | 0 | 0 | 0 | 0 | 0 | 0 | 0 | 0 |
| 3.45 | 3.77 | 0.05 | 0.96 | 0.33 | 0.29 | 0 | 0 | 0 | 0 | 0 | 0 | 0 | 0 | 0 | 0 |
| 3.55 | 3.35 | 0.12 | 1.39 | 0.12 | 0.15 | 0 | 0 | 0 | 0 | 0 | 0 | 0 | 0 | 0 | 0 |
| 3.65 | 2.15 | 0.26 | 1.22 | 0.06 | 0.09 | 0 | 0 | 0 | 0 | 0 | 0 | 0 | 0 | 0 | 0 |
| 3.75 | 1.50 | 0.53 | 1.31 | 0.03 | 0.04 | 0 | 0 | 0 | 0 | 0 | 0 | 0 | 0 | 0 | 0 |
| 3.85 | 1.13 | 0.67 | 1.10 | 0.01 | 0.02 | 0 | 0 | 0 | 0 | 0 | 0 | 0 | 0 | 0 | 0 |
| 3.95 | 0.89 | 0.81 | 0.84 | 0 | 0.01 | 0 | 0.25 | 0 | 0.03 | 0 | 0 | 0 | 0 | 0 | 0 |
| 4.05 | 0.65 | 0.65 | 0.60 | 0 | 0 | 0 | 1.03 | 0.03 | 0.08 | 0 | 0.05 | 0 | 0 | 0 | 0 |
| 4.15 | 0.49 | 0.52 | 0.27 | 0 | 0.01 | 0 | 4.01 | 0.26 | 0.45 | 0 | 0.33 | 0.35 | 0 | 0 | 0 |
| 4.25 | 0.39 | 0.28 | 0.10 | 0.01 | 0.01 | 0.14 | 7.58 | 1.02 | 1.92 | 0 | 0.67 | 1.59 | 0 | 0 | 0 |
| 4.35 | 0.42 | 0.17 | 0.04 | 0.01 | 0.03 | 0.96 | 11.45 | 2.33 | 4.84 | 0 | 2.16 | 4.09 | 0.01 | 0 | 0 |
| 4.45 | 0.56 | 0.12 | 0.02 | 0.02 | 0.09 | 2.76 | 7.72 | 2.66 | 6.02 | 0 | 4.15 | 7.08 | 0.08 | 0 | 0.12 |
| 4.55 | 0.72 | 0.21 | 0.08 | 0.07 | 0.17 | 6.31 | 5.12 | 2.46 | 4.50 | 0 | 4.80 | 10.69 | 0.58 | 0.20 | 1.06 |
| 4.65 | 1.03 | 0.38 | 0.20 | 0.12 | 0.28 | 9.29 | 2.30 | 1.50 | 3.46 | 0 | 3.95 | 8.15 | 2.05 | 0.97 | 3.50 |
| 4.75 | 1.32 | 0.56 | 0.34 | 0.20 | 0.36 | 8.59 | 1.22 | 1.22 | 2.78 | 0 | 1.78 | 3.87 | 6.40 | 2.79 | 6.77 |
| 4.85 | 1.60 | 0.85 | 0.61 | 0.27 | 0.61 | 4.57 | 2.10 | 2.00 | 3.37 | 0 | 0.62 | 1.11 | 10.53 | 4.59 | 11.19 |
| 4.95 | 1.60 | 1.12 | 0.83 | 0.32 | 0.64 | 1.49 | 3.08 | 2.04 | 3.96 | 0 | 0.12 | 0.18 | 12.01 | 4.49 | 13.49 |
| 5.05 | 1.61 | 1.50 | 1.28 | 0.38 | 0.79 | 0.77 | 4.24 | 1.93 | 4.06 | 0 | 0 | 0.03 | 8.23 | 2.82 | 10.96 |
| 5.15 | 1.36 | 1.75 | 1.91 | 0.45 | 0.80 | 0.10 | 6.79 | 1.55 | 2.76 | 0 | 0 | 0 | 4.05 | 1.29 | 5.70 |
| 5.25 | 1.11 | 1.85 | 2.98 | 0.57 | 0.96 | 0.05 | 8.05 | 0.71 | 1.35 | 0 | 0 | 0 | 1.22 | 0.41 | 2.40 |
| 5.35 | 0.82 | 1.76 | 3.43 | 0.84 | 1.07 | 0 | 9.54 | 0.30 | 0.55 | 0 | 0 | 0 | 0.40 | 0.11 | 0.51 |
| 5.45 | 0.64 | 1.65 | 3.17 | 1.34 | 1.44 | 0 | 7.48 | 0.02 | 0.09 | 0 | 0 | 0 | 0.06 | 0.02 | 0.18 |
| 5.55 | 0.55 | 1.63 | 2.08 | 2.22 | 1.99 | 0 | 6.28 | 0.01 | 0.03 | 0 | 0 | 0 | 0 | 0.05 | 0.02 |
| 5.65 | 0.58 | 1.63 | 1.25 | 3.28 | 2.70 | 0 | 3.93 | 0 | 0.01 | 0 | 0 | 0 | 0 | 0.14 | 0.02 |
| 5.75 | 0.72 | 1.63 | 0.68 | 3.90 | 3.04 | 0 | 1.26 | 0.01 | 0.05 | 0 | 0 | 0 | 0 | 0.21 | 0 |
| 5.85 | 0.98 | 1.54 | 0.80 | 3.67 | 2.79 | 0 | 0.73 | 0.01 | 0.10 | 0 | 0 | 0 | 0 | 0.27 | 0 |
| 5.95 | 1.18 | 1.39 | 0.96 | 2.53 | 2.26 | 0 | 0.15 | 0.10 | 0.21 | 0 | 0 | 0 | 0 | 0.27 | 0 |

At 450 K:

| r (Å) | Cl–Cl | Cl–Mn | Cl–Co | Cl–Sr | Cl–Eu | Mn–Mn | Mn–Co | Mn–Sr | Mn–Eu | Co–Co | Co–Sr | Co–Eu | Sr–Sr | Sr–Eu | Eu–Eu |
| --- | --- | --- | --- | --- | --- | --- | --- | --- | --- | --- | --- | --- | --- | --- | --- |
| 2.05 | 0 | 0 | 0.08 | 0 | 0 | 0 | 0 | 0 | 0 | 0 | 0 | 0 | 0 | 0 | 0 |
| 2.15 | 0 | 0.01 | 2.65 | 0 | 0 | 0 | 0 | 0 | 0 | 0 | 0 | 0 | 0 | 0 | 0 |
| 2.25 | 0 | 0.26 | 10.63 | 0 | 0 | 0 | 0 | 0 | 0 | 0 | 0 | 0 | 0 | 0 | 0 |
| 2.35 | 0 | 2.28 | 8.48 | 0 | 0 | 0 | 0 | 0 | 0 | 0 | 0 | 0 | 0 | 0 | 0 |
| 2.45 | 0 | 6.40 | 2.29 | 0 | 0 | 0 | 0 | 0 | 0 | 0 | 0 | 0 | 0 | 0 | 0 |
| 2.55 | 0 | 7.59 | 0.34 | 0.01 | 0.01 | 0 | 0 | 0 | 0 | 0 | 0 | 0 | 0 | 0 | 0 |
| 2.65 | 0 | 5.15 | 0.06 | 0.19 | 0.23 | 0 | 0 | 0 | 0 | 0 | 0 | 0 | 0 | 0 | 0 |
| 2.75 | 0 | 3.12 | 0.06 | 1.76 | 2.08 | 0 | 0 | 0 | 0 | 0 | 0 | 0 | 0 | 0 | 0 |
| 2.85 | 0 | 1.65 | 0.11 | 5.09 | 5.45 | 0 | 0 | 0 | 0 | 0 | 0 | 0 | 0 | 0 | 0 |
| 2.95 | 0.03 | 1.01 | 0.19 | 7.07 | 6.83 | 0 | 0 | 0 | 0 | 0 | 0 | 0 | 0 | 0 | 0 |
| 3.05 | 0.14 | 0.48 | 0.17 | 5.89 | 5.92 | 0 | 0 | 0 | 0 | 0 | 0 | 0 | 0 | 0 | 0 |
| 3.15 | 0.65 | 0.24 | 0.31 | 3.95 | 3.56 | 0 | 0 | 0 | 0 | 0 | 0 | 0 | 0 | 0 | 0 |
| 3.25 | 1.64 | 0.20 | 0.69 | 2.08 | 1.98 | 0 | 0 | 0 | 0 | 0 | 0 | 0 | 0 | 0 | 0 |
| 3.35 | 2.72 | 0.14 | 0.76 | 1.11 | 1.04 | 0 | 0 | 0 | 0 | 0 | 0 | 0 | 0 | 0 | 0 |
| 3.45 | 3.21 | 0.15 | 0.67 | 0.51 | 0.49 | 0 | 0 | 0 | 0 | 0 | 0 | 0 | 0 | 0 | 0 |
| 3.55 | 3.05 | 0.22 | 0.96 | 0.26 | 0.24 | 0 | 0 | 0 | 0 | 0 | 0 | 0 | 0 | 0 | 0 |
| 3.65 | 2.41 | 0.32 | 1.11 | 0.13 | 0.13 | 0 | 0 | 0 | 0 | 0 | 0 | 0 | 0 | 0 | 0 |
| 3.75 | 1.72 | 0.54 | 1.00 | 0.06 | 0.12 | 0 | 0 | 0 | 0 | 0 | 0 | 0 | 0 | 0 | 0 |
| 3.85 | 1.26 | 0.56 | 1.08 | 0.04 | 0.08 | 0 | 0.09 | 0 | 0 | 0 | 0 | 0 | 0 | 0 | 0 |
| 3.95 | 0.95 | 0.63 | 0.85 | 0.02 | 0.03 | 0.08 | 0.42 | 0.04 | 0.03 | 0 | 0 | 0 | 0 | 0 | 0 |
| 4.05 | 0.71 | 0.60 | 0.74 | 0.01 | 0.02 | 0 | 1.45 | 0.05 | 0.32 | 0 | 0.08 | 0.05 | 0 | 0 | 0 |
| 4.15 | 0.57 | 0.45 | 0.45 | 0.01 | 0.02 | 0.23 | 2.68 | 0.42 | 0.92 | 0 | 0.43 | 0.56 | 0.01 | 0 | 0 |
| 4.25 | 0.50 | 0.39 | 0.18 | 0.01 | 0.02 | 0.58 | 5.47 | 0.96 | 2.43 | 0 | 0.87 | 2.48 | 0 | 0 | 0.10 |
| 4.35 | 0.52 | 0.23 | 0.13 | 0.03 | 0.05 | 1.32 | 8.44 | 1.90 | 3.86 | 0 | 2.09 | 4.87 | 0.02 | 0.02 | 0.12 |
| 4.45 | 0.63 | 0.23 | 0.14 | 0.04 | 0.09 | 3.79 | 7.95 | 2.59 | 4.80 | 0 | 3.31 | 6.70 | 0.26 | 0.08 | 0.50 |
| 4.55 | 0.74 | 0.26 | 0.16 | 0.07 | 0.17 | 5.73 | 7.08 | 2.34 | 4.52 | 0 | 4.04 | 8.15 | 0.85 | 0.28 | 1.44 |
| 4.65 | 0.95 | 0.34 | 0.25 | 0.13 | 0.35 | 7.27 | 3.91 | 1.73 | 3.28 | 0 | 4.06 | 6.45 | 2.92 | 1.08 | 3.88 |
| 4.75 | 1.21 | 0.51 | 0.41 | 0.17 | 0.38 | 7.15 | 3.16 | 1.79 | 3.12 | 0 | 2.34 | 5.51 | 5.98 | 2.33 | 6.60 |
| 4.85 | 1.42 | 0.84 | 0.57 | 0.26 | 0.54 | 4.10 | 3.30 | 1.80 | 3.76 | 0 | 1.03 | 1.88 | 9.01 | 3.70 | 9.01 |
| 4.95 | 1.46 | 1.00 | 0.83 | 0.33 | 0.71 | 2.59 | 3.84 | 1.97 | 3.75 | 0 | 0.29 | 0.65 | 9.93 | 3.86 | 11.12 |
| 5.05 | 1.43 | 1.38 | 1.20 | 0.40 | 0.73 | 1.45 | 4.46 | 1.65 | 3.47 | 0 | 0.10 | 0.14 | 8.19 | 3.20 | 10.31 |
| 5.15 | 1.38 | 1.54 | 1.94 | 0.49 | 0.88 | 0.60 | 6.42 | 1.43 | 3.01 | 0 | 0.02 | 0 | 4.91 | 1.95 | 6.43 |
| 5.25 | 1.16 | 1.86 | 2.52 | 0.66 | 0.99 | 0.38 | 7.81 | 0.74 | 1.76 | 0 | 0 | 0 | 2.46 | 0.79 | 3.88 |
| 5.35 | 0.92 | 1.75 | 2.97 | 0.98 | 1.11 | 0 | 7.61 | 0.52 | 0.83 | 0 | 0 | 0 | 0.93 | 0.32 | 1.71 |
| 5.45 | 0.77 | 1.75 | 2.89 | 1.40 | 1.45 | 0 | 6.50 | 0.16 | 0.39 | 0 | 0 | 0 | 0.31 | 0.10 | 0.81 |
| 5.55 | 0.65 | 1.75 | 2.31 | 2.08 | 1.84 | 0 | 5.67 | 0.07 | 0.14 | 0 | 0 | 0 | 0.09 | 0.07 | 0.15 |
| 5.65 | 0.64 | 1.70 | 1.59 | 2.78 | 2.40 | 0 | 3.97 | 0.03 | 0.03 | 0 | 0 | 0 | 0.02 | 0.13 | 0.07 |
| 5.75 | 0.78 | 1.62 | 1.11 | 3.27 | 2.50 | 0 | 2.56 | 0.01 | 0.04 | 0 | 0 | 0 | 0 | 0.16 | 0 |
| 5.85 | 0.94 | 1.59 | 0.97 | 3.24 | 2.65 | 0 | 1.01 | 0.04 | 0.09 | 0 | 0 | 0 | 0 | 0.23 | 0 |
| 5.95 | 1.02 | 1.34 | 0.78 | 2.65 | 2.22 | 0 | 0.49 | 0.16 | 0.24 | 0 | 0 | 0 | 0 | 0.27 | 0 |

At 600 K:

| r (Å) | Cl–Cl | Cl–Mn | Cl–Co | Cl–Sr | Cl–Eu | Mn–Mn | Mn–Co | Mn–Sr | Mn–Eu | Co–Co | Co–Sr | Co–Eu | Sr–Sr | Sr–Eu | Eu–Eu |
| --- | --- | --- | --- | --- | --- | --- | --- | --- | --- | --- | --- | --- | --- | --- | --- |
| 2.05 | 0 | 0 | 0.29 | 0 | 0 | 0 | 0 | 0 | 0 | 0 | 0 | 0 | 0 | 0 | 0 |
| 2.15 | 0 | 0.06 | 3.23 | 0 | 0 | 0 | 0 | 0 | 0 | 0 | 0 | 0 | 0 | 0 | 0 |
| 2.25 | 0 | 0.97 | 9.13 | 0 | 0 | 0 | 0 | 0 | 0 | 0 | 0 | 0 | 0 | 0 | 0 |
| 2.35 | 0 | 4.25 | 8.02 | 0 | 0 | 0 | 0 | 0 | 0 | 0 | 0 | 0 | 0 | 0 | 0 |
| 2.45 | 0 | 6.26 | 3.06 | 0 | 0 | 0 | 0 | 0 | 0 | 0 | 0 | 0 | 0 | 0 | 0 |
| 2.55 | 0 | 6.29 | 0.87 | 0.04 | 0.09 | 0 | 0 | 0 | 0 | 0 | 0 | 0 | 0 | 0 | 0 |
| 2.65 | 0 | 4.06 | 0.16 | 0.60 | 0.79 | 0 | 0 | 0 | 0 | 0 | 0 | 0 | 0 | 0 | 0 |
| 2.75 | 0 | 2.37 | 0.12 | 2.64 | 2.78 | 0 | 0 | 0 | 0 | 0 | 0 | 0 | 0 | 0 | 0 |
| 2.85 | 0.01 | 1.40 | 0.10 | 4.96 | 5.10 | 0 | 0 | 0 | 0 | 0 | 0 | 0 | 0 | 0 | 0 |
| 2.95 | 0.06 | 0.79 | 0.13 | 5.80 | 5.91 | 0 | 0 | 0 | 0 | 0 | 0 | 0 | 0 | 0 | 0 |
| 3.05 | 0.24 | 0.52 | 0.07 | 5.20 | 4.92 | 0 | 0 | 0 | 0 | 0 | 0 | 0 | 0 | 0 | 0 |
| 3.15 | 0.69 | 0.43 | 0.18 | 3.40 | 3.17 | 0 | 0 | 0 | 0 | 0 | 0 | 0 | 0 | 0 | 0 |
| 3.25 | 1.48 | 0.36 | 0.23 | 2.12 | 2.15 | 0 | 0 | 0 | 0 | 0 | 0 | 0 | 0 | 0 | 0 |
| 3.35 | 2.17 | 0.35 | 0.33 | 1.37 | 1.19 | 0 | 0 | 0 | 0 | 0 | 0 | 0 | 0 | 0 | 0 |
| 3.45 | 2.81 | 0.36 | 0.55 | 0.85 | 0.82 | 0 | 0 | 0 | 0 | 0 | 0 | 0 | 0 | 0 | 0 |
| 3.55 | 2.75 | 0.35 | 0.51 | 0.50 | 0.51 | 0 | 0.11 | 0 | 0 | 0 | 0 | 0 | 0 | 0 | 0 |
| 3.65 | 2.46 | 0.32 | 0.81 | 0.30 | 0.35 | 0 | 0.10 | 0 | 0 | 0 | 0.03 | 0 | 0 | 0 | 0 |
| 3.75 | 1.97 | 0.31 | 0.68 | 0.20 | 0.20 | 0 | 0.29 | 0 | 0 | 0 | 0.22 | 0.13 | 0 | 0 | 0 |
| 3.85 | 1.60 | 0.36 | 0.80 | 0.18 | 0.19 | 0 | 0.27 | 0 | 0.03 | 0 | 0.03 | 0.18 | 0 | 0 | 0 |
| 3.95 | 1.19 | 0.40 | 0.86 | 0.13 | 0.18 | 0.09 | 0.52 | 0.06 | 0.35 | 0 | 0.17 | 0.63 | 0 | 0 | 0 |
| 4.05 | 1.02 | 0.38 | 0.79 | 0.10 | 0.18 | 0.24 | 1.06 | 0.25 | 0.71 | 0 | 0.41 | 0.93 | 0 | 0 | 0 |
| 4.15 | 0.82 | 0.36 | 0.80 | 0.09 | 0.16 | 0.16 | 2.81 | 0.56 | 1.23 | 0 | 0.65 | 1.10 | 0.03 | 0 | 0.04 |
| 4.25 | 0.72 | 0.37 | 0.59 | 0.12 | 0.18 | 0.59 | 3.73 | 0.91 | 2.69 | 0 | 1.27 | 1.24 | 0.09 | 0.02 | 0.13 |
| 4.35 | 0.68 | 0.37 | 0.78 | 0.14 | 0.18 | 2.78 | 5.78 | 1.32 | 2.69 | 0 | 1.68 | 3.94 | 0.28 | 0.07 | 0.38 |
| 4.45 | 0.73 | 0.41 | 0.61 | 0.17 | 0.25 | 3.06 | 6.39 | 1.63 | 3.36 | 0 | 2.25 | 4.54 | 0.81 | 0.24 | 1.39 |
| 4.55 | 0.76 | 0.52 | 0.66 | 0.21 | 0.29 | 4.30 | 6.25 | 2.02 | 4.29 | 0 | 2.65 | 5.25 | 1.88 | 0.77 | 2.89 |
| 4.65 | 0.90 | 0.51 | 0.63 | 0.25 | 0.36 | 6.86 | 6.66 | 2.22 | 3.62 | 0 | 2.73 | 5.75 | 3.52 | 1.51 | 4.85 |
| 4.75 | 1.05 | 0.65 | 0.66 | 0.28 | 0.35 | 5.03 | 7.53 | 2.18 | 4.21 | 0 | 2.23 | 4.59 | 5.53 | 2.27 | 6.59 |
| 4.85 | 1.10 | 0.81 | 0.93 | 0.34 | 0.47 | 3.79 | 5.84 | 1.77 | 3.72 | 0 | 1.49 | 4.17 | 6.65 | 2.85 | 7.62 |
| 4.95 | 1.18 | 1.05 | 0.88 | 0.35 | 0.57 | 3.58 | 6.22 | 1.84 | 3.20 | 0 | 1.03 | 2.39 | 7.17 | 2.73 | 8.12 |
| 5.05 | 1.18 | 1.18 | 1.19 | 0.44 | 0.68 | 2.12 | 7.10 | 1.40 | 2.88 | 0 | 0.72 | 0.88 | 7.02 | 2.54 | 7.45 |
| 5.15 | 1.16 | 1.39 | 1.53 | 0.57 | 0.82 | 1.22 | 5.50 | 1.12 | 2.75 | 0 | 0.65 | 0.54 | 5.29 | 1.96 | 5.63 |
| 5.25 | 0.99 | 1.51 | 1.78 | 0.72 | 0.93 | 0.64 | 5.82 | 0.91 | 1.83 | 0 | 0.20 | 0.29 | 3.67 | 1.29 | 4.57 |
| 5.35 | 0.90 | 1.67 | 2.13 | 0.96 | 1.13 | 0.24 | 5.89 | 0.80 | 1.15 | 0 | 0.14 | 0.13 | 2.15 | 0.93 | 3.10 |
| 5.45 | 0.84 | 1.79 | 2.05 | 1.34 | 1.46 | 0.27 | 4.08 | 0.50 | 0.76 | 0 | 0.06 | 0.03 | 1.17 | 0.43 | 1.90 |
| 5.55 | 0.76 | 1.87 | 2.02 | 1.75 | 1.61 | 0.13 | 3.46 | 0.32 | 0.44 | 0.18 | 0.01 | 0.20 | 0.59 | 0.28 | 0.96 |
| 5.65 | 0.79 | 1.86 | 1.95 | 2.11 | 1.84 | 0.13 | 3.09 | 0.16 | 0.37 | 0.17 | 0.01 | 0.11 | 0.26 | 0.14 | 0.87 |
| 5.75 | 0.84 | 1.74 | 1.59 | 2.36 | 2.02 | 0.08 | 2.69 | 0.07 | 0.31 | 0.16 | 0.01 | 0.05 | 0.13 | 0.15 | 0.25 |
| 5.85 | 0.90 | 1.63 | 1.13 | 2.40 | 2.04 | 0.04 | 1.73 | 0.08 | 0.24 | 0.16 | 0.03 | 0.05 | 0.07 | 0.12 | 0.09 |
| 5.95 | 0.87 | 1.40 | 0.90 | 2.33 | 1.94 | 0 | 1.52 | 0.07 | 0.22 | 0.46 | 0.01 | 0.13 | 0.01 | 0.15 | 0.03 |

At 750 K:

| r (Å) | Cl–Cl | Cl–Mn | Cl–Co | Cl–Sr | Cl–Eu | Mn–Mn | Mn–Co | Mn–Sr | Mn–Eu | Co–Co | Co–Sr | Co–Eu | Sr–Sr | Sr–Eu | Eu–Eu |
| --- | --- | --- | --- | --- | --- | --- | --- | --- | --- | --- | --- | --- | --- | --- | --- |
| 2.05 | 0 | 0.01 | 0.40 | 0 | 0 | 0 | 0 | 0 | 0 | 0 | 0 | 0 | 0 | 0 | 0 |
| 2.15 | 0 | 0.22 | 3.75 | 0 | 0 | 0 | 0 | 0 | 0 | 0 | 0 | 0 | 0 | 0 | 0 |
| 2.25 | 0 | 1.55 | 8.68 | 0 | 0 | 0 | 0 | 0 | 0 | 0 | 0 | 0 | 0 | 0 | 0 |
| 2.35 | 0 | 4.01 | 7.23 | 0 | 0 | 0 | 0 | 0 | 0 | 0 | 0 | 0 | 0 | 0 | 0 |
| 2.45 | 0 | 6.61 | 3.55 | 0.01 | 0.02 | 0 | 0 | 0 | 0 | 0 | 0 | 0 | 0 | 0 | 0 |
| 2.55 | 0 | 5.05 | 1.07 | 0.11 | 0.14 | 0 | 0 | 0 | 0 | 0 | 0 | 0 | 0 | 0 | 0 |
| 2.65 | 0 | 3.74 | 0.29 | 0.79 | 1.14 | 0 | 0 | 0 | 0 | 0 | 0 | 0 | 0 | 0 | 0 |
| 2.75 | 0 | 2.34 | 0.20 | 2.76 | 3.40 | 0 | 0 | 0 | 0 | 0 | 0 | 0 | 0 | 0 | 0 |
| 2.85 | 0.02 | 1.43 | 0.19 | 4.97 | 4.74 | 0 | 0 | 0 | 0 | 0 | 0 | 0 | 0 | 0 | 0 |
| 2.95 | 0.10 | 1.03 | 0.18 | 5.40 | 5.15 | 0 | 0 | 0 | 0 | 0 | 0 | 0 | 0 | 0 | 0 |
| 3.05 | 0.36 | 0.76 | 0.22 | 4.51 | 4.42 | 0 | 0 | 0 | 0 | 0 | 0 | 0 | 0 | 0 | 0 |
| 3.15 | 0.79 | 0.52 | 0.26 | 3.43 | 3.20 | 0 | 0 | 0 | 0 | 0 | 0 | 0 | 0 | 0 | 0 |
| 3.25 | 1.48 | 0.40 | 0.34 | 2.21 | 2.22 | 0 | 0 | 0 | 0 | 0 | 0 | 0 | 0 | 0 | 0 |
| 3.35 | 2.14 | 0.43 | 0.54 | 1.40 | 1.33 | 0 | 0 | 0 | 0 | 0 | 0 | 0 | 0 | 0 | 0 |
| 3.45 | 2.47 | 0.44 | 0.49 | 0.96 | 0.91 | 0 | 0 | 0 | 0 | 0 | 0.04 | 0 | 0 | 0 | 0 |
| 3.55 | 2.60 | 0.32 | 0.57 | 0.62 | 0.60 | 0 | 0 | 0 | 0 | 0 | 0 | 0 | 0 | 0 | 0 |
| 3.65 | 2.42 | 0.43 | 0.60 | 0.39 | 0.45 | 0 | 0.10 | 0 | 0 | 0 | 0.03 | 0.27 | 0 | 0 | 0 |
| 3.75 | 1.97 | 0.35 | 0.79 | 0.29 | 0.29 | 0 | 0.48 | 0.05 | 0.06 | 0 | 0 | 0.13 | 0 | 0 | 0 |
| 3.85 | 1.64 | 0.40 | 0.76 | 0.19 | 0.23 | 0.09 | 0.55 | 0.02 | 0.12 | 0 | 0.09 | 0.49 | 0 | 0 | 0 |
| 3.95 | 1.32 | 0.46 | 0.75 | 0.15 | 0.20 | 0.26 | 1.13 | 0.14 | 0.29 | 0 | 0.26 | 0.93 | 0 | 0 | 0 |
| 4.05 | 1.05 | 0.48 | 0.85 | 0.13 | 0.14 | 0.58 | 1.75 | 0.29 | 0.44 | 0 | 0.55 | 0.88 | 0.01 | 0.01 | 0 |
| 4.15 | 0.88 | 0.37 | 0.72 | 0.11 | 0.17 | 0.47 | 3.08 | 0.50 | 1.05 | 0 | 0.55 | 1.89 | 0.02 | 0 | 0.11 |
| 4.25 | 0.77 | 0.43 | 0.65 | 0.11 | 0.22 | 1.66 | 4.00 | 0.93 | 1.85 | 0 | 1.10 | 2.27 | 0.16 | 0.07 | 0.10 |
| 4.35 | 0.76 | 0.41 | 0.57 | 0.14 | 0.20 | 2.45 | 4.68 | 1.40 | 2.99 | 0 | 1.53 | 3.41 | 0.29 | 0.14 | 0.61 |
| 4.45 | 0.74 | 0.45 | 0.55 | 0.13 | 0.26 | 3.77 | 6.88 | 1.65 | 3.58 | 0 | 1.97 | 4.54 | 0.94 | 0.44 | 1.40 |
| 4.55 | 0.81 | 0.50 | 0.56 | 0.16 | 0.27 | 4.28 | 6.57 | 2.01 | 3.89 | 0 | 2.39 | 4.99 | 1.88 | 0.71 | 2.96 |
| 4.65 | 0.88 | 0.60 | 0.61 | 0.21 | 0.35 | 6.05 | 6.75 | 2.05 | 3.99 | 0 | 2.75 | 5.33 | 3.51 | 1.22 | 4.14 |
| 4.75 | 0.96 | 0.68 | 0.72 | 0.28 | 0.43 | 4.46 | 6.69 | 2.06 | 3.80 | 0 | 2.07 | 3.95 | 5.01 | 1.98 | 6.14 |
| 4.85 | 1.08 | 0.85 | 0.84 | 0.31 | 0.50 | 3.70 | 5.79 | 1.91 | 3.71 | 0 | 1.89 | 3.21 | 6.53 | 2.51 | 7.02 |
| 4.95 | 1.06 | 0.99 | 1.05 | 0.41 | 0.60 | 2.35 | 5.17 | 1.78 | 3.93 | 0 | 1.19 | 2.31 | 6.55 | 2.76 | 7.51 |
| 5.05 | 1.10 | 1.10 | 1.15 | 0.47 | 0.72 | 1.60 | 6.37 | 1.39 | 2.64 | 0 | 0.84 | 1.67 | 6.33 | 2.32 | 7.36 |
| 5.15 | 1.07 | 1.32 | 1.46 | 0.59 | 0.81 | 1.29 | 5.14 | 1.15 | 2.46 | 0 | 0.60 | 1.13 | 5.24 | 1.97 | 6.46 |
| 5.25 | 1.02 | 1.51 | 1.72 | 0.82 | 0.95 | 1.04 | 5.88 | 1.00 | 2.05 | 0 | 0.25 | 0.33 | 3.89 | 1.56 | 4.80 |
| 5.35 | 0.95 | 1.63 | 1.90 | 1.05 | 1.15 | 0.62 | 5.14 | 0.67 | 1.38 | 0 | 0.17 | 0.09 | 2.68 | 1.05 | 3.30 |
| 5.45 | 0.89 | 1.78 | 2.12 | 1.32 | 1.36 | 0.60 | 4.27 | 0.43 | 0.92 | 0 | 0.12 | 0.15 | 1.43 | 0.59 | 2.29 |
| 5.55 | 0.86 | 1.71 | 1.97 | 1.65 | 1.56 | 0.26 | 3.72 | 0.38 | 0.60 | 0 | 0.04 | 0.06 | 0.96 | 0.38 | 1.20 |
| 5.65 | 0.87 | 1.75 | 1.87 | 1.95 | 1.75 | 0.13 | 3.29 | 0.18 | 0.38 | 0 | 0.06 | 0.06 | 0.52 | 0.31 | 0.68 |
| 5.75 | 0.86 | 1.71 | 1.53 | 2.19 | 1.92 | 0.04 | 2.72 | 0.14 | 0.40 | 0 | 0.03 | 0.08 | 0.22 | 0.23 | 0.46 |
| 5.85 | 0.91 | 1.54 | 1.36 | 2.30 | 1.95 | 0.08 | 2.71 | 0.15 | 0.24 | 0.32 | 0.05 | 0 | 0.12 | 0.16 | 0.27 |
| 5.95 | 0.89 | 1.41 | 1.01 | 2.21 | 1.78 | 0.19 | 1.50 | 0.19 | 0.33 | 0.31 | 0.04 | 0.03 | 0.05 | 0.14 | 0.12 |

At 900 K:

| r (Å) | Cl–Cl | Cl–Mn | Cl–Co | Cl–Sr | Cl–Eu | Mn–Mn | Mn–Co | Mn–Sr | Mn–Eu | Co–Co | Co–Sr | Co–Eu | Sr–Sr | Sr–Eu | Eu–Eu |
| --- | --- | --- | --- | --- | --- | --- | --- | --- | --- | --- | --- | --- | --- | --- | --- |
| 2.05 | 0 | 0.03 | 0.52 | 0 | 0 | 0 | 0 | 0 | 0 | 0 | 0 | 0 | 0 | 0 | 0 |
| 2.15 | 0 | 0.46 | 3.05 | 0 | 0 | 0 | 0 | 0 | 0 | 0 | 0 | 0 | 0 | 0 | 0 |
| 2.25 | 0 | 2.55 | 7.29 | 0 | 0 | 0 | 0 | 0 | 0 | 0 | 0 | 0 | 0 | 0 | 0 |
| 2.35 | 0 | 5.25 | 7.76 | 0 | 0 | 0 | 0 | 0 | 0 | 0 | 0 | 0 | 0 | 0 | 0 |
| 2.45 | 0 | 5.90 | 3.91 | 0 | 0.01 | 0 | 0 | 0 | 0 | 0 | 0 | 0 | 0 | 0 | 0 |
| 2.55 | 0 | 4.94 | 2.00 | 0.23 | 0.30 | 0 | 0 | 0 | 0 | 0 | 0 | 0 | 0 | 0 | 0 |
| 2.65 | 0 | 3.12 | 0.91 | 1.16 | 1.50 | 0 | 0 | 0 | 0 | 0 | 0 | 0 | 0 | 0 | 0 |
| 2.75 | 0 | 1.90 | 0.60 | 2.97 | 3.24 | 0 | 0 | 0 | 0 | 0 | 0 | 0 | 0 | 0 | 0 |
| 2.85 | 0.04 | 1.15 | 0.43 | 4.72 | 4.39 | 0 | 0 | 0 | 0 | 0 | 0 | 0 | 0 | 0 | 0 |
| 2.95 | 0.17 | 0.84 | 0.30 | 4.83 | 4.68 | 0 | 0.16 | 0 | 0 | 0 | 0 | 0 | 0 | 0 | 0 |
| 3.05 | 0.42 | 0.54 | 0.26 | 3.99 | 4.11 | 0 | 0 | 0 | 0 | 0 | 0 | 0 | 0 | 0 | 0 |
| 3.15 | 0.84 | 0.49 | 0.25 | 3.05 | 2.96 | 0.14 | 0 | 0 | 0 | 0 | 0 | 0 | 0 | 0 | 0 |
| 3.25 | 1.44 | 0.38 | 0.31 | 2.18 | 2.04 | 0.13 | 0.27 | 0 | 0 | 0 | 0 | 0 | 0 | 0 | 0 |
| 3.35 | 1.94 | 0.44 | 0.22 | 1.47 | 1.70 | 0.12 | 0.38 | 0 | 0 | 0 | 0 | 0.08 | 0 | 0 | 0 |
| 3.45 | 2.25 | 0.36 | 0.37 | 1.08 | 1.03 | 0.35 | 0.82 | 0.02 | 0.04 | 0 | 0.12 | 0.08 | 0 | 0 | 0 |
| 3.55 | 2.34 | 0.37 | 0.41 | 0.73 | 0.73 | 0.22 | 0.66 | 0.02 | 0.11 | 0 | 0.15 | 0.22 | 0 | 0 | 0.05 |
| 3.65 | 2.22 | 0.33 | 0.50 | 0.54 | 0.56 | 0.31 | 0.95 | 0.07 | 0.17 | 0 | 0.35 | 0.35 | 0 | 0 | 0 |
| 3.75 | 2.06 | 0.39 | 0.49 | 0.41 | 0.47 | 0.29 | 2.79 | 0.22 | 0.70 | 0 | 0.50 | 0.40 | 0.01 | 0 | 0 |
| 3.85 | 1.79 | 0.29 | 0.60 | 0.36 | 0.36 | 0.85 | 3.02 | 0.33 | 0.94 | 0 | 0.38 | 1.50 | 0.01 | 0 | 0.13 |
| 3.95 | 1.50 | 0.40 | 0.55 | 0.33 | 0.35 | 0.63 | 4.20 | 0.52 | 0.66 | 0 | 0.66 | 1.49 | 0.03 | 0.02 | 0.16 |
| 4.05 | 1.19 | 0.44 | 0.63 | 0.28 | 0.32 | 1.02 | 3.32 | 0.60 | 1.50 | 0 | 0.85 | 1.59 | 0.07 | 0.02 | 0.30 |
| 4.15 | 1.09 | 0.46 | 0.70 | 0.28 | 0.33 | 1.38 | 4.48 | 0.99 | 2.44 | 0 | 0.87 | 1.78 | 0.17 | 0.07 | 0.79 |
| 4.25 | 0.90 | 0.50 | 0.75 | 0.27 | 0.31 | 2.24 | 4.65 | 1.19 | 2.97 | 0 | 0.85 | 1.80 | 0.46 | 0.22 | 1.03 |
| 4.35 | 0.89 | 0.61 | 0.86 | 0.26 | 0.30 | 1.85 | 5.25 | 1.54 | 3.23 | 0 | 1.08 | 2.81 | 0.87 | 0.28 | 1.87 |
| 4.45 | 0.80 | 0.62 | 0.93 | 0.26 | 0.34 | 1.56 | 4.17 | 1.46 | 2.93 | 0 | 1.13 | 2.78 | 1.45 | 0.56 | 2.13 |
| 4.55 | 0.83 | 0.80 | 0.96 | 0.29 | 0.38 | 1.49 | 5.75 | 1.62 | 3.20 | 0 | 1.08 | 2.89 | 2.31 | 1.05 | 3.10 |
| 4.65 | 0.81 | 0.77 | 0.86 | 0.32 | 0.39 | 1.68 | 4.99 | 1.62 | 3.07 | 0 | 1.40 | 2.89 | 3.63 | 1.34 | 3.80 |
| 4.75 | 0.83 | 0.78 | 1.13 | 0.36 | 0.42 | 1.87 | 4.66 | 1.66 | 2.96 | 0 | 1.37 | 2.81 | 4.32 | 1.63 | 4.77 |
| 4.85 | 0.87 | 1.06 | 1.14 | 0.40 | 0.51 | 1.72 | 3.63 | 1.62 | 2.60 | 0 | 1.57 | 3.29 | 4.75 | 1.93 | 5.82 |
| 4.95 | 0.92 | 1.07 | 1.24 | 0.44 | 0.61 | 2.57 | 3.78 | 1.26 | 2.46 | 0.23 | 1.14 | 2.36 | 5.26 | 2.08 | 5.38 |
| 5.05 | 0.93 | 1.20 | 1.25 | 0.54 | 0.65 | 1.65 | 3.47 | 1.34 | 1.92 | 0.22 | 0.97 | 2.01 | 4.47 | 1.94 | 5.04 |
| 5.15 | 0.93 | 1.28 | 1.31 | 0.60 | 0.70 | 0.95 | 3.06 | 1.04 | 2.11 | 0 | 0.74 | 2.04 | 4.41 | 1.63 | 4.25 |
| 5.25 | 0.93 | 1.39 | 1.39 | 0.79 | 0.92 | 1.32 | 3.15 | 0.88 | 1.66 | 0.20 | 0.58 | 1.42 | 3.70 | 1.32 | 4.06 |
| 5.35 | 0.96 | 1.43 | 1.43 | 0.90 | 1.06 | 1.08 | 3.32 | 0.91 | 1.37 | 0.19 | 0.59 | 0.81 | 3.23 | 1.21 | 3.13 |
| 5.45 | 0.95 | 1.52 | 1.62 | 1.10 | 1.11 | 1.32 | 3.16 | 0.57 | 0.90 | 0.94 | 0.36 | 0.69 | 2.37 | 0.89 | 2.76 |
| 5.55 | 0.92 | 1.59 | 1.44 | 1.34 | 1.31 | 1.27 | 3.10 | 0.44 | 1.04 | 0.36 | 0.48 | 0.73 | 1.62 | 0.77 | 2.89 |
| 5.65 | 0.93 | 1.57 | 1.34 | 1.58 | 1.48 | 1.18 | 3.16 | 0.29 | 0.66 | 0.87 | 0.44 | 0.82 | 1.21 | 0.57 | 1.82 |
| 5.75 | 0.93 | 1.46 | 1.34 | 1.73 | 1.57 | 0.89 | 2.76 | 0.31 | 0.58 | 0 | 0.45 | 0.48 | 0.88 | 0.44 | 1.17 |
| 5.85 | 0.91 | 1.42 | 1.28 | 1.77 | 1.59 | 1.23 | 2.25 | 0.27 | 0.52 | 0.49 | 0.31 | 0.57 | 0.57 | 0.30 | 1.09 |
| 5.95 | 0.91 | 1.32 | 1.11 | 1.80 | 1.68 | 0.71 | 2.37 | 0.29 | 0.52 | 0.79 | 0.36 | 0.34 | 0.43 | 0.21 | 0.95 |

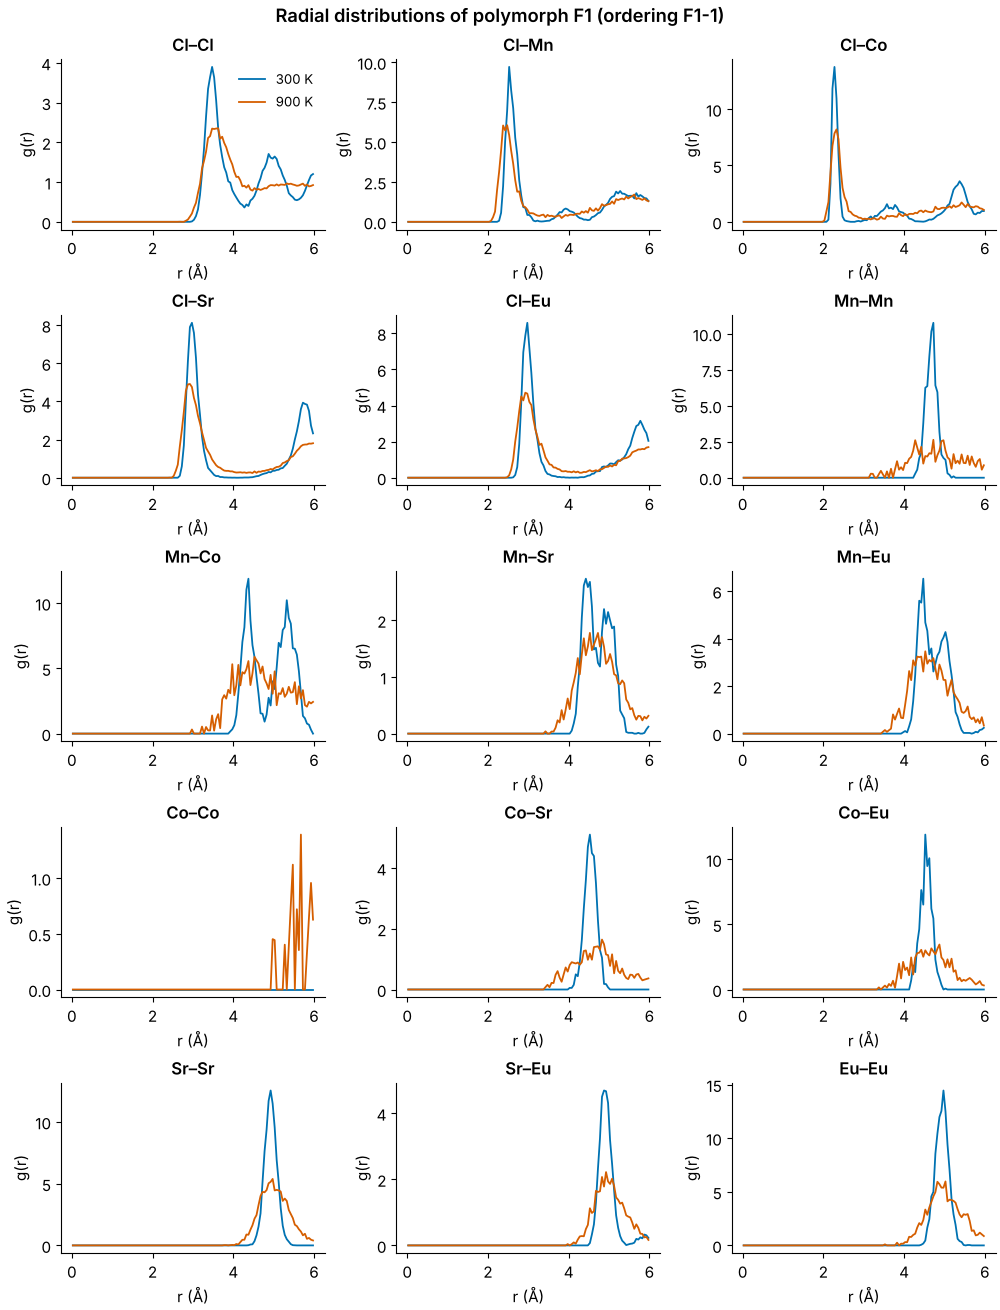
The radial distribution of each pair of elements in polymorph F1 (ordering F1-1), at 300 and 900 K.

The number of neighbours is the integral of 4πr²ρ g(r) out to the minimum after the first peak, on the finer steps. A peak under 0.8 doesn't count, and a pair is left out unless g(r), smoothed, then falls to under 1 and under 0.6 of the peak within the range gathered.

| T (K) | Pair | Peak (Å) | Height | Minimum (Å) | Of the second round the first | Of the first round the second |
| --- | --- | --- | --- | --- | --- | --- |
| 300 | Cl–Cl | 3.48 | 3.9 | 4.30 | 7.80 | 7.80 |
| 450 | Cl–Cl | 3.43 | 3.2 | 4.30 | 7.81 | 7.81 |
| 600 | Cl–Cl | 3.48 | 2.9 | 4.35 | 8.18 | 8.18 |
| 750 | Cl–Cl | 3.53 | 2.6 | 4.45 | 8.58 | 8.58 |
| 900 | Cl–Cl | 3.62 | 2.4 | 4.70 | 9.85 | 9.85 |
| 300 | Cl–Mn | 2.53 | 9.7 | 3.35 | 0.50 | 6.00 |
| 450 | Cl–Mn | 2.53 | 8.2 | 3.40 | 0.50 | 6.00 |
| 600 | Cl–Mn | 2.53 | 7.0 | 3.75 | 0.51 | 6.16 |
| 750 | Cl–Mn | 2.48 | 7.0 | 3.60 | 0.50 | 5.95 |
| 900 | Cl–Mn | 2.48 | 6.1 | 3.85 | 0.50 | 5.95 |
| 300 | Cl–Co | 2.27 | 13.7 | 2.75 | 0.17 | 4.00 |
| 450 | Cl–Co | 2.27 | 12.9 | 2.75 | 0.17 | 4.01 |
| 600 | Cl–Co | 2.27 | 10.0 | 3.05 | 0.17 | 4.08 |
| 750 | Cl–Co | 2.27 | 10.6 | 2.85 | 0.17 | 4.05 |
| 900 | Cl–Co | 2.33 | 8.2 | 3.10 | 0.18 | 4.43 |
| 300 | Cl–Sr | 2.98 | 8.1 | 4.10 | 2.00 | 8.00 |
| 450 | Cl–Sr | 2.98 | 7.2 | 4.10 | 2.00 | 8.00 |
| 600 | Cl–Sr | 2.93 | 6.0 | 4.15 | 2.01 | 8.03 |
| 750 | Cl–Sr | 2.98 | 5.5 | 4.20 | 2.00 | 8.02 |
| 900 | Cl–Sr | 2.93 | 4.9 | 4.40 | 2.07 | 8.29 |
| 300 | Cl–Eu | 2.98 | 8.6 | 4.15 | 1.00 | 8.00 |
| 450 | Cl–Eu | 2.98 | 7.0 | 4.05 | 1.00 | 7.98 |
| 600 | Cl–Eu | 2.93 | 6.0 | 4.15 | 1.01 | 8.07 |
| 750 | Cl–Eu | 2.93 | 5.2 | 4.10 | 1.00 | 7.98 |
| 900 | Cl–Eu | 2.93 | 4.7 | 4.30 | 1.04 | 8.29 |
| 300 | Mn–Mn | 4.73 | 10.8 | 5.40 | 2.00 | 2.00 |
| 450 | Mn–Mn | 4.67 | 7.6 | 5.45 | 2.00 | 2.00 |
| 750 | Mn–Mn | 4.62 | 6.1 | 5.80 | 1.98 | 1.98 |
| 450 | Mn–Sr | 4.48 | 2.8 | 5.80 | 3.50 | 1.17 |
| 750 | Mn–Sr | 4.73 | 2.2 | 5.80 | 3.45 | 1.15 |
| 900 | Mn–Sr | 4.73 | 1.8 | 5.85 | 3.39 | 1.13 |
| 300 | Co–Sr | 4.53 | 5.1 | 5.15 | 3.00 | 0.50 |
| 450 | Co–Sr | 4.62 | 4.3 | 5.30 | 3.00 | 0.50 |
| 600 | Co–Sr | 4.62 | 3.0 | 5.70 | 3.00 | 0.50 |
| 750 | Co–Sr | 4.62 | 2.9 | 5.80 | 2.99 | 0.50 |
| 300 | Co–Eu | 4.53 | 11.9 | 5.20 | 3.00 | 1.00 |
| 450 | Co–Eu | 4.58 | 9.4 | 5.25 | 3.00 | 1.00 |
| 600 | Co–Eu | 4.62 | 6.3 | 5.85 | 2.99 | 1.00 |
| 300 | Sr–Sr | 4.93 | 12.5 | 5.70 | 8.67 | 8.67 |
| 450 | Sr–Sr | 4.93 | 10.4 | 5.85 | 8.67 | 8.67 |
| 300 | Sr–Eu | 4.88 | 4.7 | 5.50 | 1.67 | 3.34 |
| 450 | Sr–Eu | 4.93 | 4.2 | 5.55 | 1.67 | 3.35 |
| 300 | Eu–Eu | 4.98 | 14.4 | 5.80 | 5.33 | 5.33 |
| 450 | Eu–Eu | 5.03 | 11.9 | 5.80 | 5.33 | 5.33 |

#### Vibrational spectra

Each element's spectrum is the power of the Fourier transform of its velocities, in overlapping windows of 4 ps, with the frequencies corrected for the time step. For comparison the 648 harmonic modes of the same box were found at 0 K by finite displacements, up to 10.4 THz, and none is imaginary beyond 0.3i THz. The difference between the two is from expansion and anharmonic motion.

The spectrum of Cl in 1/THz, smoothed by a Gaussian of σ = 0.15 THz, up to 11.9 THz and without the empty rows:

| THz | Harmonic | 300 K | 450 K | 600 K | 750 K | 900 K |
| --- | --- | --- | --- | --- | --- | --- |
| 0.12 | 0.006 | 0.000 | 0.001 | 0.004 | 0.006 | 0.021 |
| 0.38 | 0.000 | 0.002 | 0.004 | 0.013 | 0.016 | 0.035 |
| 0.62 | 0.001 | 0.010 | 0.013 | 0.033 | 0.037 | 0.055 |
| 0.88 | 0.015 | 0.031 | 0.032 | 0.057 | 0.063 | 0.074 |
| 1.12 | 0.036 | 0.052 | 0.054 | 0.077 | 0.082 | 0.092 |
| 1.38 | 0.058 | 0.069 | 0.073 | 0.097 | 0.095 | 0.108 |
| 1.62 | 0.068 | 0.078 | 0.085 | 0.114 | 0.110 | 0.120 |
| 1.88 | 0.070 | 0.084 | 0.099 | 0.126 | 0.125 | 0.129 |
| 2.12 | 0.089 | 0.099 | 0.116 | 0.130 | 0.132 | 0.135 |
| 2.38 | 0.098 | 0.114 | 0.128 | 0.132 | 0.136 | 0.137 |
| 2.62 | 0.110 | 0.124 | 0.135 | 0.138 | 0.144 | 0.141 |
| 2.88 | 0.133 | 0.141 | 0.140 | 0.141 | 0.148 | 0.146 |
| 3.12 | 0.139 | 0.158 | 0.150 | 0.145 | 0.149 | 0.150 |
| 3.38 | 0.150 | 0.166 | 0.165 | 0.151 | 0.154 | 0.153 |
| 3.62 | 0.176 | 0.173 | 0.174 | 0.154 | 0.161 | 0.156 |
| 3.88 | 0.187 | 0.183 | 0.182 | 0.156 | 0.167 | 0.160 |
| 4.12 | 0.207 | 0.191 | 0.188 | 0.163 | 0.172 | 0.165 |
| 4.38 | 0.203 | 0.196 | 0.189 | 0.174 | 0.175 | 0.167 |
| 4.62 | 0.203 | 0.198 | 0.192 | 0.180 | 0.176 | 0.164 |
| 4.88 | 0.196 | 0.197 | 0.197 | 0.176 | 0.175 | 0.158 |
| 5.12 | 0.214 | 0.196 | 0.195 | 0.174 | 0.172 | 0.153 |
| 5.38 | 0.223 | 0.186 | 0.189 | 0.173 | 0.163 | 0.150 |
| 5.62 | 0.187 | 0.184 | 0.187 | 0.168 | 0.154 | 0.142 |
| 5.88 | 0.200 | 0.189 | 0.181 | 0.159 | 0.143 | 0.130 |
| 6.12 | 0.207 | 0.186 | 0.165 | 0.145 | 0.131 | 0.118 |
| 6.38 | 0.202 | 0.162 | 0.138 | 0.126 | 0.117 | 0.107 |
| 6.62 | 0.172 | 0.123 | 0.106 | 0.104 | 0.098 | 0.095 |
| 6.88 | 0.093 | 0.088 | 0.079 | 0.084 | 0.081 | 0.084 |
| 7.12 | 0.060 | 0.065 | 0.063 | 0.069 | 0.069 | 0.072 |
| 7.38 | 0.047 | 0.052 | 0.051 | 0.058 | 0.060 | 0.061 |
| 7.62 | 0.049 | 0.039 | 0.040 | 0.049 | 0.053 | 0.054 |
| 7.88 | 0.024 | 0.027 | 0.031 | 0.043 | 0.046 | 0.049 |
| 8.12 | 0.002 | 0.019 | 0.027 | 0.040 | 0.040 | 0.046 |
| 8.38 | 0.000 | 0.020 | 0.031 | 0.037 | 0.038 | 0.041 |
| 8.62 | 0.002 | 0.033 | 0.038 | 0.034 | 0.035 | 0.035 |
| 8.88 | 0.033 | 0.044 | 0.038 | 0.031 | 0.030 | 0.030 |
| 9.12 | 0.058 | 0.034 | 0.028 | 0.026 | 0.025 | 0.025 |
| 9.38 | 0.034 | 0.018 | 0.019 | 0.024 | 0.021 | 0.020 |
| 9.62 | 0.005 | 0.013 | 0.016 | 0.020 | 0.017 | 0.017 |
| 9.88 | 0.001 | 0.014 | 0.013 | 0.015 | 0.013 | 0.014 |
| 10.12 | 0.012 | 0.011 | 0.009 | 0.010 | 0.010 | 0.011 |
| 10.38 | 0.018 | 0.006 | 0.006 | 0.007 | 0.008 | 0.009 |
| 10.62 | 0.003 | 0.004 | 0.005 | 0.005 | 0.006 | 0.007 |
| 10.88 | 0.000 | 0.003 | 0.003 | 0.004 | 0.005 | 0.006 |
| 11.12 | 0.000 | 0.002 | 0.003 | 0.004 | 0.004 | 0.005 |
| 11.38 | 0.000 | 0.002 | 0.002 | 0.003 | 0.004 | 0.004 |
| 11.62 | 0.000 | 0.001 | 0.002 | 0.003 | 0.003 | 0.003 |
| 11.88 | 0.000 | 0.001 | 0.002 | 0.002 | 0.003 | 0.003 |

The spectrum of Mn in 1/THz, smoothed by a Gaussian of σ = 0.15 THz, up to 11.9 THz and without the empty rows:

| THz | Harmonic | 300 K | 450 K | 600 K | 750 K | 900 K |
| --- | --- | --- | --- | --- | --- | --- |
| 0.12 | 0.009 | 0.001 | 0.001 | 0.004 | 0.008 | 0.029 |
| 0.38 | 0.001 | 0.003 | 0.006 | 0.015 | 0.025 | 0.053 |
| 0.62 | 0.001 | 0.015 | 0.020 | 0.041 | 0.056 | 0.084 |
| 0.88 | 0.020 | 0.042 | 0.044 | 0.074 | 0.100 | 0.117 |
| 1.12 | 0.048 | 0.063 | 0.071 | 0.112 | 0.136 | 0.142 |
| 1.38 | 0.066 | 0.082 | 0.103 | 0.155 | 0.151 | 0.150 |
| 1.62 | 0.091 | 0.109 | 0.133 | 0.180 | 0.166 | 0.157 |
| 1.88 | 0.122 | 0.141 | 0.158 | 0.179 | 0.177 | 0.162 |
| 2.12 | 0.149 | 0.186 | 0.183 | 0.176 | 0.177 | 0.169 |
| 2.38 | 0.187 | 0.230 | 0.217 | 0.184 | 0.183 | 0.173 |
| 2.62 | 0.202 | 0.238 | 0.231 | 0.195 | 0.200 | 0.162 |
| 2.88 | 0.207 | 0.225 | 0.216 | 0.195 | 0.195 | 0.157 |
| 3.12 | 0.210 | 0.218 | 0.209 | 0.183 | 0.174 | 0.162 |
| 3.38 | 0.208 | 0.201 | 0.209 | 0.172 | 0.171 | 0.157 |
| 3.62 | 0.182 | 0.185 | 0.204 | 0.165 | 0.166 | 0.154 |
| 3.88 | 0.169 | 0.193 | 0.210 | 0.159 | 0.148 | 0.148 |
| 4.12 | 0.218 | 0.204 | 0.207 | 0.153 | 0.138 | 0.128 |
| 4.38 | 0.256 | 0.201 | 0.181 | 0.151 | 0.137 | 0.113 |
| 4.62 | 0.234 | 0.181 | 0.155 | 0.143 | 0.130 | 0.103 |
| 4.88 | 0.192 | 0.156 | 0.137 | 0.127 | 0.119 | 0.090 |
| 5.12 | 0.200 | 0.141 | 0.120 | 0.110 | 0.108 | 0.080 |
| 5.38 | 0.185 | 0.116 | 0.099 | 0.092 | 0.089 | 0.075 |
| 5.62 | 0.124 | 0.089 | 0.085 | 0.080 | 0.076 | 0.072 |
| 5.88 | 0.074 | 0.079 | 0.080 | 0.075 | 0.072 | 0.068 |
| 6.12 | 0.068 | 0.083 | 0.079 | 0.070 | 0.068 | 0.064 |
| 6.38 | 0.088 | 0.086 | 0.078 | 0.066 | 0.069 | 0.061 |
| 6.62 | 0.106 | 0.083 | 0.077 | 0.070 | 0.071 | 0.062 |
| 6.88 | 0.082 | 0.082 | 0.074 | 0.075 | 0.071 | 0.064 |
| 7.12 | 0.078 | 0.077 | 0.070 | 0.077 | 0.068 | 0.065 |
| 7.38 | 0.082 | 0.069 | 0.067 | 0.074 | 0.065 | 0.067 |
| 7.62 | 0.082 | 0.054 | 0.056 | 0.066 | 0.065 | 0.071 |
| 7.88 | 0.037 | 0.036 | 0.040 | 0.061 | 0.061 | 0.073 |
| 8.12 | 0.003 | 0.022 | 0.030 | 0.056 | 0.054 | 0.071 |
| 8.38 | 0.000 | 0.016 | 0.023 | 0.047 | 0.047 | 0.063 |
| 8.62 | 0.000 | 0.013 | 0.019 | 0.038 | 0.040 | 0.059 |
| 8.88 | 0.002 | 0.012 | 0.017 | 0.030 | 0.032 | 0.054 |
| 9.12 | 0.004 | 0.010 | 0.014 | 0.023 | 0.026 | 0.046 |
| 9.38 | 0.002 | 0.008 | 0.010 | 0.018 | 0.022 | 0.040 |
| 9.62 | 0.000 | 0.006 | 0.008 | 0.015 | 0.019 | 0.034 |
| 9.88 | 0.000 | 0.005 | 0.007 | 0.012 | 0.016 | 0.029 |
| 10.12 | 0.001 | 0.005 | 0.006 | 0.009 | 0.012 | 0.024 |
| 10.38 | 0.001 | 0.004 | 0.005 | 0.007 | 0.009 | 0.019 |
| 10.62 | 0.000 | 0.003 | 0.004 | 0.006 | 0.008 | 0.014 |
| 10.88 | 0.000 | 0.003 | 0.004 | 0.006 | 0.007 | 0.010 |
| 11.12 | 0.000 | 0.002 | 0.003 | 0.005 | 0.006 | 0.008 |
| 11.38 | 0.000 | 0.002 | 0.003 | 0.004 | 0.005 | 0.008 |
| 11.62 | 0.000 | 0.002 | 0.002 | 0.004 | 0.005 | 0.007 |
| 11.88 | 0.000 | 0.002 | 0.002 | 0.003 | 0.004 | 0.006 |

The spectrum of Co in 1/THz, smoothed by a Gaussian of σ = 0.15 THz, up to 11.9 THz and without the empty rows:

| THz | Harmonic | 300 K | 450 K | 600 K | 750 K | 900 K |
| --- | --- | --- | --- | --- | --- | --- |
| 0.12 | 0.010 | 0.000 | 0.001 | 0.005 | 0.006 | 0.041 |
| 0.38 | 0.001 | 0.003 | 0.006 | 0.015 | 0.019 | 0.064 |
| 0.62 | 0.003 | 0.020 | 0.021 | 0.044 | 0.049 | 0.093 |
| 0.88 | 0.036 | 0.058 | 0.050 | 0.082 | 0.092 | 0.126 |
| 1.12 | 0.073 | 0.103 | 0.102 | 0.109 | 0.129 | 0.152 |
| 1.38 | 0.132 | 0.159 | 0.155 | 0.129 | 0.156 | 0.158 |
| 1.62 | 0.212 | 0.202 | 0.171 | 0.150 | 0.184 | 0.145 |
| 1.88 | 0.207 | 0.199 | 0.173 | 0.163 | 0.202 | 0.149 |
| 2.12 | 0.222 | 0.181 | 0.175 | 0.160 | 0.191 | 0.160 |
| 2.38 | 0.190 | 0.168 | 0.166 | 0.155 | 0.174 | 0.152 |
| 2.62 | 0.136 | 0.157 | 0.157 | 0.168 | 0.176 | 0.149 |
| 2.88 | 0.160 | 0.147 | 0.142 | 0.173 | 0.177 | 0.150 |
| 3.12 | 0.131 | 0.136 | 0.125 | 0.156 | 0.161 | 0.147 |
| 3.38 | 0.117 | 0.131 | 0.117 | 0.140 | 0.140 | 0.143 |
| 3.62 | 0.107 | 0.129 | 0.120 | 0.134 | 0.130 | 0.127 |
| 3.88 | 0.116 | 0.126 | 0.137 | 0.127 | 0.127 | 0.111 |
| 4.12 | 0.156 | 0.132 | 0.149 | 0.114 | 0.127 | 0.098 |
| 4.38 | 0.145 | 0.138 | 0.140 | 0.101 | 0.120 | 0.090 |
| 4.62 | 0.121 | 0.125 | 0.127 | 0.088 | 0.094 | 0.086 |
| 4.88 | 0.102 | 0.100 | 0.108 | 0.073 | 0.073 | 0.079 |
| 5.12 | 0.090 | 0.076 | 0.082 | 0.062 | 0.062 | 0.067 |
| 5.38 | 0.068 | 0.053 | 0.059 | 0.056 | 0.055 | 0.059 |
| 5.62 | 0.043 | 0.036 | 0.040 | 0.045 | 0.046 | 0.055 |
| 5.88 | 0.018 | 0.026 | 0.030 | 0.035 | 0.036 | 0.053 |
| 6.12 | 0.015 | 0.021 | 0.024 | 0.030 | 0.030 | 0.056 |
| 6.38 | 0.014 | 0.019 | 0.022 | 0.028 | 0.030 | 0.052 |
| 6.62 | 0.020 | 0.018 | 0.021 | 0.030 | 0.031 | 0.048 |
| 6.88 | 0.015 | 0.017 | 0.021 | 0.032 | 0.031 | 0.048 |
| 7.12 | 0.008 | 0.017 | 0.021 | 0.035 | 0.036 | 0.054 |
| 7.38 | 0.006 | 0.017 | 0.022 | 0.039 | 0.043 | 0.061 |
| 7.62 | 0.006 | 0.018 | 0.027 | 0.041 | 0.047 | 0.067 |
| 7.88 | 0.004 | 0.020 | 0.036 | 0.049 | 0.056 | 0.073 |
| 8.12 | 0.000 | 0.027 | 0.053 | 0.069 | 0.070 | 0.081 |
| 8.38 | 0.000 | 0.051 | 0.103 | 0.094 | 0.090 | 0.090 |
| 8.62 | 0.001 | 0.116 | 0.163 | 0.115 | 0.102 | 0.093 |
| 8.88 | 0.055 | 0.202 | 0.180 | 0.123 | 0.105 | 0.090 |
| 9.12 | 0.327 | 0.189 | 0.147 | 0.131 | 0.099 | 0.079 |
| 9.38 | 0.346 | 0.113 | 0.118 | 0.154 | 0.095 | 0.067 |
| 9.62 | 0.056 | 0.107 | 0.127 | 0.157 | 0.091 | 0.060 |
| 9.88 | 0.011 | 0.147 | 0.121 | 0.115 | 0.072 | 0.055 |
| 10.12 | 0.188 | 0.126 | 0.076 | 0.071 | 0.050 | 0.045 |
| 10.38 | 0.278 | 0.062 | 0.039 | 0.043 | 0.034 | 0.033 |
| 10.62 | 0.046 | 0.028 | 0.024 | 0.026 | 0.024 | 0.025 |
| 10.88 | 0.001 | 0.016 | 0.016 | 0.018 | 0.018 | 0.021 |
| 11.12 | 0.000 | 0.009 | 0.012 | 0.014 | 0.014 | 0.016 |
| 11.38 | 0.000 | 0.006 | 0.009 | 0.012 | 0.012 | 0.011 |
| 11.62 | 0.000 | 0.005 | 0.006 | 0.010 | 0.009 | 0.009 |
| 11.88 | 0.000 | 0.004 | 0.005 | 0.008 | 0.007 | 0.008 |

The spectrum of Sr in 1/THz, smoothed by a Gaussian of σ = 0.15 THz, up to 11.9 THz and without the empty rows:

| THz | Harmonic | 300 K | 450 K | 600 K | 750 K | 900 K |
| --- | --- | --- | --- | --- | --- | --- |
| 0.12 | 0.014 | 0.000 | 0.001 | 0.003 | 0.004 | 0.016 |
| 0.38 | 0.001 | 0.003 | 0.005 | 0.014 | 0.018 | 0.040 |
| 0.62 | 0.002 | 0.018 | 0.021 | 0.047 | 0.053 | 0.082 |
| 0.88 | 0.031 | 0.057 | 0.058 | 0.094 | 0.103 | 0.135 |
| 1.12 | 0.076 | 0.101 | 0.105 | 0.146 | 0.152 | 0.192 |
| 1.38 | 0.117 | 0.148 | 0.152 | 0.202 | 0.204 | 0.235 |
| 1.62 | 0.163 | 0.200 | 0.214 | 0.264 | 0.257 | 0.265 |
| 1.88 | 0.242 | 0.264 | 0.295 | 0.318 | 0.299 | 0.287 |
| 2.12 | 0.384 | 0.335 | 0.357 | 0.318 | 0.316 | 0.281 |
| 2.38 | 0.386 | 0.341 | 0.338 | 0.276 | 0.289 | 0.255 |
| 2.62 | 0.265 | 0.274 | 0.268 | 0.241 | 0.251 | 0.231 |
| 2.88 | 0.184 | 0.227 | 0.233 | 0.224 | 0.232 | 0.217 |
| 3.12 | 0.180 | 0.239 | 0.247 | 0.227 | 0.222 | 0.212 |
| 3.38 | 0.241 | 0.263 | 0.265 | 0.227 | 0.216 | 0.206 |
| 3.62 | 0.321 | 0.254 | 0.242 | 0.209 | 0.203 | 0.191 |
| 3.88 | 0.275 | 0.219 | 0.203 | 0.181 | 0.180 | 0.164 |
| 4.12 | 0.208 | 0.190 | 0.171 | 0.152 | 0.152 | 0.136 |
| 4.38 | 0.179 | 0.163 | 0.141 | 0.129 | 0.125 | 0.115 |
| 4.62 | 0.143 | 0.129 | 0.110 | 0.107 | 0.100 | 0.098 |
| 4.88 | 0.105 | 0.095 | 0.084 | 0.087 | 0.084 | 0.083 |
| 5.12 | 0.080 | 0.070 | 0.067 | 0.072 | 0.073 | 0.072 |
| 5.38 | 0.065 | 0.057 | 0.058 | 0.064 | 0.063 | 0.064 |
| 5.62 | 0.050 | 0.050 | 0.056 | 0.059 | 0.058 | 0.057 |
| 5.88 | 0.052 | 0.049 | 0.055 | 0.054 | 0.053 | 0.052 |
| 6.12 | 0.050 | 0.049 | 0.050 | 0.050 | 0.047 | 0.048 |
| 6.38 | 0.051 | 0.049 | 0.043 | 0.046 | 0.043 | 0.043 |
| 6.62 | 0.055 | 0.043 | 0.034 | 0.038 | 0.037 | 0.037 |
| 6.88 | 0.036 | 0.030 | 0.026 | 0.029 | 0.030 | 0.031 |
| 7.12 | 0.014 | 0.019 | 0.019 | 0.021 | 0.024 | 0.025 |
| 7.38 | 0.006 | 0.012 | 0.014 | 0.016 | 0.018 | 0.019 |
| 7.62 | 0.004 | 0.008 | 0.011 | 0.013 | 0.014 | 0.015 |
| 7.88 | 0.002 | 0.006 | 0.008 | 0.010 | 0.011 | 0.013 |
| 8.12 | 0.000 | 0.005 | 0.007 | 0.008 | 0.009 | 0.011 |
| 8.38 | 0.000 | 0.004 | 0.005 | 0.007 | 0.008 | 0.009 |
| 8.62 | 0.000 | 0.003 | 0.004 | 0.006 | 0.007 | 0.007 |
| 8.88 | 0.000 | 0.003 | 0.004 | 0.005 | 0.005 | 0.006 |
| 9.12 | 0.001 | 0.003 | 0.003 | 0.004 | 0.004 | 0.005 |
| 9.38 | 0.001 | 0.002 | 0.003 | 0.003 | 0.004 | 0.005 |
| 9.62 | 0.000 | 0.002 | 0.002 | 0.003 | 0.003 | 0.004 |
| 9.88 | 0.000 | 0.001 | 0.002 | 0.002 | 0.003 | 0.003 |
| 10.12 | 0.000 | 0.001 | 0.002 | 0.002 | 0.002 | 0.003 |
| 10.38 | 0.000 | 0.001 | 0.001 | 0.002 | 0.002 | 0.002 |
| 10.62 | 0.000 | 0.001 | 0.001 | 0.002 | 0.002 | 0.002 |
| 10.88 | 0.000 | 0.001 | 0.001 | 0.001 | 0.002 | 0.002 |
| 11.12 | 0.000 | 0.001 | 0.001 | 0.001 | 0.001 | 0.002 |
| 11.38 | 0.000 | 0.000 | 0.001 | 0.001 | 0.001 | 0.001 |
| 11.62 | 0.000 | 0.000 | 0.001 | 0.001 | 0.001 | 0.001 |
| 11.88 | 0.000 | 0.000 | 0.001 | 0.001 | 0.001 | 0.001 |

The spectrum of Eu in 1/THz, smoothed by a Gaussian of σ = 0.15 THz, up to 11.9 THz and without the empty rows:

| THz | Harmonic | 300 K | 450 K | 600 K | 750 K | 900 K |
| --- | --- | --- | --- | --- | --- | --- |
| 0.12 | 0.025 | 0.001 | 0.003 | 0.008 | 0.010 | 0.038 |
| 0.38 | 0.002 | 0.008 | 0.016 | 0.038 | 0.042 | 0.096 |
| 0.62 | 0.006 | 0.051 | 0.064 | 0.122 | 0.132 | 0.190 |
| 0.88 | 0.094 | 0.174 | 0.166 | 0.238 | 0.265 | 0.302 |
| 1.12 | 0.236 | 0.321 | 0.302 | 0.352 | 0.376 | 0.396 |
| 1.38 | 0.372 | 0.452 | 0.418 | 0.462 | 0.445 | 0.429 |
| 1.62 | 0.530 | 0.518 | 0.483 | 0.496 | 0.465 | 0.412 |
| 1.88 | 0.538 | 0.469 | 0.482 | 0.425 | 0.416 | 0.353 |
| 2.12 | 0.442 | 0.371 | 0.394 | 0.321 | 0.337 | 0.280 |
| 2.38 | 0.293 | 0.283 | 0.294 | 0.240 | 0.258 | 0.226 |
| 2.62 | 0.214 | 0.224 | 0.244 | 0.199 | 0.199 | 0.196 |
| 2.88 | 0.208 | 0.194 | 0.201 | 0.183 | 0.168 | 0.169 |
| 3.12 | 0.191 | 0.169 | 0.165 | 0.161 | 0.146 | 0.142 |
| 3.38 | 0.160 | 0.137 | 0.140 | 0.129 | 0.125 | 0.122 |
| 3.62 | 0.142 | 0.108 | 0.111 | 0.099 | 0.101 | 0.098 |
| 3.88 | 0.092 | 0.088 | 0.089 | 0.076 | 0.079 | 0.078 |
| 4.12 | 0.082 | 0.075 | 0.071 | 0.062 | 0.061 | 0.064 |
| 4.38 | 0.076 | 0.060 | 0.052 | 0.053 | 0.049 | 0.052 |
| 4.62 | 0.049 | 0.046 | 0.041 | 0.046 | 0.041 | 0.044 |
| 4.88 | 0.036 | 0.037 | 0.034 | 0.038 | 0.037 | 0.039 |
| 5.12 | 0.032 | 0.030 | 0.031 | 0.032 | 0.033 | 0.034 |
| 5.38 | 0.026 | 0.024 | 0.029 | 0.029 | 0.029 | 0.030 |
| 5.62 | 0.020 | 0.023 | 0.027 | 0.027 | 0.026 | 0.027 |
| 5.88 | 0.021 | 0.024 | 0.026 | 0.025 | 0.024 | 0.024 |
| 6.12 | 0.023 | 0.024 | 0.023 | 0.021 | 0.021 | 0.022 |
| 6.38 | 0.023 | 0.021 | 0.020 | 0.019 | 0.019 | 0.019 |
| 6.62 | 0.019 | 0.016 | 0.015 | 0.017 | 0.015 | 0.016 |
| 6.88 | 0.010 | 0.011 | 0.011 | 0.014 | 0.013 | 0.013 |
| 7.12 | 0.005 | 0.007 | 0.008 | 0.011 | 0.011 | 0.011 |
| 7.38 | 0.003 | 0.005 | 0.006 | 0.009 | 0.009 | 0.009 |
| 7.62 | 0.003 | 0.004 | 0.005 | 0.007 | 0.007 | 0.007 |
| 7.88 | 0.001 | 0.003 | 0.004 | 0.005 | 0.005 | 0.006 |
| 8.12 | 0.000 | 0.002 | 0.003 | 0.004 | 0.004 | 0.005 |
| 8.38 | 0.000 | 0.002 | 0.003 | 0.003 | 0.004 | 0.005 |
| 8.62 | 0.000 | 0.002 | 0.002 | 0.003 | 0.003 | 0.004 |
| 8.88 | 0.000 | 0.002 | 0.002 | 0.003 | 0.003 | 0.003 |
| 9.12 | 0.001 | 0.001 | 0.002 | 0.002 | 0.002 | 0.003 |
| 9.38 | 0.000 | 0.001 | 0.001 | 0.002 | 0.002 | 0.002 |
| 9.62 | 0.000 | 0.001 | 0.001 | 0.001 | 0.002 | 0.002 |
| 9.88 | 0.000 | 0.001 | 0.001 | 0.001 | 0.001 | 0.002 |
| 10.12 | 0.000 | 0.001 | 0.001 | 0.001 | 0.001 | 0.001 |
| 10.38 | 0.000 | 0.000 | 0.001 | 0.001 | 0.001 | 0.001 |
| 10.62 | 0.000 | 0.000 | 0.001 | 0.001 | 0.001 | 0.001 |
| 10.88 | 0.000 | 0.000 | 0.000 | 0.001 | 0.001 | 0.001 |
| 11.12 | 0.000 | 0.000 | 0.000 | 0.001 | 0.001 | 0.001 |
| 11.38 | 0.000 | 0.000 | 0.000 | 0.000 | 0.001 | 0.001 |
| 11.62 | 0.000 | 0.000 | 0.000 | 0.000 | 0.000 | 0.001 |
| 11.88 | 0.000 | 0.000 | 0.000 | 0.000 | 0.000 | 0.001 |

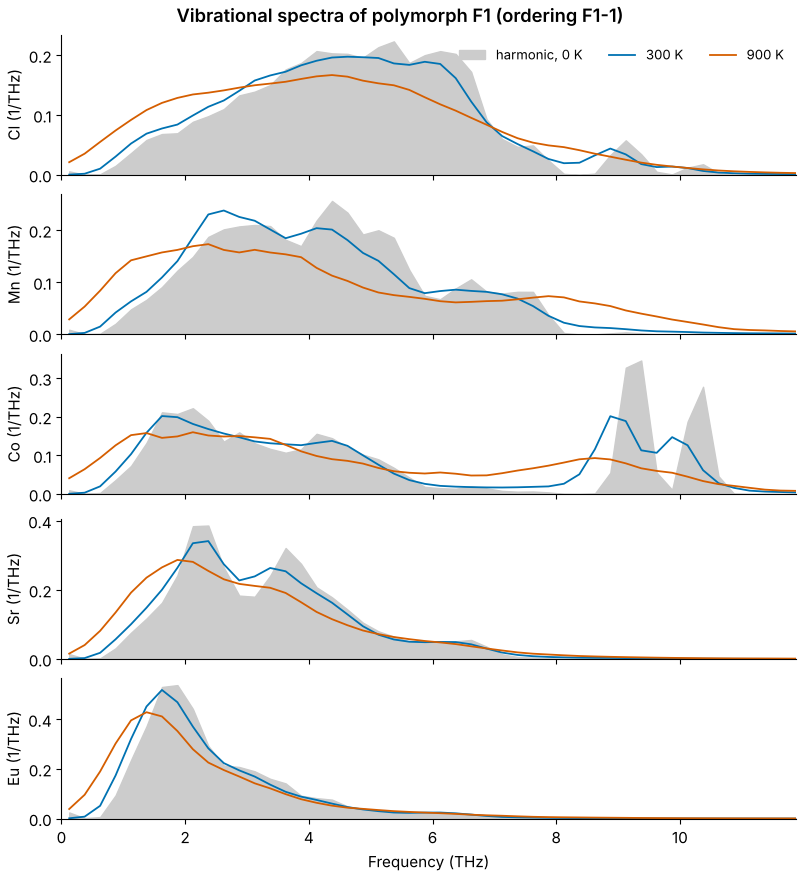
Each element's vibrational spectrum in polymorph F1 (ordering F1-1), from its velocities at 300 and 900 K, over the harmonic spectrum of the same box at 0 K (grey). Each curve has an area of 1.

Each element's mean frequency is the first moment of its spectrum before smoothing, from 0.2 THz to a quarter above the highest harmonic mode. Broad tails count in it, so it can rise while the peaks fall. The table has it in THz, with the error from the scatter between parts of the run, and its change from the harmonic one.

| Element | Harmonic | 300 K | 450 K | 600 K | 750 K | 900 K |
| --- | --- | --- | --- | --- | --- | --- |
| Cl | 4.80 | 4.71 ± 0.02 (−1.9%) | 4.65 ± 0.01 (−3.1%) | 4.55 ± 0.02 (−5.2%) | 4.50 ± 0.02 (−6.2%) | 4.42 ± 0.03 (−7.9%) |
| Mn | 4.18 | 4.09 ± 0.05 (−2.1%) | 4.07 ± 0.03 (−2.6%) | 4.14 ± 0.07 (−1.1%) | 4.11 ± 0.05 (−1.7%) | 4.31 ± 0.04 (+3.0%) |
| Co | 5.29 | 5.11 ± 0.17 (−3.3%) | 5.17 ± 0.07 (−2.3%) | 5.17 ± 0.08 (−2.3%) | 4.71 ± 0.13 (−11.0%) | 4.64 ± 0.04 (−12.2%) |
| Sr | 3.29 | 3.25 ± 0.02 (−1.2%) | 3.21 ± 0.01 (−2.4%) | 3.15 ± 0.03 (−4.3%) | 3.15 ± 0.03 (−4.4%) | 3.08 ± 0.03 (−6.4%) |
| Eu | 2.44 | 2.37 ± 0.03 (−2.5%) | 2.39 ± 0.02 (−1.7%) | 2.32 ± 0.04 (−4.6%) | 2.30 ± 0.03 (−5.7%) | 2.26 ± 0.03 (−7.1%) |

In the runs beside the melt the potential warned, for 5% of the configurations, that its answers are less reliable.

### Over the orderings

Averaged over these orderings, with their spread and their mean error in quadrature, the volume at 300 K is 26.838 ± 0.035 Å³ per atom, the volume's expansion is 98 ± 9 × 10⁻⁶/K and the heat capacity is 3.43 ± 0.08 k per atom.

